# Simulated properties of MgGa2Ge20, polymorph F1

MgGa2Ge20 is treated as an alloy, with no charges. A structure search gave the polymorphs and their orderings their names. “The learned potential” is the interatomic potential of that search. PET-MAD and PET-OMat are open learned potentials, and are named wherever they're used. Our DFT code, like VASP, is a plane-wave DFT code. These logs supplement a report on the compound, whose other calculations supply the inputs that aren't derived here.

F1-1, one ordering of polymorph F1, as relaxed in r²SCAN+rVV10 with no U, in fractional coordinates:
R3m; a 4.054, b 4.054, c 109.209, α 90.0, β 90.0, γ 120.0
Mg 3a 0.667 0.333 0.240
Ga 3a 0.333 0.667 0.219
Ga 3a 0.333 0.667 0.260
Ge 3a 0.667 0.333 0.017
Ge 3a 0.667 0.333 0.077
Ge 3a 0.333 0.667 0.129
Ge 3a 0.667 0.333 0.167
Ge 3a 0.000 0.000 0.227
Ge 3a 0.333 0.667 0.283
Ge 3a 0.000 0.000 0.252
Ge 3a 0.333 0.667 0.197
Ge 3a 0.000 0.000 0.159
Ge 3a 0.667 0.333 0.189
Ge 3a 0.667 0.333 0.313
Ge 3a 0.667 0.333 0.290
Ge 3a 0.333 0.667 0.009
Ge 3a 0.667 0.333 0.099
Ge 3a 0.000 0.000 0.320
Ge 3a 0.000 0.000 0.069
Ge 3a 0.000 0.000 0.047
Ge 3a 0.667 0.333 0.039
Ge 3a 0.000 0.000 0.137
Ge 3a 0.333 0.667 0.107
Mg has 12 neighbours at 2.72–3.25 Å; Ga has 4 neighbours at 2.46–2.49 Å; Ge has 4 or 7 neighbours at 2.46–2.78 Å.

A calculation below may use another cell or other axes, or relax the structure again.

## Charges and bonding of MgGa2Ge20 in polymorph F1

Values are weighted means over 2 orderings of this polymorph, ordering F1-1 (R3m) (98%) and ordering F1-2 (Cm) (2%), which together stand for 100% of its weight at 300 K. Each one's share includes the orderings that it stands for, which have no DFT of their own.

Bader's analysis divides space at the surfaces across which the electron density has no gradient, so that each nucleus has a basin. The basins were found in the density of all electrons, rebuilt from the projector-augmented waves, with the weights of Yu and Trinkle in critic2. The smooth valence density was then added up in them, since a grid can't resolve the cusps at the nuclei.

### Ordering F1-1 (R3m)

The cell has 23 atoms, and these vectors in Å, which fix the axes x, y and z and all fractional coordinates: a₁ = (-2.0269, 3.5107, 0.0000); a₂ = (2.0269, 3.5107, 0.0000); a₃ = (2.0269, -1.1702, -36.4030). The density is that of r²SCAN+rVV10 in VASP at 600 eV, on a 10×10×1 mesh of k-points, and is tabulated on a grid of 72×72×640 points.

```
       N       E                     dE             d eps       ncg     rms          rms(c)
DAV:   1    -0.304770119828E+03   -0.30477E+03   -0.99998E+00 16328   0.999E+01    0.966E+00
DAV:   2    -0.111593416227E+04   -0.81116E+03   -0.58766E+03 20448   0.218E+02    0.154E+02
DAV:   3    -0.252332343284E+03    0.86360E+03   -0.32369E+03 18480   0.176E+02    0.352E+01
DAV:   4    -0.263388603265E+03   -0.11056E+02   -0.93028E+02 16080   0.759E+01    0.146E+01
DAV:   5    -0.293932661471E+03   -0.30544E+02   -0.25904E+02 17224   0.456E+01    0.711E+00
DAV:   6    -0.295441890045E+03   -0.15092E+01   -0.16513E+01 18688   0.312E+01    0.524E+00
DAV:   7    -0.295526491520E+03   -0.84601E-01   -0.23011E+00 18320   0.103E+01    0.483E+00
DAV:   8    -0.295588395354E+03   -0.61904E-01   -0.56001E-01 17320   0.889E+00    0.471E+00
DAV:   9    -0.295834811802E+03   -0.24642E+00   -0.53160E-01 17584   0.161E+01    0.500E+00
DAV:  10    -0.296038377271E+03   -0.20357E+00   -0.47063E-01 17992   0.900E+00    0.497E+00
DAV:  11    -0.296020344042E+03    0.18033E-01   -0.26118E-01 17096   0.410E+00    0.475E+00
DAV:  12    -0.295971711448E+03    0.48633E-01   -0.10753E-01 17160   0.251E+00    0.446E+00
DAV:  13    -0.295977845630E+03   -0.61342E-02   -0.31082E-02 17648   0.960E-01    0.441E+00
DAV:  14    -0.295980324180E+03   -0.24785E-02   -0.70895E-03 18368   0.502E-01    0.447E+00
DAV:  15    -0.295950272503E+03    0.30052E-01   -0.70743E-02 16816   0.282E+00    0.366E+00
DAV:  16    -0.295618891815E+03    0.33138E+00   -0.13383E-01 16488   0.335E+00    0.242E+00
DAV:  17    -0.295610573966E+03    0.83178E-02   -0.39311E-02 15288   0.920E-01    0.227E+00
DAV:  18    -0.295611718388E+03   -0.11444E-02   -0.50089E-03 16936   0.333E-01    0.214E+00
DAV:  19    -0.295607799603E+03    0.39188E-02   -0.47109E-04 14928   0.130E-01    0.212E+00
DAV:  20    -0.295589365779E+03    0.18434E-01   -0.55841E-04 10984   0.362E-01    0.206E+00
DAV:  21    -0.295513894225E+03    0.75472E-01   -0.99690E-03 16440   0.161E+00    0.182E+00
DAV:  22    -0.295432143657E+03    0.81751E-01   -0.21688E-02 16936   0.212E+00    0.168E+00
DAV:  23    -0.295389851825E+03    0.42292E-01   -0.15166E-02 17016   0.140E+00    0.174E+00
DAV:  24    -0.295396290890E+03   -0.64391E-02   -0.80185E-03 15168   0.495E-01    0.187E+00
DAV:  25    -0.295387817482E+03    0.84734E-02   -0.83077E-04 17232   0.460E-01    0.195E+00
DAV:  26    -0.295389002335E+03   -0.11849E-02   -0.45480E-04 17480   0.120E-01    0.199E+00
DAV:  27    -0.295388190483E+03    0.81185E-03   -0.52689E-05 12040   0.694E-02    0.200E+00
DAV:  28    -0.295386580782E+03    0.16097E-02   -0.16760E-05  8648   0.727E-02    0.199E+00
DAV:  29    -0.295284673786E+03    0.10191E+00   -0.82118E-02 16352   0.520E+00    0.140E+00
DAV:  30    -0.295283936299E+03    0.73749E-03   -0.23425E-02 14088   0.841E-01    0.130E+00
DAV:  31    -0.295284255030E+03   -0.31873E-03   -0.22259E-03 16288   0.311E-01    0.131E+00
DAV:  32    -0.295284245329E+03    0.97017E-05   -0.17888E-04 15768   0.612E-02    0.130E+00
DAV:  33    -0.295284643217E+03   -0.39789E-03   -0.12686E-05  9048   0.486E-02    0.130E+00
DAV:  34    -0.295283556130E+03    0.10871E-02   -0.51039E-05 10920   0.221E-01    0.127E+00
DAV:  35    -0.295283544961E+03    0.11169E-04   -0.13384E-04 13176   0.436E-01    0.136E+00
DAV:  36    -0.295264554775E+03    0.18990E-01   -0.70281E-03 16640   0.192E+00    0.166E+00
DAV:  37    -0.295257953721E+03    0.66011E-02   -0.17982E-03 15536   0.800E-01    0.178E+00
DAV:  38    -0.295257848013E+03    0.10571E-03   -0.95316E-04 13224   0.200E-01    0.179E+00
DAV:  39    -0.295257187739E+03    0.66027E-03   -0.62237E-05 12752   0.123E-01    0.184E+00
DAV:  40    -0.295257882828E+03   -0.69509E-03   -0.40274E-05 10552   0.136E-01    0.184E+00
DAV:  41    -0.295257049765E+03    0.83306E-03   -0.24424E-05  8776   0.145E-01    0.184E+00
DAV:  42    -0.295233888452E+03    0.23161E-01   -0.12798E-02 14416   0.377E+00    0.179E+00
DAV:  43    -0.295233253797E+03    0.63466E-03   -0.31909E-03 13272   0.773E-01    0.173E+00
DAV:  44    -0.295233280865E+03   -0.27068E-04   -0.62558E-04 16512   0.219E-01    0.167E+00
DAV:  45    -0.295233362214E+03   -0.81350E-04   -0.74323E-05 15112   0.638E-02    0.164E+00
DAV:  46    -0.295233597950E+03   -0.23574E-03   -0.62987E-06  8408   0.780E-02    0.163E+00
DAV:  47    -0.295216610676E+03    0.16987E-01   -0.14731E-02 15648   0.599E+00    0.165E+00
DAV:  48    -0.295217272852E+03   -0.66218E-03   -0.27038E-03 15144   0.370E-01    0.165E+00
DAV:  49    -0.295217392432E+03   -0.11958E-03   -0.30217E-04 14752   0.123E-01    0.163E+00
DAV:  50    -0.295217283041E+03    0.10939E-03   -0.59923E-05 13128   0.178E-01    0.161E+00
DAV:  51    -0.295217123890E+03    0.15915E-03   -0.55788E-06  7736   0.120E-01    0.160E+00
DAV:  52    -0.295214981762E+03    0.21421E-02   -0.83596E-04 14768   0.250E+00    0.136E+00
DAV:  53    -0.295214876081E+03    0.10568E-03   -0.84955E-04 14232   0.101E+00    0.120E+00
DAV:  54    -0.295214737947E+03    0.13813E-03   -0.52381E-04 15792   0.232E-01    0.109E+00
DAV:  55    -0.295214527104E+03    0.21084E-03   -0.18595E-04 13768   0.602E-01    0.109E+00
DAV:  56    -0.295214393730E+03    0.13337E-03   -0.12262E-04 13472   0.530E-01    0.109E+00
DAV:  57    -0.295214022015E+03    0.37172E-03   -0.33698E-04 14048   0.725E-01    0.987E-01
DAV:  58    -0.295213553689E+03    0.46833E-03   -0.25041E-04 14072   0.627E-01    0.910E-01
DAV:  59    -0.295213405390E+03    0.14830E-03   -0.14922E-04 13776   0.365E-01    0.856E-01
DAV:  60    -0.295213260823E+03    0.14457E-03   -0.63142E-05 15032   0.345E-01    0.798E-01
DAV:  61    -0.295212964327E+03    0.29650E-03   -0.13675E-04 14480   0.718E-01    0.708E-01
DAV:  62    -0.295211194054E+03    0.17703E-02   -0.16670E-03 15168   0.282E+00    0.428E-01
DAV:  63    -0.295211097865E+03    0.96189E-04   -0.78282E-04 13328   0.966E-01    0.451E-01
DAV:  64    -0.295211140964E+03   -0.43099E-04   -0.29819E-04 14744   0.132E+00    0.425E-01
DAV:  65    -0.295211534083E+03   -0.39312E-03   -0.67815E-04 14488   0.181E+00    0.406E-01
DAV:  66    -0.295211637361E+03   -0.10328E-03   -0.11923E-03 14472   0.408E-01    0.391E-01
DAV:  67    -0.295212189084E+03   -0.55172E-03   -0.36746E-04 14760   0.102E+00    0.425E-01
DAV:  68    -0.295211445348E+03    0.74374E-03   -0.57138E-04 14544   0.146E+00    0.363E-01
DAV:  69    -0.295211026621E+03    0.41873E-03   -0.51998E-04 14144   0.115E+00    0.301E-01
DAV:  70    -0.295211022363E+03    0.42577E-05   -0.49988E-04 16200   0.290E-01    0.284E-01
DAV:  71    -0.295211036314E+03   -0.13951E-04   -0.14100E-04 13096   0.984E-02    0.279E-01
DAV:  72    -0.295211045533E+03   -0.92193E-05   -0.30772E-03 13952   0.346E+00    0.189E-01
DAV:  73    -0.295211022934E+03    0.22599E-04   -0.80460E-04 13744   0.644E-01    0.177E-01
DAV:  74    -0.295210953296E+03    0.69638E-04   -0.97388E-05 14568   0.402E-01    0.136E-01
DAV:  75    -0.295210856693E+03    0.96603E-04   -0.86135E-05 13552   0.505E-01    0.111E-01
DAV:  76    -0.295210810620E+03    0.46073E-04   -0.54530E-05 12992   0.329E-01    0.100E-01
DAV:  77    -0.295210756172E+03    0.54448E-04   -0.60552E-05 12576   0.425E-01    0.761E-02
DAV:  78    -0.295210751629E+03    0.45428E-05   -0.74422E-05 15296   0.145E-01    0.803E-02
DAV:  79    -0.295210740337E+03    0.11292E-04   -0.22403E-05 10680   0.743E-02    0.802E-02
DAV:  80    -0.295210716918E+03    0.23419E-04   -0.13384E-05  8104   0.988E-02    0.829E-02
DAV:  81    -0.295210685730E+03    0.31188E-04   -0.19064E-05  9664   0.189E-01    0.902E-02
DAV:  82    -0.295210666234E+03    0.19496E-04   -0.55672E-05 12552   0.284E-01    0.109E-01
DAV:  83    -0.295210678996E+03   -0.12763E-04   -0.65135E-05 12528   0.238E-01    0.107E-01
DAV:  84    -0.295210688194E+03   -0.91973E-05   -0.37330E-05 10496   0.101E-01    0.111E-01
DAV:  85    -0.295210687971E+03    0.22239E-06   -0.61750E-06  6128   0.519E-02
   1 F= -.29521069E+03 E0= -.29520642E+03  d E =-.853318E-02
```

This is critic2's table, with the atoms in order of atomic number. Volumes are in bohr³, each of 0.14818 Å³. The last column has the valence electrons in each basin, and the columns cp, ncp and mult, which label the sites, aren't used. Nor are Pop and Lap, the sums of the whole density and its Laplacian, which the cusps spoil.

```
* Integrated atomic properties
# Integrable properties 1 to 4
# Id   cp   ncp   Name  Z   mult     Volume            Pop             Lap          electrons
  1    1    1      Mg   12  --   4.29567302E+01  1.03414548E+01  3.66553621E-01  4.34273224E-01
  2    2    2      Ga   31  --   1.28740856E+02  3.02092239E+01 -6.92231982E-02  1.27014798E+01
  3    3    3      Ga   31  --   1.28751576E+02  3.01320214E+01 -1.00946895E-02  1.27013276E+01
  4    4    4      Ge   32  --   1.56832840E+02  3.16713136E+01  7.55268190E-02  1.39969761E+01
  5    5    5      Ge   32  --   1.55941496E+02  3.08995039E+01 -2.94298840E-01  1.39996625E+01
  6    6    6      Ge   32  --   1.56972863E+02  3.07575985E+01 -1.65606106E-02  1.39998912E+01
  7    7    7      Ge   32  --   1.56916423E+02  4.90203139E+01  1.92175182E+00  1.39991461E+01
  8    8    8      Ge   32  --   1.78791938E+02  3.22043557E+01 -1.51333529E-01  1.50206355E+01
  9    9    9      Ge   32  --   1.61994337E+02  3.13707913E+01  1.81979543E-02  1.40681885E+01
  10   10   10     Ge   32  --   1.78831509E+02  3.26369584E+01 -1.65344647E-01  1.50200972E+01
  11   11   11     Ge   32  --   1.61943668E+02  3.11698966E+01  5.92435262E-02  1.40680819E+01
  12   12   12     Ge   32  --   1.57032704E+02  3.14479486E+01 -4.83695668E-02  1.39999529E+01
  13   13   13     Ge   32  --   1.56915228E+02  3.08001104E+01 -2.08047504E+00  1.39931662E+01
  14   14   14     Ge   32  --   1.56943962E+02  3.07843744E+01 -1.40595021E-01  1.39988956E+01
  15   15   15     Ge   32  --   1.56948351E+02  3.27741441E+01  9.35855227E-02  1.39931441E+01
  16   16   16     Ge   32  --   1.56961495E+02  3.12441458E+01 -3.24301471E-01  1.39997125E+01
  17   17   17     Ge   32  --   1.56773837E+02  3.34873026E+01  3.08904650E-01  1.39975916E+01
  18   18   18     Ge   32  --   1.57053833E+02  3.35138620E+01  3.40901306E-01  1.40002249E+01
  19   19   19     Ge   32  --   1.59410326E+02  3.16234067E+01 -4.29303043E-02  1.40038451E+01
  20   20   20     Ge   32  --   1.59439284E+02  3.09864769E+01  2.71844698E-02  1.40038510E+01
  21   21   21     Ge   32  --   1.55971583E+02  3.09987223E+01 -8.01949555E-02  1.39999864E+01
  22   22   22     Ge   32  --   1.57049926E+02  3.11084487E+01  1.60824904E-01  1.40003457E+01
  23   23   23     Ge   32  --   1.56878140E+02  3.12573469E+01  5.10472854E-02  1.39995248E+01
------------------------------------------------------------------------------------------------
  Sum                            3.49605291E+03  7.20439722E+02 -4.85097379E-12  3.08000001E+02
```

critic2 took 12.2 s, reading the grids included, with 16 threads (AMD EPYC).

The basins hold 308.000 of the cell's 308 valence electrons, and fill 518.06 of its 518.06 Å³. An atom's charge is the valence count that the calculation gives it, less the electrons N in its basin. Its radius is that of a sphere of the basin's volume.

| Site | Atoms | Fractional position | Valence | N | Charge (e) | Volume (Å³) | Radius (Å) |
| --- | --- | --- | --- | --- | --- | --- | --- |
| Mg | 1 | 0.813 0.094 0.719 | 2 | 0.434 | +1.566 | 6.37 | 1.15 |
| Ga1 | 1 | 0.105 0.448 0.657 | 13 | 12.701 | +0.299 | 19.08 | 1.66 |
| Ga2 | 1 | 0.187 0.406 0.781 | 13 | 12.701 | +0.299 | 19.08 | 1.66 |
| Ge1 | 1 | 0.367 0.317 0.050 | 14 | 13.997 | +0.003 | 23.24 | 1.77 |
| Ge2 | 1 | 0.487 0.256 0.231 | 14 | 14.000 | 0.000 | 23.11 | 1.77 |
| Ge3 | 1 | 0.925 0.537 0.388 | 14 | 14.000 | 0.000 | 23.26 | 1.77 |
| Ge4 | 1 | 0.667 0.167 0.500 | 14 | 13.999 | +0.001 | 23.25 | 1.77 |
| Ge5 | 1 | 0.454 0.773 0.681 | 14 | 15.021 | -1.021 | 26.49 | 1.85 |
| Ge6 | 1 | 0.232 0.384 0.848 | 14 | 14.068 | -0.068 | 24.01 | 1.79 |
| Ge7 | 1 | 0.505 0.748 0.757 | 14 | 15.020 | -1.020 | 26.50 | 1.85 |
| Ge8 | 1 | 0.060 0.470 0.590 | 14 | 14.068 | -0.068 | 24.00 | 1.79 |
| Ge9 | 1 | 0.319 0.841 0.478 | 14 | 14.000 | 0.000 | 23.27 | 1.77 |
| Ge10 | 1 | 0.712 0.144 0.568 | 14 | 13.993 | +0.007 | 23.25 | 1.77 |
| Ge11 | 1 | 0.959 0.021 0.938 | 14 | 13.999 | +0.001 | 23.26 | 1.77 |
| Ge12 | 1 | 0.914 0.043 0.871 | 14 | 13.993 | +0.007 | 23.26 | 1.77 |
| Ge13 | 1 | 0.685 0.657 0.028 | 14 | 14.000 | 0.000 | 23.26 | 1.77 |
| Ge14 | 1 | 0.532 0.234 0.298 | 14 | 13.998 | +0.002 | 23.23 | 1.77 |
| Ge15 | 1 | 0.640 0.680 0.961 | 14 | 14.000 | 0.000 | 23.27 | 1.77 |
| Ge16 | 1 | 0.139 0.930 0.208 | 14 | 14.004 | -0.004 | 23.62 | 1.78 |
| Ge17 | 1 | 0.093 0.953 0.140 | 14 | 14.004 | -0.004 | 23.63 | 1.78 |
| Ge18 | 1 | 0.412 0.294 0.118 | 14 | 14.000 | 0.000 | 23.11 | 1.77 |
| Ge19 | 1 | 0.273 0.863 0.410 | 14 | 14.000 | 0.000 | 23.27 | 1.77 |
| Ge20 | 1 | 0.880 0.560 0.320 | 14 | 13.999 | +0.001 | 23.25 | 1.77 |

For an error bar the charges were found again in r²SCAN with lighter settings: 500 eV, a 7×7×1 mesh, a grid of 60×60×512 points and no rVV10.

```
* Integrated atomic properties
# Integrable properties 1 to 4
# Id   cp   ncp   Name  Z   mult     Volume            Pop             Lap          electrons
  1    1    1      Mg   12  --   4.31338481E+01  1.03020278E+01  5.27518706E-01  4.36268218E-01
  2    2    2      Ga   31  --   1.28494982E+02  2.96340539E+01 -3.10989329E-02  1.26978619E+01
  3    3    3      Ga   31  --   1.28515193E+02  2.96567705E+01 -4.63212202E-01  1.26977934E+01
  4    4    4      Ge   32  --   1.56829586E+02  3.60254194E+01  7.58993462E-02  1.39974719E+01
  5    5    5      Ge   32  --   1.55867180E+02  3.09400678E+01 -5.41810967E-01  1.39998253E+01
  6    6    6      Ge   32  --   1.56974265E+02  3.08925269E+01 -6.68105590E-02  1.39998853E+01
  7    7    7      Ge   32  --   1.56921017E+02  6.38939333E+01  5.29467438E+00  1.39991316E+01
  8    8    8      Ge   32  --   1.78936149E+02  3.16344939E+01 -2.95528154E-01  1.50220202E+01
  9    9    9      Ge   32  --   1.61991603E+02  3.13378812E+01  5.41021220E-01  1.40688225E+01
  10   10   10     Ge   32  --   1.78931673E+02  3.33986242E+01 -2.41258528E-01  1.50223057E+01
  11   11   11     Ge   32  --   1.61947399E+02  3.23109918E+01  2.14575985E-02  1.40689103E+01
  12   12   12     Ge   32  --   1.57039080E+02  3.07012036E+01 -1.09257258E+00  1.39999988E+01
  13   13   13     Ge   32  --   1.56933227E+02  3.05908050E+01 -4.91091657E+00  1.39932751E+01
  14   14   14     Ge   32  --   1.56950123E+02  3.05318874E+01 -1.02697793E-01  1.39989591E+01
  15   15   15     Ge   32  --   1.56980856E+02  3.08704965E+01  9.44047116E-02  1.39935242E+01
  16   16   16     Ge   32  --   1.56964135E+02  3.04914198E+01 -1.44491614E-01  1.39993280E+01
  17   17   17     Ge   32  --   1.56781584E+02  3.46136405E+01  5.24966361E-01  1.39974730E+01
  18   18   18     Ge   32  --   1.57045524E+02  3.12668678E+01  2.09359569E-01  1.40001155E+01
  19   19   19     Ge   32  --   1.59467317E+02  3.15328868E+01 -8.32230006E-02  1.40035574E+01
  20   20   20     Ge   32  --   1.59482108E+02  3.17666989E+01  1.00418401E-01  1.40038972E+01
  21   21   21     Ge   32  --   1.55931220E+02  3.04885527E+01 -8.30283814E-02  1.39997572E+01
  22   22   22     Ge   32  --   1.57041153E+02  3.23367770E+01  6.69029749E-01  1.40002524E+01
  23   23   23     Ge   32  --   1.56893681E+02  3.10685949E+01 -2.10076742E-03  1.39995671E+01
------------------------------------------------------------------------------------------------
  Sum                            3.49605291E+03  7.36286622E+02 -1.03526077E-11  3.08000001E+02
```

critic2 took 6.6 s, reading the grids included, with 16 threads (AMD EPYC).

The error bar is the size of the change in each element's mean. It covers the settings, but neither the functional nor the choice of how to divide space.

| Element | First run (e) | Lighter settings (e) | ± |
| --- | --- | --- | --- |
| Mg | +1.566 | +1.564 | 0.002 |
| Ga | +0.299 | +0.302 | 0.004 |
| Ge | -0.108 | -0.108 | 0.000 |

Hirshfeld's rule divides space otherwise. It shares the density at each point among the atoms in proportion to their free, neutral densities, and usually gives smaller charges. Here it was applied to the smooth valence density of the first run.

```
* Integrated atomic properties
# Integrable properties 1 to 4
# Id   cp   ncp   Name  Z   mult     Volume            Pop             Lap          electrons
  1    1    1      Mg   12  --   1.10494543E+02  1.17148226E+01  1.12327539E+00  1.89524029E+00
  2    2    2      Ga   31  --   1.38834028E+02  3.04599949E+01 -1.65550740E-01  1.29818673E+01
  3    3    3      Ga   31  --   1.38867186E+02  3.03832912E+01 -1.58140786E-01  1.29820818E+01
  4    4    4      Ge   32  --   1.56956384E+02  3.16727278E+01 -6.28244413E-03  1.39985520E+01
  5    5    5      Ge   32  --   1.56624774E+02  3.09011327E+01  1.76909212E-02  1.40013596E+01
  6    6    6      Ge   32  --   1.56979451E+02  3.07575020E+01  5.72590390E-03  1.39997814E+01
  7    7    7      Ge   32  --   1.56998452E+02  4.90205443E+01 -2.45290793E-01  1.39993444E+01
  8    8    8      Ge   32  --   1.37988438E+02  3.13169136E+01 -4.04419152E-01  1.40706594E+01
  9    9    9      Ge   32  --   1.58578766E+02  3.13198461E+01  3.58644140E-02  1.40069525E+01
  10   10   10     Ge   32  --   1.37997712E+02  3.17489150E+01 -4.16011949E-01  1.40700441E+01
  11   11   11     Ge   32  --   1.58534613E+02  3.11191714E+01  1.91192375E-02  1.40069854E+01
  12   12   12     Ge   32  --   1.57033535E+02  3.14477169E+01  1.75430240E-01  1.39997058E+01
  13   13   13     Ge   32  --   1.57202441E+02  3.08016157E+01  5.76282105E-02  1.39941020E+01
  14   14   14     Ge   32  --   1.57027169E+02  3.07847329E+01  3.35518071E-02  1.39992186E+01
  15   15   15     Ge   32  --   1.57245125E+02  3.27758210E+01 -3.18752156E-02  1.39942571E+01
  16   16   16     Ge   32  --   1.57003746E+02  3.12443743E+01  1.44508846E-02  1.39997634E+01
  17   17   17     Ge   32  --   1.56899240E+02  3.34888321E+01 -3.08401312E-02  1.39990908E+01
  18   18   18     Ge   32  --   1.57033333E+02  3.35130763E+01 -3.64440333E-02  1.39994559E+01
  19   19   19     Ge   32  --   1.58546731E+02  3.16195990E+01 -1.28816533E-02  1.39999880E+01
  20   20   20     Ge   32  --   1.58569383E+02  3.09825363E+01  7.27622300E-04  1.39999325E+01
  21   21   21     Ge   32  --   1.56674283E+02  3.10008227E+01  2.71281570E-03  1.40019539E+01
  22   22   22     Ge   32  --   1.57029681E+02  3.11078818E+01 -2.65599595E-04  1.39997539E+01
  23   23   23     Ge   32  --   1.56933889E+02  3.12578510E+01  2.18250519E-02  1.39999106E+01
------------------------------------------------------------------------------------------------
  Sum                            3.49605291E+03  7.20439722E+02  3.12052374E-10  3.08000001E+02
```

critic2 took 32.1 s, reading the grids included, with 16 threads (AMD EPYC).

| Element | Valence | Mean N | Hirshfeld charge (e) | Bader charge (e) |
| --- | --- | --- | --- | --- |
| Mg | 2 | 1.895 | +0.105 | +1.566 |
| Ga | 13 | 12.982 | +0.018 | +0.299 |
| Ge | 14 | 14.007 | -0.007 | -0.108 |

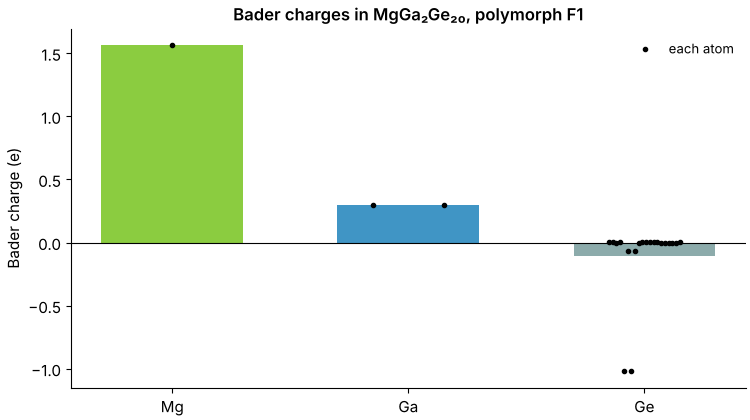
Ordering F1-1 (R3m). The Bader charge of each atom (dots) and each element's mean (bars).

Neighbours are pairs with no third atom in the sphere that they span, and within 1.2 times either atom's nearest distance, with each distance scaled by the two covalent radii. A contact with under a fifth of the density of the densest one between the same elements is left out, as is one whose line dips twice. Along each pair's straight line the density of all electrons was interpolated, and its least value found. That lies close to the bond critical point of an unbent bond. It is low where closed shells touch, and higher where electrons are shared. Its place divides the distance into two radii.

| Pair | Distance (Å) | In the cell | Least density (e/Å³) | First radius (Å) | Second radius (Å) |
| --- | --- | --- | --- | --- | --- |
| Ge14–Ge2 | 2.461 | 1 | 0.506 | 1.23 | 1.23 |
| Ge1–Ge18 | 2.462 | 1 | 0.505 | 1.23 | 1.23 |
| Ge10–Ge4 | 2.464 | 1 | 0.504 | 1.23 | 1.23 |
| Ge11–Ge12 | 2.464 | 1 | 0.504 | 1.23 | 1.23 |
| Ge20–Ge3 | 2.464 | 1 | 0.505 | 1.23 | 1.23 |
| Ge13–Ge15 | 2.465 | 1 | 0.504 | 1.23 | 1.23 |
| Ge19–Ge9 | 2.466 | 1 | 0.503 | 1.23 | 1.23 |
| Ge1–Ge13 | 2.475 | 3 | 0.496 | 1.24 | 1.24 |
| Ge4–Ge9 | 2.475 | 3 | 0.495 | 1.24 | 1.24 |
| Ge11–Ge15 | 2.475 | 3 | 0.495 | 1.24 | 1.24 |
| Ge14–Ge20 | 2.475 | 3 | 0.496 | 1.24 | 1.24 |
| Ge19–Ge3 | 2.475 | 3 | 0.496 | 1.24 | 1.24 |
| Ge10–Ge8 | 2.476 | 3 | 0.493 | 1.24 | 1.24 |
| Ge16–Ge2 | 2.476 | 3 | 0.495 | 1.24 | 1.24 |
| Ge12–Ge6 | 2.477 | 3 | 0.493 | 1.24 | 1.24 |
| Ge17–Ge18 | 2.477 | 3 | 0.495 | 1.24 | 1.24 |
| Ge16–Ge17 | 2.485 | 1 | 0.490 | 1.24 | 1.24 |
| Ge5–Ge7 | 2.780 | 1 | 0.306 | 1.39 | 1.39 |
| Ga1–Ge8 | 2.456 | 1 | 0.468 | 1.18 | 1.28 |
| Ga2–Ge6 | 2.457 | 1 | 0.467 | 1.18 | 1.28 |
| Ga1–Ge5 | 2.493 | 3 | 0.418 | 1.17 | 1.32 |
| Ga2–Ge7 | 2.493 | 3 | 0.418 | 1.17 | 1.32 |
| Mg–Ge5 | 2.722 | 3 | 0.154 | 1.03 | 1.69 |
| Mg–Ge7 | 2.722 | 3 | 0.154 | 1.03 | 1.69 |
| Mg–Ga1 | 3.246 | 3 | 0.100 | 1.17 | 2.08 |
| Mg–Ga2 | 3.246 | 3 | 0.100 | 1.17 | 2.08 |

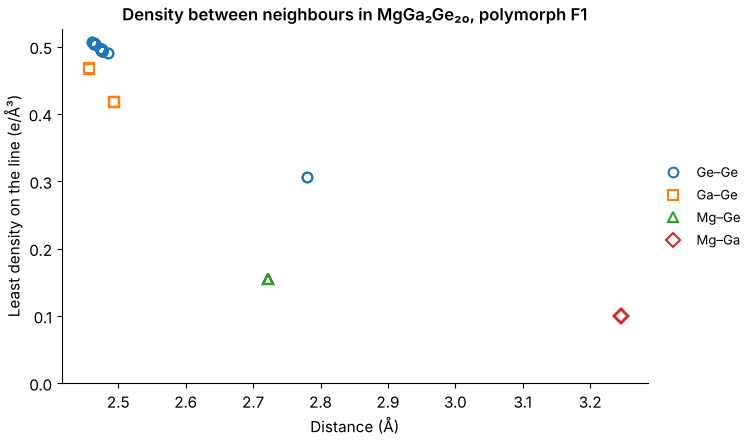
Ordering F1-1 (R3m). The least electron density on the straight line between each pair of neighbours, against their distance.

This is the density in e/Å³ along the densest contact of each pair of elements, against the share of the way from the first atom to the second.

| Share | Ge–Ge, 2.46 Å | Ga–Ge, 2.46 Å | Mg–Ge, 2.72 Å | Mg–Ga, 3.25 Å |
| --- | --- | --- | --- | --- |
| 0.15 | 25.1 | 25.3 | 7 | 3.41 |
| 0.20 | 7.28 | 7.94 | 2.02 | 0.793 |
| 0.25 | 2.39 | 2.66 | 0.62 | 0.233 |
| 0.30 | 1.09 | 1.15 | 0.248 | 0.119 |
| 0.35 | 0.714 | 0.68 | 0.162 | 0.101 |
| 0.40 | 0.58 | 0.527 | 0.157 | 0.103 |
| 0.45 | 0.524 | 0.474 | 0.179 | 0.112 |
| 0.50 | 0.506 | 0.47 | 0.216 | 0.126 |
| 0.55 | 0.524 | 0.499 | 0.269 | 0.148 |
| 0.60 | 0.581 | 0.567 | 0.348 | 0.185 |
| 0.65 | 0.713 | 0.711 | 0.472 | 0.244 |
| 0.70 | 1.09 | 1.1 | 0.724 | 0.365 |
| 0.75 | 2.39 | 2.42 | 1.47 | 0.702 |
| 0.80 | 7.28 | 7.36 | 4.42 | 1.99 |
| 0.85 | 25.1 | 25.3 | 16.9 | 8.29 |

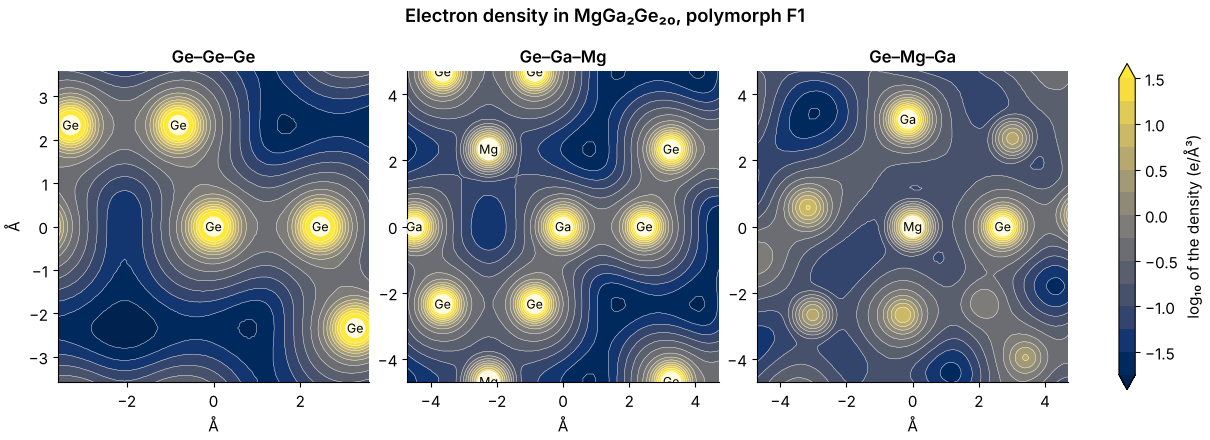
Ordering F1-1 (R3m). The density of all electrons in planes through Ge–Ge–Ge, Ge–Ga–Mg and Ge–Mg–Ga, with contours a quarter of a decade apart. Atoms within 0.35 Å of a plane are labelled.

The electron localisation function, ELF, is near 1 where electrons pair, 0.5 in a uniform gas, and near 0 between closed shells. It was found from the smooth valence orbitals on a grid of 24×24×224 points, so it is only qualitative near a nucleus, and means nothing inside the cores. These are its values along the same lines.

| Share | Ge–Ge | Ga–Ge | Mg–Ge | Mg–Ga |
| --- | --- | --- | --- | --- |
| 0.25 | 0.21 | 0.17 | 0.15 | 0.10 |
| 0.30 | 0.33 | 0.23 | 0.30 | 0.17 |
| 0.35 | 0.44 | 0.26 | 0.44 | 0.23 |
| 0.40 | 0.60 | 0.41 | 0.55 | 0.27 |
| 0.45 | 0.74 | 0.62 | 0.60 | 0.30 |
| 0.50 | 0.80 | 0.76 | 0.63 | 0.33 |
| 0.55 | 0.74 | 0.72 | 0.61 | 0.35 |
| 0.60 | 0.59 | 0.58 | 0.54 | 0.36 |
| 0.65 | 0.44 | 0.45 | 0.41 | 0.31 |
| 0.70 | 0.33 | 0.34 | 0.35 | 0.20 |
| 0.75 | 0.21 | 0.21 | 0.27 | 0.19 |

| Pair | Mean ELF where the density is least |
| --- | --- |
| Ge–Ge | 0.79 |
| Ga–Ge | 0.65 |
| Mg–Ge | 0.51 |
| Mg–Ga | 0.24 |

Only the outer shell of Mg counts in this ELF, which raises it beside that element even where a bond is ionic. A high value there doesn't show covalent bonding.

Its maxima above 0.6 that lie over 0.45 Å from every nucleus mark bonding pairs, lone pairs, or the closed outer shell of an anion or a cation. One this close to a heavy atom can lie inside its core. In a void with almost no density the function is unreliable. This is the highest beside each site.

| Nearest site | ELF | Fractional position | Distance (Å) | Next nearest | Its distance (Å) |
| --- | --- | --- | --- | --- | --- |
| Ge17 | 0.80 | 0.125 0.958 0.174 | 1.24 | Ge16 | 1.26 |
| Ge18 | 0.80 | 0.750 0.125 0.129 | 1.23 | Ge17 | 1.24 |
| Ge4 | 0.80 | 0.000 0.000 0.491 | 1.24 | Ge9 | 1.24 |
| Ge2 | 0.80 | 0.333 0.583 0.219 | 1.22 | Ge16 | 1.26 |
| Ge19 | 0.80 | 0.083 0.208 0.402 | 1.24 | Ge3 | 1.24 |
| Ge9 | 0.79 | 0.500 0.000 0.487 | 1.23 | Ge4 | 1.25 |
| Ge11 | 0.79 | 0.292 0.875 0.951 | 1.23 | Ge15 | 1.25 |
| Ge13 | 0.79 | 0.500 0.500 0.036 | 1.24 | Ge1 | 1.25 |
| Ge14 | 0.79 | 0.208 0.417 0.308 | 1.22 | Ge20 | 1.27 |
| Ge16 | 0.79 | 0.833 0.083 0.223 | 1.23 | Ge2 | 1.26 |
| Ge12 | 0.79 | 0.083 0.208 0.862 | 1.23 | Ge6 | 1.25 |
| Ge1 | 0.79 | 0.042 0.458 0.036 | 1.23 | Ge13 | 1.27 |
| Ge10 | 0.79 | 0.375 0.292 0.576 | 1.24 | Ge8 | 1.25 |
| Ge8 | 0.79 | 0.875 0.792 0.576 | 1.23 | Ge10 | 1.26 |
| Ge20 | 0.79 | 0.708 0.417 0.304 | 1.25 | Ge14 | 1.27 |
| Ge6 | 0.75 | 0.208 0.375 0.817 | 1.15 | Ga2 | 1.31 |
| Ga1 | 0.73 | 0.125 0.458 0.625 | 1.19 | Ge8 | 1.29 |
| Ge7 | 0.70 | 0.333 0.583 0.763 | 1.21 | Ga2 | 1.32 |
| Ge5 | 0.70 | 0.792 0.625 0.679 | 1.20 | Ga1 | 1.39 |

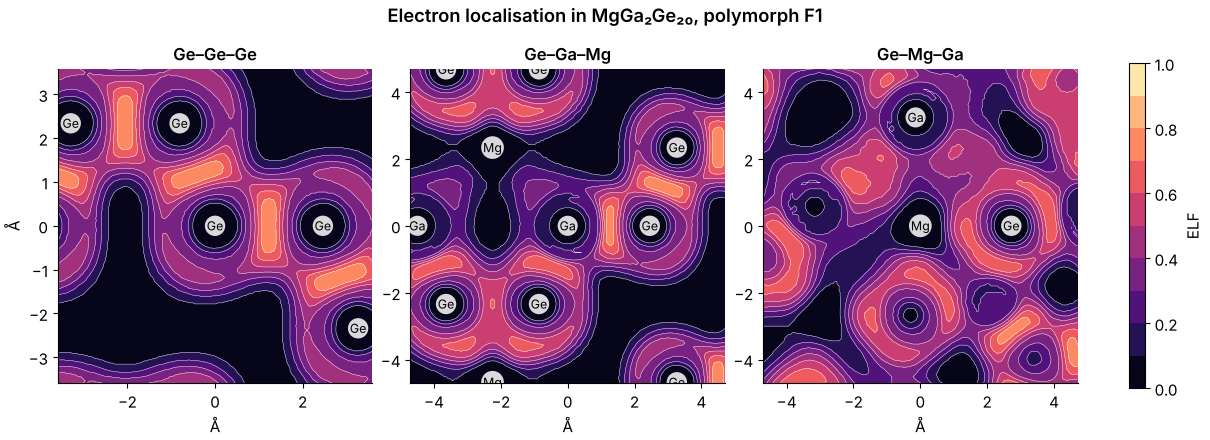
Ordering F1-1 (R3m). The electron localisation function of the valence electrons in planes through Ge–Ge–Ge, Ge–Ga–Mg and Ge–Mg–Ga. Atoms within 0.35 Å of a plane are labelled, and values inside their cores mean nothing. Any specks or ragged edges where the density is low are numerical noise.

VASP averages an electron's electrostatic energy in the smooth density over a small sphere round each nucleus. Between atoms of one element, a lower energy tends to bind the core electrons more tightly. It isn't a core level, which also feels exchange and correlation, and the true shape of the atom's own shells inside its sphere. So calculated core levels can split by more or less. These are VASP's values in eV, with the atoms in order of atomic number.

```
 average (electrostatic) potential at core
       1 -43.1031       2-118.5551       3-118.5521       4 -36.6439       5 -36.6313
       6 -36.6529       7 -36.6409       8 -36.5881       9 -36.5703      10 -36.5939
      11 -36.5786      12 -36.6403      13 -36.6402      14 -36.6426      15 -36.6278
      16 -36.6482      17 -36.6593      18 -36.6460      19 -36.6280      20 -36.6364
      21 -36.6425      22 -36.6593      23 -36.6593
```

| Site | Energy at the core (eV) | Below the element's mean (eV) | Madelung potential of the Bader charges (V) |
| --- | --- | --- | --- |
| Mg | -43.103 | 0.00 | -9.48 |
| Ga1 | -118.555 | 0.00 | -1.72 |
| Ga2 | -118.552 | 0.00 | -1.70 |
| Ge1 | -36.644 | +0.01 | -0.65 |
| Ge2 | -36.631 | 0.00 | – |
| Ge3 | -36.653 | +0.02 | – |
| Ge4 | -36.641 | +0.01 | – |
| Ge5 | -36.588 | -0.04 | +12.07 |
| Ge6 | -36.570 | -0.06 | +0.48 |
| Ge7 | -36.594 | -0.04 | +12.07 |
| Ge8 | -36.579 | -0.05 | +0.46 |
| Ge9 | -36.640 | +0.01 | – |
| Ge10 | -36.640 | +0.01 | -0.55 |
| Ge11 | -36.643 | +0.01 | -0.57 |
| Ge12 | -36.628 | 0.00 | -0.54 |
| Ge13 | -36.648 | +0.02 | – |
| Ge14 | -36.659 | +0.03 | -0.67 |
| Ge15 | -36.646 | +0.01 | – |
| Ge16 | -36.628 | 0.00 | -0.72 |
| Ge17 | -36.636 | 0.00 | -0.71 |
| Ge18 | -36.642 | +0.01 | – |
| Ge19 | -36.659 | +0.03 | – |
| Ge20 | -36.659 | +0.03 | – |

The Madelung potentials are Ewald sums over point charges at the other nuclei. A higher one binds electrons more tightly, but it leaves out the atom's own charge and the shapes of its neighbours, so it need not follow small shifts. Their energy, E = ½ Σ qV, is -0.88 eV per atom with the Bader charges.

### Ordering F1-2 (Cm)

The cell has 46 atoms, and these vectors in Å, which fix the axes x, y and z and all fractional coordinates: a₁ = (4.0401, 0.0005, 0.0014); a₂ = (-0.0009, 6.9605, -0.0018); a₃ = (-0.0025, -2.3280, 36.1918). The density is that of r²SCAN+rVV10 in VASP at 600 eV, on an 8×5×1 mesh of k-points, and is tabulated on a grid of 72×120×640 points.

```
       N       E                     dE             d eps       ncg     rms          rms(c)
DAV:   1    -0.591050138192E+03   -0.59105E+03   -0.10549E+01 17672   0.782E+01    0.254E+00
DAV:   2    -0.590564216410E+03    0.48592E+00   -0.72830E+00 19072   0.203E+01    0.217E+00
DAV:   3    -0.590322213427E+03    0.24200E+00   -0.16514E+00 21448   0.121E+01    0.292E+00
DAV:   4    -0.590394377508E+03   -0.72164E-01   -0.10487E+00 22688   0.507E+00    0.459E+00
DAV:   5    -0.590413881038E+03   -0.19504E-01   -0.16990E-01 25944   0.279E+00    0.647E+00
DAV:   6    -0.590363702264E+03    0.50179E-01   -0.11978E-01 19080   0.760E+00    0.366E+00
DAV:   7    -0.590346634132E+03    0.17068E-01   -0.12572E-01 21504   0.709E+00    0.157E+00
DAV:   8    -0.590359032330E+03   -0.12398E-01   -0.17354E-01 21144   0.269E+00    0.256E+00
DAV:   9    -0.590363382559E+03   -0.43502E-02   -0.51085E-02 23416   0.150E+00    0.368E+00
DAV:  10    -0.590361745871E+03    0.16367E-02   -0.66349E-03 24688   0.870E-01    0.396E+00
DAV:  11    -0.590361442981E+03    0.30289E-03   -0.29531E-03 25888   0.261E-01    0.404E+00
DAV:  12    -0.590361176209E+03    0.26677E-03   -0.31641E-04 23760   0.123E-01    0.404E+00
DAV:  13    -0.590360070978E+03    0.11052E-02   -0.18688E-04 19816   0.385E-01    0.346E+00
DAV:  14    -0.590346553081E+03    0.13518E-01   -0.32445E-02 20736   0.372E+00    0.155E+00
DAV:  15    -0.590346651620E+03   -0.98539E-04   -0.22509E-02 19072   0.136E+00    0.139E+00
DAV:  16    -0.590346802727E+03   -0.15111E-03   -0.39340E-03 20576   0.461E-01    0.131E+00
DAV:  17    -0.590346827268E+03   -0.24541E-04   -0.83477E-04 22240   0.167E-01    0.132E+00
DAV:  18    -0.590346766298E+03    0.60970E-04   -0.24700E-05 11320   0.107E-01    0.133E+00
DAV:  19    -0.590346402432E+03    0.36387E-03   -0.16342E-04 15824   0.545E-01    0.132E+00
DAV:  20    -0.590345755059E+03    0.64737E-03   -0.27965E-03 18696   0.198E+00    0.104E+00
DAV:  21    -0.590345251731E+03    0.50333E-03   -0.14731E-03 20224   0.103E+00    0.689E-01
DAV:  22    -0.590344682142E+03    0.56959E-03   -0.21754E-03 19944   0.142E+00    0.641E-01
DAV:  23    -0.590344784751E+03   -0.10261E-03   -0.35983E-03 18904   0.141E+00    0.501E-01
DAV:  24    -0.590344849802E+03   -0.65051E-04   -0.16128E-03 19000   0.536E-01    0.433E-01
DAV:  25    -0.590344779709E+03    0.70093E-04   -0.49329E-04 18936   0.186E-01    0.415E-01
DAV:  26    -0.590344660582E+03    0.11913E-03   -0.10712E-04 17552   0.412E-01    0.329E-01
DAV:  27    -0.590344452277E+03    0.20831E-03   -0.20304E-03 18704   0.128E+00    0.185E-01
DAV:  28    -0.590344685791E+03   -0.23351E-03   -0.20276E-03 18576   0.852E-01    0.149E-01
DAV:  29    -0.590344702507E+03   -0.16716E-04   -0.10847E-03 18008   0.268E-01    0.172E-01
DAV:  30    -0.590344700033E+03    0.24736E-05   -0.52882E-05 12880   0.113E-01
   1 F= -.59034470E+03 E0= -.59033988E+03  d E =-.964402E-02
```

This is critic2's table, with the atoms in order of atomic number. Volumes are in bohr³, each of 0.14818 Å³. The last column has the valence electrons in each basin, and the columns cp, ncp and mult, which label the sites, aren't used. Nor are Pop and Lap, the sums of the whole density and its Laplacian, which the cusps spoil.

```
* Integrated atomic properties
# Integrable properties 1 to 4
# Id   cp   ncp   Name  Z   mult     Volume            Pop             Lap          electrons
  1    1    1      Mg   12  --   4.29737926E+01  1.04497472E+01 -2.24284316E-01  4.35932028E-01
  2    2    2      Mg   12  --   4.29730690E+01  1.04465007E+01 -2.02696515E-01  4.35998868E-01
  3    3    3      Ga   31  --   1.37484847E+02  3.05997641E+01  2.13658841E-01  1.32736042E+01
  4    4    4      Ga   31  --   1.26757569E+02  3.00351122E+01  1.53668183E-01  1.26738323E+01
  5    5    5      Ga   31  --   1.37511399E+02  3.07257888E+01  2.51830595E-01  1.32723200E+01
  6    6    6      Ga   31  --   1.26779535E+02  2.99440432E+01  1.63497871E-01  1.26743936E+01
  7    7    7      Ge   32  --   1.54243400E+02  3.52197624E+01  3.09185823E-01  1.39972332E+01
  8    8    8      Ge   32  --   1.53337611E+02  3.17576734E+01 -2.65793639E+00  1.39996703E+01
  9    9    9      Ge   32  --   1.54296003E+02  3.08234348E+01 -9.58749564E-02  1.39997017E+01
  10   10   10     Ge   32  --   1.54399422E+02  3.36660324E+01  1.98276658E-01  1.40010723E+01
  11   11   11     Ge   32  --   1.59500321E+02  3.26080468E+01 -2.83014644E-01  1.40679812E+01
  12   12   12     Ge   32  --   1.82990075E+02  3.25503291E+01 -6.24218283E-02  1.52007288E+01
  13   13   13     Ge   32  --   1.53037444E+02  3.14579275E+01 -6.85016229E-01  1.39760250E+01
  14   14   14     Ge   32  --   1.54347507E+02  4.62806373E+01  2.04022184E+00  1.39998193E+01
  15   15   15     Ge   32  --   1.59141118E+02  3.60182830E+01  9.64012546E-01  1.43771872E+01
  16   16   16     Ge   32  --   1.54078381E+02  3.14226946E+01 -1.19831136E-01  1.39987844E+01
  17   17   17     Ge   32  --   1.54422099E+02  3.11347803E+01 -1.52977542E-01  1.39992379E+01
  18   18   18     Ge   32  --   1.54467857E+02  3.29306169E+01  1.54288703E-01  1.39934822E+01
  19   19   19     Ge   32  --   1.54415744E+02  3.78816472E+01  6.12966203E-01  1.39995841E+01
  20   20   20     Ge   32  --   1.54111829E+02  5.16423412E+01  2.59710064E+00  1.39973141E+01
  21   21   21     Ge   32  --   1.54512030E+02  3.12576044E+01 -6.39371682E-01  1.40003783E+01
  22   22   22     Ge   32  --   1.56710238E+02  3.07693804E+01 -6.02637985E-01  1.40040271E+01
  23   23   23     Ge   32  --   1.56764112E+02  3.30127681E+01  4.94190030E-01  1.40040178E+01
  24   24   24     Ge   32  --   1.53408167E+02  3.12399320E+01 -4.77910570E-01  1.39994677E+01
  25   25   25     Ge   32  --   1.54338548E+02  3.12663709E+01 -2.13610876E+00  1.40003134E+01
  26   26   26     Ge   32  --   1.54252319E+02  3.35123569E+01  3.94277120E-01  1.39993744E+01
  27   27   27     Ge   32  --   1.54239848E+02  3.48735198E+01  2.64336749E-01  1.39972020E+01
  28   28   28     Ge   32  --   1.53329908E+02  3.17551542E+01 -2.77211930E+00  1.39996718E+01
  29   29   29     Ge   32  --   1.54289093E+02  3.08163209E+01 -1.27776719E-01  1.39996937E+01
  30   30   30     Ge   32  --   1.54408394E+02  3.32656325E+01  1.93639329E-01  1.40010678E+01
  31   31   31     Ge   32  --   1.59498753E+02  3.24820508E+01 -2.55212042E-01  1.40679259E+01
  32   32   32     Ge   32  --   1.83076231E+02  3.24625122E+01 -1.13710785E-01  1.52031283E+01
  33   33   33     Ge   32  --   1.53039299E+02  3.13951092E+01 -4.79677594E-01  1.39759694E+01
  34   34   34     Ge   32  --   1.54346397E+02  4.48415737E+01  1.88635492E+00  1.39998320E+01
  35   35   35     Ge   32  --   1.59165827E+02  3.47323916E+01  6.76429834E-01  1.43781919E+01
  36   36   36     Ge   32  --   1.54083961E+02  3.15365238E+01 -5.44287073E-02  1.39987104E+01
  37   37   37     Ge   32  --   1.54425623E+02  3.11095334E+01 -1.48159749E-01  1.39992695E+01
  38   38   38     Ge   32  --   1.54470530E+02  3.29216932E+01  1.43588474E-01  1.39934159E+01
  39   39   39     Ge   32  --   1.54406567E+02  3.81788512E+01  6.85965236E-01  1.39995739E+01
  40   40   40     Ge   32  --   1.54108441E+02  5.27783000E+01  2.71676721E+00  1.39973004E+01
  41   41   41     Ge   32  --   1.54506083E+02  3.13164025E+01 -7.05860241E-01  1.40003553E+01
  42   42   42     Ge   32  --   1.56701339E+02  3.07720951E+01 -5.64455774E-01  1.40040506E+01
  43   43   43     Ge   32  --   1.56758491E+02  3.28098614E+01  4.51497909E-01  1.40040865E+01
  44   44   44     Ge   32  --   1.53395217E+02  3.12245240E+01 -4.38054895E-01  1.39993830E+01
  45   45   45     Ge   32  --   1.54339250E+02  3.12700777E+01 -1.95792575E+00  1.40002825E+01
  46   46   46     Ge   32  --   1.54247680E+02  3.36249521E+01  3.91709386E-01  1.39993936E+01
------------------------------------------------------------------------------------------------
  Sum                            6.86809137E+03  1.51282066E+03 -8.95427621E-11  6.15999986E+02
```

critic2 took 35.2 s, reading the grids included, with 16 threads (AMD EPYC).

The basins hold 616.000 of the cell's 616 valence electrons, and fill 1017.75 of its 1017.75 Å³. An atom's charge is the valence count that the calculation gives it, less the electrons N in its basin. Its radius is that of a sphere of the basin's volume.

| Site | Atoms | Fractional position | Valence | N | Charge (e) | Volume (Å³) | Radius (Å) |
| --- | --- | --- | --- | --- | --- | --- | --- |
| Mg | 2 | 0.500 0.600 0.281 | 2 | 0.436 | +1.564 | 6.37 | 1.15 |
| Ga1 | 2 | 0.000 0.779 0.322 | 13 | 13.273 | -0.273 | 20.38 | 1.69 |
| Ga2 | 2 | 0.501 0.911 0.219 | 13 | 12.674 | +0.326 | 18.79 | 1.65 |
| Ge1 | 2 | 0.501 0.816 0.950 | 14 | 13.997 | +0.003 | 22.86 | 1.76 |
| Ge2 | 2 | 0.501 0.756 0.769 | 14 | 14.000 | 0.000 | 22.72 | 1.76 |
| Ge3 | 2 | 0.001 0.537 0.612 | 14 | 14.000 | 0.000 | 22.86 | 1.76 |
| Ge4 | 2 | 0.500 0.667 0.500 | 14 | 14.001 | -0.001 | 22.88 | 1.76 |
| Ge5 | 2 | 0.500 0.886 0.152 | 14 | 14.068 | -0.068 | 23.64 | 1.78 |
| Ge6 | 2 | 0.001 0.753 0.244 | 14 | 15.202 | -1.202 | 27.12 | 1.86 |
| Ge7 | 2 | 0.501 0.970 0.410 | 14 | 13.976 | +0.024 | 22.68 | 1.76 |
| Ge8 | 2 | 0.000 0.841 0.522 | 14 | 14.000 | 0.000 | 22.87 | 1.76 |
| Ge9 | 2 | 0.500 0.951 0.342 | 14 | 14.378 | -0.378 | 23.58 | 1.78 |
| Ge10 | 2 | 0.501 0.644 0.432 | 14 | 13.999 | +0.001 | 22.83 | 1.76 |
| Ge11 | 2 | 0.501 0.522 0.062 | 14 | 13.999 | +0.001 | 22.88 | 1.76 |
| Ge12 | 2 | 0.501 0.544 0.130 | 14 | 13.993 | +0.007 | 22.89 | 1.76 |
| Ge13 | 2 | 0.001 0.657 0.972 | 14 | 14.000 | 0.000 | 22.88 | 1.76 |
| Ge14 | 2 | 0.500 0.733 0.702 | 14 | 13.997 | +0.003 | 22.84 | 1.76 |
| Ge15 | 2 | 0.001 0.681 0.040 | 14 | 14.000 | 0.000 | 22.90 | 1.76 |
| Ge16 | 2 | 0.001 0.929 0.791 | 14 | 14.004 | -0.004 | 23.22 | 1.77 |
| Ge17 | 2 | 0.002 0.952 0.860 | 14 | 14.004 | -0.004 | 23.23 | 1.77 |
| Ge18 | 2 | 0.502 0.793 0.882 | 14 | 13.999 | +0.001 | 22.73 | 1.76 |
| Ge19 | 2 | 0.000 0.863 0.589 | 14 | 14.000 | 0.000 | 22.87 | 1.76 |
| Ge20 | 2 | 0.000 0.560 0.679 | 14 | 13.999 | +0.001 | 22.86 | 1.76 |

For an error bar the charges were found again in r²SCAN with lighter settings: 500 eV, a 6×4×1 mesh, a grid of 60×96×500 points and no rVV10.

```
* Integrated atomic properties
# Integrable properties 1 to 4
# Id   cp   ncp   Name  Z   mult     Volume            Pop             Lap          electrons
  1    1    1      Mg   12  --   4.32814462E+01  1.02687161E+01 -3.10478216E-02  4.41971320E-01
  2    2    2      Mg   12  --   4.32796656E+01  1.02575571E+01 -3.60372473E-02  4.42004583E-01
  3    3    3      Ga   31  --   1.37681507E+02  3.28945032E+01 -8.34837350E-02  1.32745163E+01
  4    4    4      Ga   31  --   1.26582728E+02  2.93091793E+01 -7.21895480E+00  1.26745199E+01
  5    5    5      Ga   31  --   1.37703441E+02  3.35549707E+01 -2.24004009E-01  1.32731838E+01
  6    6    6      Ga   31  --   1.26602097E+02  2.93098681E+01 -6.61883375E+00  1.26750284E+01
  7    7    7      Ge   32  --   1.54275903E+02  3.19030714E+01  2.54395587E-01  1.39977933E+01
  8    8    8      Ge   32  --   1.53295616E+02  3.05017368E+01  5.57896456E-01  1.40000045E+01
  9    9    9      Ge   32  --   1.54284176E+02  3.10196701E+01 -2.65053745E-01  1.39992680E+01
  10   10   10     Ge   32  --   1.54415178E+02  3.65016190E+01  8.25328846E-01  1.40012296E+01
  11   11   11     Ge   32  --   1.59522593E+02  7.03794845E+01  7.44083097E+00  1.40692461E+01
  12   12   12     Ge   32  --   1.82845303E+02  3.42399988E+01  1.45911803E-02  1.51943798E+01
  13   13   13     Ge   32  --   1.53104822E+02  3.83780417E+01  1.00463919E-01  1.39772491E+01
  14   14   14     Ge   32  --   1.54314314E+02  3.47510237E+01 -6.47020632E-01  1.39992445E+01
  15   15   15     Ge   32  --   1.58878715E+02  3.31825803E+01 -5.45539322E-02  1.43743274E+01
  16   16   16     Ge   32  --   1.54028422E+02  3.86320834E+01 -8.81331915E-01  1.39979471E+01
  17   17   17     Ge   32  --   1.54405110E+02  4.27124891E+01 -9.29906503E-01  1.39985793E+01
  18   18   18     Ge   32  --   1.54522162E+02  3.26528029E+01  9.04048040E-01  1.39938533E+01
  19   19   19     Ge   32  --   1.54402206E+02  4.84548936E+01 -8.92316916E-01  1.39993523E+01
  20   20   20     Ge   32  --   1.54103536E+02  3.08581872E+01 -1.98116817E-01  1.39968362E+01
  21   21   21     Ge   32  --   1.54507061E+02  3.12727269E+01  1.14010779E+00  1.40003898E+01
  22   22   22     Ge   32  --   1.56757623E+02  3.19219297E+01 -3.07388733E-01  1.40039617E+01
  23   23   23     Ge   32  --   1.56803445E+02  3.12279839E+01  3.17152260E-01  1.40039276E+01
  24   24   24     Ge   32  --   1.53355457E+02  4.03617265E+01 -8.94413193E-01  1.39993939E+01
  25   25   25     Ge   32  --   1.54363916E+02  3.43414399E+01  6.17527198E-01  1.40009254E+01
  26   26   26     Ge   32  --   1.54261387E+02  3.14047395E+01  2.75179640E-01  1.39997683E+01
  27   27   27     Ge   32  --   1.54269320E+02  3.18137421E+01  3.11444051E-01  1.39978051E+01
  28   28   28     Ge   32  --   1.53288822E+02  3.05062674E+01  5.59756263E-01  1.39999909E+01
  29   29   29     Ge   32  --   1.54278216E+02  3.10540305E+01 -2.67567789E-01  1.39992898E+01
  30   30   30     Ge   32  --   1.54422419E+02  3.56994160E+01  8.98959915E-01  1.40012208E+01
  31   31   31     Ge   32  --   1.59522104E+02  6.62311691E+01  6.75473152E+00  1.40691639E+01
  32   32   32     Ge   32  --   1.82933149E+02  3.40739194E+01  1.46613640E-01  1.51968356E+01
  33   33   33     Ge   32  --   1.53107802E+02  3.76847542E+01  8.85103534E-02  1.39772091E+01
  34   34   34     Ge   32  --   1.54313381E+02  3.43918206E+01 -5.83944957E-01  1.39992435E+01
  35   35   35     Ge   32  --   1.58905335E+02  3.26025722E+01 -6.21097031E-02  1.43753257E+01
  36   36   36     Ge   32  --   1.54035828E+02  3.83436487E+01 -9.55189497E-01  1.39978790E+01
  37   37   37     Ge   32  --   1.54405331E+02  4.20020688E+01 -9.81372158E-01  1.39985880E+01
  38   38   38     Ge   32  --   1.54521497E+02  3.25383777E+01  8.66377991E-01  1.39938318E+01
  39   39   39     Ge   32  --   1.54396290E+02  4.72915818E+01 -9.09793476E-01  1.39993736E+01
  40   40   40     Ge   32  --   1.54099688E+02  3.08660725E+01 -2.00181247E-01  1.39968252E+01
  41   41   41     Ge   32  --   1.54503532E+02  3.12125472E+01  1.18549303E+00  1.40003928E+01
  42   42   42     Ge   32  --   1.56749018E+02  3.19543516E+01 -3.02008364E-01  1.40039721E+01
  43   43   43     Ge   32  --   1.56792679E+02  3.11810511E+01  3.28588909E-01  1.40039538E+01
  44   44   44     Ge   32  --   1.53346477E+02  3.99343442E+01 -9.02469901E-01  1.39994176E+01
  45   45   45     Ge   32  --   1.54366123E+02  3.40225543E+01  5.79580646E-01  1.40009446E+01
  46   46   46     Ge   32  --   1.54256531E+02  3.14718133E+01  2.79522625E-01  1.39997860E+01
------------------------------------------------------------------------------------------------
  Sum                            6.86809137E+03  1.60516913E+03 -7.86606891E-11  6.15999950E+02
```

critic2 took 15.8 s, reading the grids included, with 16 threads (AMD EPYC).

The error bar is the size of the change in each element's mean. It covers the settings, but neither the functional nor the choice of how to divide space.

| Element | First run (e) | Lighter settings (e) | ± |
| --- | --- | --- | --- |
| Mg | +1.564 | +1.558 | 0.006 |
| Ga | +0.026 | +0.026 | 0.001 |
| Ge | -0.081 | -0.080 | 0.000 |

Hirshfeld's rule divides space otherwise. It shares the density at each point among the atoms in proportion to their free, neutral densities, and usually gives smaller charges. Here it was applied to the smooth valence density of the first run.

```
* Integrated atomic properties
# Integrable properties 1 to 4
# Id   cp   ncp   Name  Z   mult     Volume            Pop             Lap          electrons
  1    1    1      Mg   12  --   1.09350728E+02  1.18220836E+01  1.16834671E+00  1.88703857E+00
  2    2    2      Mg   12  --   1.09349993E+02  1.18188521E+01  1.16880935E+00  1.88713130E+00
  3    3    3      Ga   31  --   1.25465345E+02  3.03456721E+01 -4.46487713E-01  1.30373848E+01
  4    4    4      Ga   31  --   1.37526525E+02  3.03020163E+01 -1.58112246E-01  1.29701930E+01
  5    5    5      Ga   31  --   1.25521842E+02  3.04726373E+01 -4.50538415E-01  1.30370692E+01
  6    6    6      Ga   31  --   1.37519516E+02  3.02103661E+01 -1.57958674E-01  1.29701329E+01
  7    7    7      Ge   32  --   1.54379537E+02  3.52216341E+01  1.06014200E-02  1.39990795E+01
  8    8    8      Ge   32  --   1.53994027E+02  3.17596589E+01  4.71603302E-02  1.40016580E+01
  9    9    9      Ge   32  --   1.54308203E+02  3.08235188E+01  1.40878131E-02  1.39997876E+01
  10   10   10     Ge   32  --   1.54347498E+02  3.36654035E+01  8.15859756E-02  1.40004000E+01
  11   11   11     Ge   32  --   1.56248400E+02  3.25579972E+01  2.12370865E-02  1.40070642E+01
  12   12   12     Ge   32  --   1.36486601E+02  3.15118134E+01 -4.49073374E-01  1.40930124E+01
  13   13   13     Ge   32  --   1.53569563E+02  3.14663347E+01  6.74788772E-03  1.39835580E+01
  14   14   14     Ge   32  --   1.54366581E+02  4.62808169E+01 -1.35986109E-01  1.40000163E+01
  15   15   15     Ge   32  --   1.43147514E+02  3.57174491E+01 -1.26222230E-01  1.40323221E+01
  16   16   16     Ge   32  --   1.53911304E+02  3.14199507E+01 -2.77414011E-04  1.39957873E+01
  17   17   17     Ge   32  --   1.54493494E+02  3.11349444E+01  6.47894631E-03  1.39993567E+01
  18   18   18     Ge   32  --   1.54786081E+02  3.29320949E+01 -1.61982358E-02  1.39942170E+01
  19   19   19     Ge   32  --   1.54440959E+02  3.78814590E+01 -3.86372370E-02  1.39994139E+01
  20   20   20     Ge   32  --   1.54244613E+02  5.16440253E+01 -1.88288424E-01  1.39990111E+01
  21   21   21     Ge   32  --   1.54486527E+02  3.12569281E+01  1.60998348E-02  1.39996931E+01
  22   22   22     Ge   32  --   1.55873283E+02  3.07651409E+01  1.15821524E-02  1.39997912E+01
  23   23   23     Ge   32  --   1.55919500E+02  3.30086771E+01 -2.08391208E-02  1.39999222E+01
  24   24   24     Ge   32  --   1.54086204E+02  3.12421044E+01  2.43764829E-02  1.40016358E+01
  25   25   25     Ge   32  --   1.54328922E+02  3.12661148E+01  3.67896343E-02  1.40000302E+01
  26   26   26     Ge   32  --   1.54288730E+02  3.35126719E+01  1.28304989E-01  1.39996870E+01
  27   27   27     Ge   32  --   1.54374139E+02  3.48753479E+01  1.48553628E-02  1.39990318E+01
  28   28   28     Ge   32  --   1.53989094E+02  3.17571622E+01  5.00191379E-02  1.40016744E+01
  29   29   29     Ge   32  --   1.54303127E+02  3.08164289E+01  1.45525147E-02  1.39998083E+01
  30   30   30     Ge   32  --   1.54352878E+02  3.32649684E+01  8.25881209E-02  1.40003650E+01
  31   31   31     Ge   32  --   1.56250867E+02  3.24320844E+01  2.23114496E-02  1.40070741E+01
  32   32   32     Ge   32  --   1.36481056E+02  3.14217939E+01 -4.49240854E-01  1.40931376E+01
  33   33   33     Ge   32  --   1.53572144E+02  3.14035530E+01  3.88537597E-03  1.39835402E+01
  34   34   34     Ge   32  --   1.54367278E+02  4.48417760E+01 -1.21753850E-01  1.40000470E+01
  35   35   35     Ge   32  --   1.43132253E+02  3.44306869E+01 -1.11756474E-01  1.40324336E+01
  36   36   36     Ge   32  --   1.53916268E+02  3.15338063E+01 -2.28999329E-03  1.39957343E+01
  37   37   37     Ge   32  --   1.54493080E+02  3.11096265E+01  6.77884780E-03  1.39993210E+01
  38   38   38     Ge   32  --   1.54786600E+02  3.29231300E+01 -1.59169349E-02  1.39941367E+01
  39   39   39     Ge   32  --   1.54435778E+02  3.81787316E+01 -4.23601400E-02  1.39994651E+01
  40   40   40     Ge   32  --   1.54241476E+02  5.27799814E+01 -2.00039085E-01  1.39989999E+01
  41   41   41     Ge   32  --   1.54484266E+02  3.13157867E+01  1.62558046E-02  1.39997265E+01
  42   42   42     Ge   32  --   1.55865284E+02  3.07678618E+01  1.11209463E-02  1.39998154E+01
  43   43   43     Ge   32  --   1.55910493E+02  3.28056660E+01 -1.88954814E-02  1.39998958E+01
  44   44   44     Ge   32  --   1.54078575E+02  3.12267890E+01  2.32219489E-02  1.40016561E+01
  45   45   45     Ge   32  --   1.54330320E+02  3.12698435E+01  3.31973301E-02  1.40000296E+01
  46   46   46     Ge   32  --   1.54284900E+02  3.36252650E+01  1.29876576E-01  1.39997002E+01
------------------------------------------------------------------------------------------------
  Sum                            6.86809137E+03  1.51282066E+03  2.09825775E-08  6.15999986E+02
```

critic2 took 63.1 s, reading the grids included, with 16 threads (AMD EPYC).

| Element | Valence | Mean N | Hirshfeld charge (e) | Bader charge (e) |
| --- | --- | --- | --- | --- |
| Mg | 2 | 1.887 | +0.113 | +1.564 |
| Ga | 13 | 13.004 | -0.004 | +0.026 |
| Ge | 14 | 14.005 | -0.005 | -0.081 |

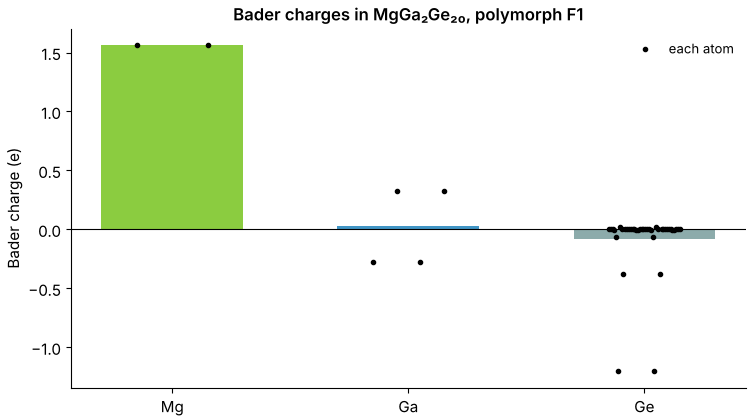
Ordering F1-2 (Cm). The Bader charge of each atom (dots) and each element's mean (bars).

Neighbours are pairs with no third atom in the sphere that they span, and within 1.2 times either atom's nearest distance, with each distance scaled by the two covalent radii. A contact with under a fifth of the density of the densest one between the same elements is left out, as is one whose line dips twice. Along each pair's straight line the density of all electrons was interpolated, and its least value found. That lies close to the bond critical point of an unbent bond. It is low where closed shells touch, and higher where electrons are shared. Its place divides the distance into two radii.

| Pair | Distance (Å) | In the cell | Least density (e/Å³) | First radius (Å) | Second radius (Å) |
| --- | --- | --- | --- | --- | --- |
| Ge14–Ge2 | 2.447 | 2 | 0.517 | 1.22 | 1.22 |
| Ge1–Ge18 | 2.448 | 2 | 0.516 | 1.22 | 1.22 |
| Ge10–Ge4 | 2.450 | 2 | 0.514 | 1.23 | 1.23 |
| Ge11–Ge12 | 2.450 | 2 | 0.514 | 1.23 | 1.23 |
| Ge19–Ge8 | 2.450 | 2 | 0.515 | 1.23 | 1.23 |
| Ge20–Ge3 | 2.450 | 2 | 0.515 | 1.23 | 1.23 |
| Ge13–Ge15 | 2.451 | 2 | 0.514 | 1.23 | 1.23 |
| Ge7–Ge9 | 2.453 | 2 | 0.501 | 1.23 | 1.23 |
| Ge10–Ge7 | 2.458 | 2 | 0.508 | 1.23 | 1.23 |
| Ge14–Ge20 | 2.458 | 2 | 0.508 | 1.23 | 1.23 |
| Ge19–Ge3 | 2.458 | 2 | 0.508 | 1.23 | 1.23 |
| Ge1–Ge13 | 2.459 | 2 | 0.508 | 1.23 | 1.23 |
| Ge4–Ge8 | 2.459 | 2 | 0.507 | 1.23 | 1.23 |
| Ge11–Ge15 | 2.459 | 2 | 0.507 | 1.23 | 1.23 |
| Ge12–Ge5 | 2.460 | 2 | 0.505 | 1.23 | 1.23 |
| Ge16–Ge2 | 2.460 | 2 | 0.507 | 1.23 | 1.23 |
| Ge17–Ge18 | 2.460 | 2 | 0.507 | 1.23 | 1.23 |
| Ge10–Ge7 | 2.462 | 4 | 0.505 | 1.23 | 1.23 |
| Ge14–Ge20 | 2.462 | 2 | 0.505 | 1.23 | 1.23 |
| Ge19–Ge3 | 2.462 | 4 | 0.505 | 1.23 | 1.23 |
| Ge1–Ge13 | 2.463 | 4 | 0.505 | 1.23 | 1.23 |
| Ge4–Ge8 | 2.463 | 4 | 0.504 | 1.23 | 1.23 |
| Ge11–Ge15 | 2.463 | 4 | 0.504 | 1.23 | 1.23 |
| Ge14–Ge20 | 2.463 | 2 | 0.505 | 1.23 | 1.23 |
| Ge16–Ge2 | 2.463 | 2 | 0.504 | 1.23 | 1.23 |
| Ge12–Ge5 | 2.464 | 2 | 0.502 | 1.23 | 1.23 |
| Ge16–Ge2 | 2.464 | 2 | 0.504 | 1.23 | 1.23 |
| Ge17–Ge18 | 2.464 | 2 | 0.504 | 1.23 | 1.23 |
| Ge12–Ge5 | 2.465 | 2 | 0.502 | 1.23 | 1.23 |
| Ge17–Ge18 | 2.465 | 2 | 0.504 | 1.23 | 1.23 |
| Ge16–Ge17 | 2.470 | 1 | 0.500 | 1.24 | 1.24 |
| Ge16–Ge17 | 2.471 | 1 | 0.500 | 1.24 | 1.24 |
| Ga1–Ge9 | 2.439 | 3 | 0.466 | 1.17 | 1.27 |
| Ga2–Ge5 | 2.439 | 2 | 0.481 | 1.17 | 1.27 |
| Ga1–Ge9 | 2.440 | 2 | 0.466 | 1.17 | 1.27 |
| Ga1–Ge9 | 2.441 | 1 | 0.467 | 1.17 | 1.27 |
| Ga2–Ge6 | 2.492 | 1 | 0.417 | 1.17 | 1.32 |
| Ga2–Ge6 | 2.493 | 1 | 0.417 | 1.17 | 1.32 |
| Ga2–Ge6 | 2.494 | 1 | 0.415 | 1.17 | 1.32 |
| Ga2–Ge6 | 2.495 | 1 | 0.414 | 1.17 | 1.32 |
| Ga2–Ge6 | 2.496 | 2 | 0.414 | 1.17 | 1.32 |
| Ga1–Ge6 | 2.800 | 1 | 0.284 | 1.34 | 1.46 |
| Ga1–Ge6 | 2.804 | 1 | 0.282 | 1.35 | 1.46 |
| Mg–Ge6 | 2.673 | 3 | 0.168 | 1.02 | 1.66 |
| Mg–Ge6 | 2.674 | 1 | 0.168 | 1.02 | 1.66 |
| Mg–Ge6 | 2.675 | 2 | 0.168 | 1.02 | 1.66 |
| Mg–Ge9 | 3.199 | 1 | 0.099 | 1.15 | 2.05 |
| Mg–Ge9 | 3.200 | 1 | 0.099 | 1.15 | 2.05 |
| Mg–Ga1 | 2.757 | 1 | 0.134 | 1.08 | 1.68 |
| Mg–Ga1 | 2.758 | 1 | 0.134 | 1.08 | 1.68 |
| Mg–Ga1 | 2.759 | 1 | 0.134 | 1.08 | 1.68 |
| Mg–Ga1 | 2.760 | 2 | 0.134 | 1.08 | 1.68 |
| Mg–Ga1 | 2.762 | 1 | 0.134 | 1.08 | 1.68 |
| Mg–Ga2 | 3.202 | 1 | 0.107 | 1.15 | 2.05 |
| Mg–Ga2 | 3.203 | 1 | 0.107 | 1.15 | 2.05 |
| Mg–Ga2 | 3.216 | 1 | 0.106 | 1.16 | 2.06 |
| Mg–Ga2 | 3.220 | 1 | 0.106 | 1.16 | 2.06 |
| Mg–Ga2 | 3.223 | 2 | 0.105 | 1.16 | 2.06 |

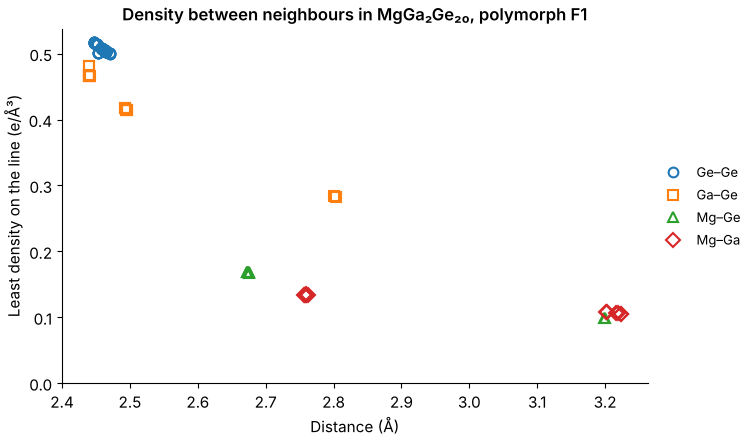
Ordering F1-2 (Cm). The least electron density on the straight line between each pair of neighbours, against their distance.

This is the density in e/Å³ along the densest contact of each pair of elements, against the share of the way from the first atom to the second.

| Share | Ge–Ge, 2.45 Å | Ga–Ge, 2.44 Å | Mg–Ge, 2.67 Å | Mg–Ga, 2.76 Å |
| --- | --- | --- | --- | --- |
| 0.15 | 25.6 | 25.9 | 7.48 | 6.65 |
| 0.20 | 7.49 | 8.2 | 2.21 | 1.88 |
| 0.25 | 2.46 | 2.76 | 0.689 | 0.57 |
| 0.30 | 1.12 | 1.19 | 0.276 | 0.225 |
| 0.35 | 0.727 | 0.703 | 0.178 | 0.144 |
| 0.40 | 0.591 | 0.542 | 0.172 | 0.136 |
| 0.45 | 0.534 | 0.488 | 0.196 | 0.15 |
| 0.50 | 0.517 | 0.483 | 0.236 | 0.176 |
| 0.55 | 0.535 | 0.513 | 0.292 | 0.217 |
| 0.60 | 0.593 | 0.584 | 0.376 | 0.279 |
| 0.65 | 0.729 | 0.73 | 0.507 | 0.397 |
| 0.70 | 1.12 | 1.14 | 0.78 | 0.673 |
| 0.75 | 2.47 | 2.51 | 1.61 | 1.49 |
| 0.80 | 7.49 | 7.61 | 4.84 | 4.54 |
| 0.85 | 25.7 | 25.9 | 18.2 | 16.5 |

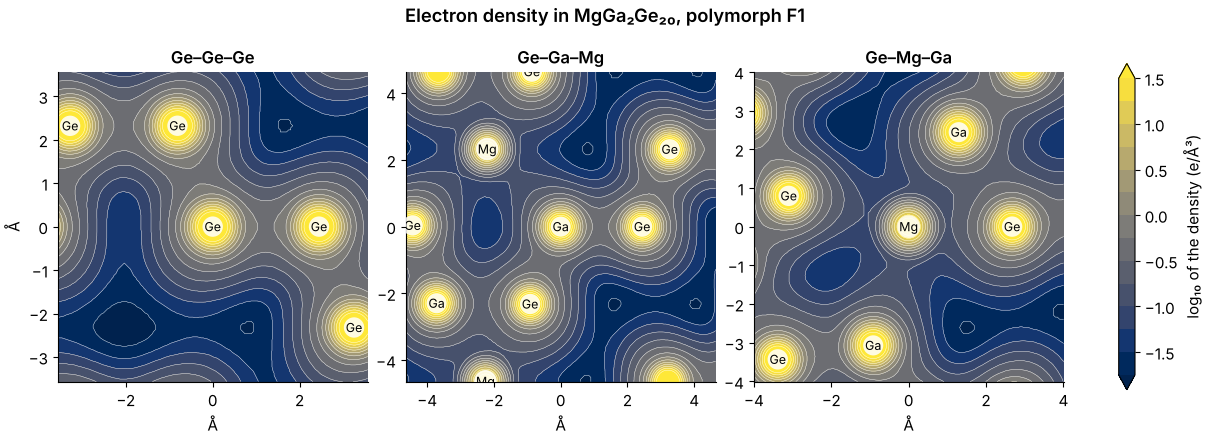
Ordering F1-2 (Cm). The density of all electrons in planes through Ge–Ge–Ge, Ge–Ga–Mg and Ge–Mg–Ga, with contours a quarter of a decade apart. Atoms within 0.35 Å of a plane are labelled.

The electron localisation function, ELF, is near 1 where electrons pair, 0.5 in a uniform gas, and near 0 between closed shells. It was found from the smooth valence orbitals on a grid of 24×42×224 points, so it is only qualitative near a nucleus, and means nothing inside the cores. These are its values along the same lines.

| Share | Ge–Ge | Ga–Ge | Mg–Ge | Mg–Ga |
| --- | --- | --- | --- | --- |
| 0.25 | 0.20 | 0.16 | 0.18 | 0.12 |
| 0.30 | 0.33 | 0.23 | 0.34 | 0.24 |
| 0.35 | 0.43 | 0.27 | 0.50 | 0.36 |
| 0.40 | 0.59 | 0.40 | 0.60 | 0.45 |
| 0.45 | 0.73 | 0.63 | 0.65 | 0.48 |
| 0.50 | 0.80 | 0.76 | 0.67 | 0.48 |
| 0.55 | 0.74 | 0.72 | 0.64 | 0.46 |
| 0.60 | 0.59 | 0.58 | 0.54 | 0.36 |
| 0.65 | 0.45 | 0.45 | 0.42 | 0.24 |
| 0.70 | 0.33 | 0.34 | 0.35 | 0.22 |
| 0.75 | 0.21 | 0.21 | 0.27 | 0.20 |

| Pair | Mean ELF where the density is least |
| --- | --- |
| Ge–Ge | 0.80 |
| Ga–Ge | 0.65 |
| Mg–Ge | 0.49 |
| Mg–Ga | 0.33 |

Only the outer shell of Mg counts in this ELF, which raises it beside that element even where a bond is ionic. A high value there doesn't show covalent bonding.

Its maxima above 0.6 that lie over 0.45 Å from every nucleus mark bonding pairs, lone pairs, or the closed outer shell of an anion or a cation. One this close to a heavy atom can lie inside its core. In a void with almost no density the function is unreliable. This is the highest beside each site.

| Nearest site | ELF | Fractional position | Distance (Å) | Next nearest | Its distance (Å) |
| --- | --- | --- | --- | --- | --- |
| Ge17 | 0.80 | 0.500 0.452 0.826 | 1.23 | Ge16 | 1.25 |
| Ge2 | 0.80 | 0.000 0.095 0.781 | 1.23 | Ge16 | 1.23 |
| Ge1 | 0.80 | 0.750 0.238 0.960 | 1.22 | Ge13 | 1.24 |
| Ge14 | 0.80 | 0.750 0.143 0.692 | 1.23 | Ge20 | 1.24 |
| Ge15 | 0.80 | 0.750 0.095 0.049 | 1.23 | Ge11 | 1.24 |
| Ge11 | 0.80 | 0.750 0.595 0.049 | 1.23 | Ge15 | 1.24 |
| Ge8 | 0.80 | 0.000 0.000 0.509 | 1.23 | Ge4 | 1.24 |
| Ge19 | 0.79 | 0.250 0.452 0.598 | 1.22 | Ge3 | 1.25 |
| Ge18 | 0.79 | 0.000 0.310 0.915 | 1.20 | Ge1 | 1.25 |
| Ge10 | 0.79 | 0.250 0.548 0.424 | 1.24 | Ge7 | 1.24 |
| Ge20 | 0.79 | 0.000 0.405 0.692 | 1.20 | Ge14 | 1.26 |
| Ge5 | 0.79 | 0.750 0.452 0.138 | 1.23 | Ge12 | 1.25 |
| Ge7 | 0.79 | 0.000 0.310 0.420 | 1.20 | Ge10 | 1.26 |
| Ge3 | 0.79 | 0.500 0.190 0.598 | 1.20 | Ge19 | 1.26 |
| Ge13 | 0.79 | 0.500 0.167 0.004 | 1.18 | Ge15 | 1.27 |
| Ge4 | 0.78 | 0.500 0.524 0.518 | 1.23 | Ge8 | 1.29 |
| Ge9 | 0.77 | 0.500 0.952 0.375 | 1.20 | Ge7 | 1.26 |
| Ge6 | 0.69 | 0.250 0.833 0.237 | 1.19 | Ga2 | 1.33 |
| Mg | 0.67 | 0.500 0.429 0.263 | 1.31 | Ge6 | 1.37 |

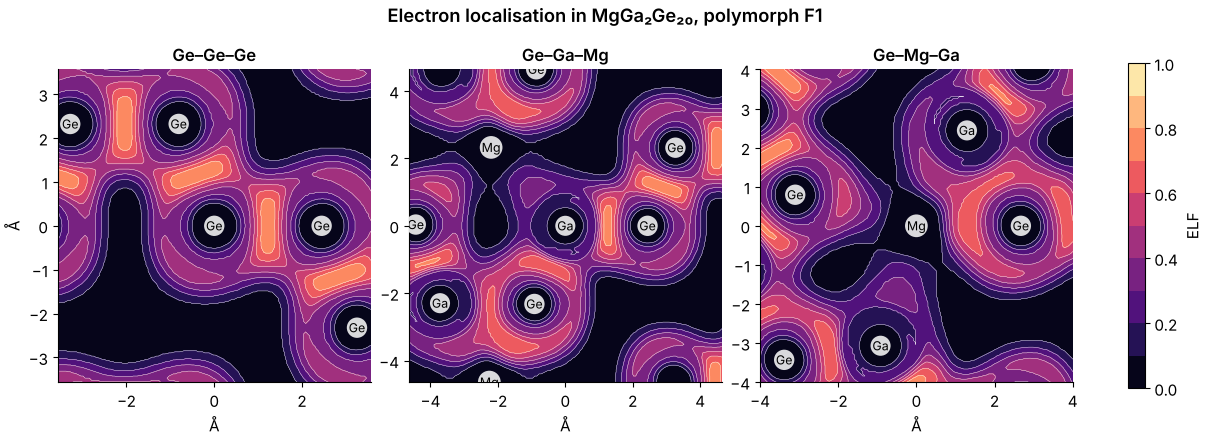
Ordering F1-2 (Cm). The electron localisation function of the valence electrons in planes through Ge–Ge–Ge, Ge–Ga–Mg and Ge–Mg–Ga. Atoms within 0.35 Å of a plane are labelled, and values inside their cores mean nothing. Any specks or ragged edges where the density is low are numerical noise.

VASP averages an electron's electrostatic energy in the smooth density over a small sphere round each nucleus. Between atoms of one element, a lower energy tends to bind the core electrons more tightly. It isn't a core level, which also feels exchange and correlation, and the true shape of the atom's own shells inside its sphere. So calculated core levels can split by more or less. These are VASP's values in eV, with the atoms in order of atomic number.

```
 average (electrostatic) potential at core
       1 -42.9530       2 -42.9521       3-118.4558       4-118.3190       5-118.4542
       6-118.3191       7 -36.4741       8 -36.5391       9 -36.6274      10 -36.6782
      11 -36.3190      12 -36.2030      13 -36.7472      14 -36.6682      15 -36.5002
      16 -36.6996      17 -36.4183      18 -36.3961      19 -36.4607      20 -36.5850
      21 -36.4286      22 -36.5254      23 -36.4937      24 -36.4878      25 -36.6359
      26 -36.5923      27 -36.4723      28 -36.5395      29 -36.6270      30 -36.6784
      31 -36.3203      32 -36.2031      33 -36.7471      34 -36.6682      35 -36.5007
      36 -36.7000      37 -36.4168      38 -36.3940      39 -36.4606      40 -36.5850
      41 -36.4292      42 -36.5256      43 -36.4927      44 -36.4861      45 -36.6360
      46 -36.5923
```

| Site | Energy at the core (eV) | Below the element's mean (eV) | Madelung potential of the Bader charges (V) |
| --- | --- | --- | --- |
| Mg | -42.953 | 0.00 | -8.32 |
| Ga1 | -118.455 | +0.07 | +5.76 |
| Ga2 | -118.319 | -0.07 | -2.07 |
| Ge1 | -36.473 | -0.05 | -0.72 |
| Ge2 | -36.539 | +0.02 | – |
| Ge3 | -36.627 | +0.10 | – |
| Ge4 | -36.678 | +0.15 | -0.58 |
| Ge5 | -36.320 | -0.20 | +0.39 |
| Ge6 | -36.203 | -0.32 | +14.32 |
| Ge7 | -36.747 | +0.22 | -1.01 |
| Ge8 | -36.668 | +0.14 | – |
| Ge9 | -36.500 | -0.02 | +4.70 |
| Ge10 | -36.700 | +0.18 | -0.60 |
| Ge11 | -36.418 | -0.11 | – |
| Ge12 | -36.395 | -0.13 | -0.64 |
| Ge13 | -36.461 | -0.06 | – |
| Ge14 | -36.585 | +0.06 | -0.69 |
| Ge15 | -36.429 | -0.09 | – |
| Ge16 | -36.525 | 0.00 | -0.76 |
| Ge17 | -36.493 | -0.03 | -0.76 |
| Ge18 | -36.487 | -0.04 | – |
| Ge19 | -36.636 | +0.11 | – |
| Ge20 | -36.592 | +0.07 | – |

The Madelung potentials are Ewald sums over point charges at the other nuclei. A higher one binds electrons more tightly, but it leaves out the atom's own charge and the shapes of its neighbours, so it need not follow small shifts. Their energy, E = ½ Σ qV, is -0.75 eV per atom with the Bader charges.

### Means over the orderings

The weights are scaled to add to one: 0.980 and 0.020. The spread is the weighted standard deviation.

| Element | Bader charge (e) | Spread between orderings (e) | Volume (Å³) |
| --- | --- | --- | --- |
| Mg | +1.566 | 0.000 | 6.37 |
| Ga | +0.293 | 0.038 | 19.09 |
| Ge | -0.108 | 0.004 | 23.67 |

| Pair | Distance (Å) | Least density (e/Å³) | Orderings that have it |
| --- | --- | --- | --- |
| Ge–Ge | 2.482 | 0.492 | F1-1 (R3m) and F1-2 (Cm) |
| Ga–Ge | 2.484 | 0.430 | F1-1 (R3m) and F1-2 (Cm) |
| Mg–Ge | 2.724 | 0.154 | F1-1 (R3m) and F1-2 (Cm) |
| Mg–Ga | 3.240 | 0.101 | F1-1 (R3m) and F1-2 (Cm) |

## Compression and biaxial strain of MgGa2Ge20, polymorph F1

The elastic constants hold for small strains. These calculations go further, to see how the crystal stiffens under pressure, which of its bonds give way, and what it would cost to hold it to a substrate.

The values are for this polymorph's structure F1-1.

### The set-up

The settings and the unstrained structure are those of the elastic constants: VASP with plane waves up to 600 eV and r²SCAN+rVV10, in a cell of 23 atoms with a 12×12×1 k-mesh. In this calculation the cell at rest has no gap, so every cell's levels are filled by linear tetrahedra, whether or not its distortion opens one. There is no spin polarisation or spin–orbit coupling. Normal stresses first have the finite basis's offset taken off, which the strained cells put at 0.247 GPa, with tension positive, times the unstrained volume over the cell's own. The unstrained cell keeps a stress of 0.015 0.015 0.021 0.000 0.000 0.000 GPa, with tension positive and in the order xx, yy, zz, yz, xz, xy. All pressures, stresses and energies here are counted from the unstrained cell's. A relaxation starts from a guess in the open learned potential PET-OMat, as far as that stays near the start, and DFT takes it to forces under 10 meV/Å, or 20 after eight points. One that doesn't get there may end by repeating its best geometry. For each point the listings have VASP's last cycle, its energy in eV and its stress, and then the largest force. The stress is in kbar, in the order xx, yy, zz, xy, yz, zx, and is positive in compression, so a tenth of the mean of the first three is a pressure in GPa. The unstrained cell's last point was:

```
DAV:  14    -0.295245470457E+03   -0.14479E-08   -0.28261E-08  8055   0.660E-03
   1 F= -.29524547E+03 E0= -.29524547E+03  d E =0.000000E+00
  in kB      -2.62052    -2.62052    -2.67888    -0.00000    -0.00000     0.00000
```

### Under pressure

At each pressure the cell and the atoms relax to the least enthalpy, E + PV. The cell keeps its atoms and whatever symmetry it has, so a transition that needs a larger or less symmetric one would not show. Space groups are those found within 0.01 Å.

At a target of 0.75 GPa the points were:

```
point 1
DAV:  50    -0.295234399372E+03   -0.43941E-05   -0.21448E-05 16455   0.844E-02
   1 F= -.29523440E+03 E0= -.29523440E+03  d E =0.000000E+00
  in kB      -5.24163    -5.24163    -4.77766     0.00000    -0.00000    -0.00000
  largest force 12.7 meV/Å
point 2
DAV:  15    -0.295179311899E+03   -0.14104E-06   -0.17684E-06 10470   0.649E-02
   1 F= -.29517931E+03 E0= -.29517931E+03  d E =0.000000E+00
  in kB      18.69022    18.69022    18.61633     0.00000     0.00000    -0.00000
  largest force 9.7 meV/Å
point 3
DAV:  11    -0.295223029143E+03   -0.24926E-06   -0.22287E-07 10935   0.209E-02
   1 F= -.29522303E+03 E0= -.29522303E+03  d E =0.000000E+00
  in kB      20.77620    20.77620    20.92802    -0.00000    -0.00000    -0.00000
  largest force 8.2 meV/Å
point 4
DAV:  14    -0.295231466515E+03    0.66659E-06   -0.21385E-06 11775   0.203E-02
   1 F= -.29523147E+03 E0= -.29523147E+03  d E =0.000000E+00
  in kB       5.48819     5.48819     5.77574     0.00000    -0.00000     0.00000
  largest force 8.4 meV/Å
point 5
DAV:   7    -0.295231689450E+03    0.48617E-06   -0.45850E-06 14460   0.234E-02
   1 F= -.29523169E+03 E0= -.29523169E+03  d E =0.000000E+00
  in kB       5.61098     5.61098     5.47253     0.00000     0.00000     0.00000
  largest force 1.9 meV/Å
point 6
DAV:   7    -0.295231951127E+03   -0.18909E-06   -0.21736E-06 10725   0.192E-02
   1 F= -.29523195E+03 E0= -.29523195E+03  d E =0.000000E+00
  in kB       5.62014     5.62014     5.47777     0.00000     0.00000    -0.00000
  largest force 2.4 meV/Å
point 7
DAV:  11    -0.295236485461E+03   -0.96372E-06   -0.35202E-06 14235   0.344E-02
   1 F= -.29523649E+03 E0= -.29523649E+03  d E =0.000000E+00
  in kB       5.44717     5.44717     4.95372     0.00000     0.00000    -0.00000
  largest force 18.2 meV/Å
point 8
DAV:  11    -0.295240526018E+03   -0.54526E-06   -0.17931E-06 10380   0.172E-02
   1 F= -.29524053E+03 E0= -.29524053E+03  d E =0.000000E+00
  in kB       4.27440     4.27440     4.01196    -0.00000     0.00000     0.00000
  largest force 15.3 meV/Å
point 9
DAV:   7    -0.295238315484E+03    0.27365E-07   -0.43599E-06 16140   0.634E-02
   1 F= -.29523832E+03 E0= -.29523832E+03  d E =0.000000E+00
  in kB       9.84988     9.84988     9.77542     0.00000     0.00000    -0.00000
  largest force 6.2 meV/Å
point 10
DAV:  10    -0.295240509389E+03    0.58980E-06   -0.50793E-06 14805   0.388E-02
   1 F= -.29524051E+03 E0= -.29524051E+03  d E =0.000000E+00
  in kB       4.00325     4.00325     4.32246    -0.00000    -0.00000     0.00000
  largest force 11.5 meV/Å
point 11
DAV:   8    -0.295240230218E+03   -0.99777E-06   -0.70076E-06 16560   0.218E-02
   1 F= -.29524023E+03 E0= -.29524023E+03  d E =0.000000E+00
  in kB       3.95662     3.95662     3.99310     0.00000    -0.00000     0.00000
  largest force 21.0 meV/Å
point 12
DAV:   8    -0.295239989086E+03   -0.35010E-06   -0.14279E-06  9345   0.154E-02
   1 F= -.29523999E+03 E0= -.29523999E+03  d E =0.000000E+00
  in kB       2.76422     2.76422     2.50975    -0.00000     0.00000     0.00000
  largest force 5.5 meV/Å
point 13
DAV:  10    -0.295238071331E+03    0.37024E-06   -0.36228E-06 12165   0.167E-02
   1 F= -.29523807E+03 E0= -.29523807E+03  d E =0.000000E+00
  in kB       7.76433     7.76433     5.89643     0.00000     0.00000    -0.00000
  largest force 31.8 meV/Å
point 14
DAV:  13    -0.295239264578E+03   -0.68609E-06   -0.65703E-06 14190   0.223E-02
   1 F= -.29523926E+03 E0= -.29523926E+03  d E =0.000000E+00
  in kB       4.09351     4.09351     3.82727    -0.00000     0.00000     0.00000
  largest force 11.9 meV/Å
point 15
DAV:   8    -0.295238918045E+03   -0.17698E-06   -0.14996E-06  9630   0.134E-02
   1 F= -.29523892E+03 E0= -.29523892E+03  d E =0.000000E+00
  in kB       3.80116     3.80116     3.48073    -0.00000     0.00000    -0.00000
  largest force 15.3 meV/Å
point 16
DAV:   9    -0.295236921594E+03   -0.10255E-06   -0.49638E-07  9675   0.141E-02
   1 F= -.29523692E+03 E0= -.29523692E+03  d E =0.000000E+00
  in kB       2.82788     2.82788     2.03846    -0.00000     0.00000     0.00000
  largest force 19.1 meV/Å
point 17
DAV:  86    -0.295236942523E+03    0.31100E-06   -0.10703E-05 20265   0.370E-02
   1 F= -.29523694E+03 E0= -.29523694E+03  d E =0.000000E+00
  in kB       1.49150     1.49150     0.73304     0.00000    -0.00000     0.00000
  largest force 19.9 meV/Å
point 18
DAV:  12    -0.295223818882E+03    0.68093E-06   -0.16396E-06  9900   0.128E-02
   1 F= -.29522382E+03 E0= -.29522382E+03  d E =0.000000E+00
  in kB       3.12511     3.12511     3.17804     0.00000     0.00000    -0.00000
  largest force 10.7 meV/Å
point 19
DAV:  12    -0.295204493054E+03   -0.13063E-06   -0.96591E-07  9705   0.102E-02
   1 F= -.29520449E+03 E0= -.29520449E+03  d E =0.000000E+00
  in kB       7.58228     7.58228     7.90344     0.00000     0.00000     0.00000
  largest force 21.4 meV/Å
point 20
DAV:  11    -0.295218341502E+03   -0.40737E-06   -0.49987E-06 14325   0.159E-02
   1 F= -.29521834E+03 E0= -.29521834E+03  d E =0.000000E+00
  in kB      12.79514    12.79514    12.88982     0.00000     0.00000    -0.00000
  largest force 4.2 meV/Å
point 21
DAV:  10    -0.295223064793E+03    0.80916E-06   -0.80607E-06 15825   0.655E-02
   1 F= -.29522306E+03 E0= -.29522306E+03  d E =0.000000E+00
  in kB       8.64224     8.64224     8.67235    -0.00000     0.00000     0.00000
  largest force 5.0 meV/Å
point 22
DAV:   7    -0.295223679032E+03    0.36776E-06   -0.89446E-06 20295   0.396E-02
   1 F= -.29522368E+03 E0= -.29522368E+03  d E =0.000000E+00
  in kB       7.21535     7.21535     7.22244     0.00000     0.00000    -0.00000
  largest force 7.8 meV/Å
point 23
DAV:   7    -0.295224554859E+03    0.70955E-06   -0.42969E-06 12795   0.113E-01
   1 F= -.29522455E+03 E0= -.29522455E+03  d E =0.000000E+00
  in kB       7.56890     7.56890     7.52005    -0.00000    -0.00000     0.00000
  largest force 6.4 meV/Å
point 24
DAV:  10    -0.295231175769E+03   -0.19763E-06   -0.25673E-06 11160   0.164E-02
   1 F= -.29523118E+03 E0= -.29523118E+03  d E =0.000000E+00
  in kB       7.50621     7.50621     6.84490     0.00000    -0.00000     0.00000
  largest force 57.4 meV/Å
point 25
DAV:  20    -0.295239758302E+03   -0.63765E-06   -0.31641E-06 12405   0.131E-02
   1 F= -.29523976E+03 E0= -.29523976E+03  d E =0.000000E+00
  in kB       6.64402     6.64402     6.53438     0.00000    -0.00000     0.00000
  largest force 56.6 meV/Å
point 26
DAV:  25    -0.295244028538E+03   -0.33397E-07   -0.42742E-06 14700   0.269E-02
   1 F= -.29524403E+03 E0= -.29524403E+03  d E =0.000000E+00
  in kB      -2.64631    -2.64631    -3.64754     0.00000    -0.00000     0.00000
  largest force 35.3 meV/Å
point 27
DAV:  16    -0.295241622489E+03   -0.26824E-06   -0.15195E-06  9660   0.105E-02
   1 F= -.29524162E+03 E0= -.29524162E+03  d E =0.000000E+00
  in kB      -7.20617    -7.20617    -8.23534    -0.00000    -0.00000     0.00000
  largest force 18.6 meV/Å
point 28
DAV:  11    -0.295240210635E+03    0.11075E-06   -0.14858E-06  9915   0.203E-02
   1 F= -.29524021E+03 E0= -.29524021E+03  d E =0.000000E+00
  in kB       2.06916     2.06916     2.12805     0.00000     0.00000     0.00000
  largest force 26.5 meV/Å
point 29
DAV:  12    -0.295240170140E+03   -0.18373E-06   -0.39688E-07  9090   0.943E-03
   1 F= -.29524017E+03 E0= -.29524017E+03  d E =0.000000E+00
  in kB       2.14718     2.14718     1.87266     0.00000    -0.00000     0.00000
  largest force 20.1 meV/Å
point 30
DAV:  11    -0.295239752573E+03    0.32413E-06   -0.71502E-07  9315   0.398E-02
   1 F= -.29523975E+03 E0= -.29523975E+03  d E =0.000000E+00
  in kB       2.35523     2.35523     2.24900    -0.00000    -0.00000     0.00000
  largest force 31.2 meV/Å
point 31
DAV:   7    -0.295239512347E+03   -0.29623E-06   -0.57301E-06 17760   0.391E-02
   1 F= -.29523951E+03 E0= -.29523951E+03  d E =0.000000E+00
  in kB       3.02926     3.02926     3.08924     0.00000     0.00000     0.00000
  largest force 25.0 meV/Å
```

The last point's cell, positions and forces are:

```
  volume of cell :      506.49
      direct lattice vectors                 reciprocal lattice vectors
    -2.009825745 -3.481120305  0.000000002    -0.248777786 -0.143631922  0.018418205
     2.009825745 -3.481120305  0.000000002     0.248777786 -0.143631922 -0.009209102
     2.009825745  1.160373452 36.196072515     0.000000000  0.000000000  0.027627307

 POSITION                                       TOTAL-FORCE (eV/Angst)
 -----------------------------------------------------------------------------------
     -0.00000     -2.32075     26.03311        -0.000000      0.000000      0.004402
      2.00983     -1.16037     23.79072         0.000000     -0.000000     -0.025008
      2.00983     -1.16037     28.27877        -0.000000      0.000000      0.001678
      0.00000     -2.32075      1.82973        -0.000000     -0.000000     -0.010953
      0.00000     -2.32075      8.35044         0.000000      0.000000      0.003951
      0.00000     -4.64149     14.04023         0.000000      0.000000      0.014530
      0.00000     -2.32075     18.09706         0.000000      0.000000      0.009071
      2.00983     -3.48112     24.63083         0.000000      0.000000      0.020792
      2.00983     -1.16037     30.71565         0.000000      0.000000      0.002965
      2.00983     -3.48112     27.43394        -0.000000     -0.000000     -0.002634
      2.00983     -1.16037     21.35318        -0.000000     -0.000000     -0.000108
      2.00983     -3.48112     17.29256         0.000000     -0.000000     -0.001411
      0.00000     -2.32075     20.54494        -0.000000     -0.000000     -0.007727
      0.00000     -2.32075     33.97103        -0.000000     -0.000000     -0.002482
      0.00000     -2.32075     31.52386        -0.000000      0.000000      0.002369
      0.00000     -4.64149      1.02635        -0.000000     -0.000000     -0.006668
      0.00000     -2.32075     10.79230        -0.000000      0.000000      0.004564
      2.00983     -3.48112     34.77624         0.000000     -0.000000     -0.004818
      2.00983     -3.48112      7.54238        -0.000000      0.000000      0.010696
      2.00983     -3.48112      5.07887        -0.000000     -0.000000     -0.008780
      0.00000     -2.32075      4.27067         0.000000      0.000000      0.005818
      2.00983     -3.48112     14.84582        -0.000000     -0.000000     -0.002331
      0.00000     -4.64149     11.59621         0.000000     -0.000000     -0.007915
 -----------------------------------------------------------------------------------
    total drift:                                0.000099      0.000332      0.007674
```

At a target of 3.00 GPa the points were:

```
point 1
DAV:   5    -0.295070643682E+03    0.73313E-07   -0.13987E-06 11550   0.597E-02
   1 F= -.29507064E+03 E0= -.29507064E+03  d E =0.000000E+00
  in kB      27.21159    27.21159    28.17439    -0.00000    -0.00000     0.00000
  largest force 18.8 meV/Å
point 2
DAV:   5    -0.295070642093E+03    0.13013E-05   -0.90218E-06 11595   0.207E-01
   1 F= -.29507064E+03 E0= -.29507064E+03  d E =0.000000E+00
  in kB      28.08143    28.08143    29.04330    -0.00000    -0.00000     0.00000
  largest force 18.4 meV/Å
point 3
DAV:  11    -0.295084052424E+03   -0.86850E-06   -0.37868E-06 13890   0.154E-02
   1 F= -.29508405E+03 E0= -.29508405E+03  d E =0.000000E+00
  in kB      28.74172    28.74172    28.95048    -0.00000    -0.00000    -0.00000
  largest force 3.8 meV/Å
point 4
DAV:  31    -0.295084546311E+03   -0.52220E-06   -0.66359E-06 17445   0.177E-02
   1 F= -.29508455E+03 E0= -.29508455E+03  d E =0.000000E+00
  in kB      23.14966    23.14966    22.78776    -0.00000     0.00000    -0.00000
  largest force 18.6 meV/Å
point 5
DAV:  20    -0.295031740980E+03    0.21324E-06   -0.29276E-07  9630   0.511E-03
   1 F= -.29503174E+03 E0= -.29503174E+03  d E =0.000000E+00
  in kB      31.16153    31.16153    31.48605    -0.00000    -0.00000     0.00000
  largest force 19.8 meV/Å
point 6
DAV:  10    -0.295058222196E+03   -0.18954E-06   -0.80989E-06 19200   0.263E-02
   1 F= -.29505822E+03 E0= -.29505822E+03  d E =0.000000E+00
  in kB      28.29217    28.29217    28.10601    -0.00000     0.00000    -0.00000
  largest force 5.8 meV/Å
point 7
DAV:  10    -0.295066426747E+03    0.66793E-06   -0.11313E-06  9525   0.174E-02
   1 F= -.29506643E+03 E0= -.29506643E+03  d E =0.000000E+00
  in kB      27.37010    27.37010    27.75489     0.00000    -0.00000     0.00000
  largest force 4.7 meV/Å
point 8
DAV:   9    -0.295073386052E+03   -0.58093E-06   -0.47565E-06 14910   0.309E-02
   1 F= -.29507339E+03 E0= -.29507339E+03  d E =0.000000E+00
  in kB      28.20081    28.20081    27.83704    -0.00000     0.00000     0.00000
  largest force 8.7 meV/Å
point 9
DAV:   9    -0.295083925651E+03    0.22184E-07   -0.55529E-06 15630   0.835E-02
   1 F= -.29508393E+03 E0= -.29508393E+03  d E =0.000000E+00
  in kB      26.79698    26.79698    25.54569    -0.00000     0.00000     0.00000
  largest force 10.2 meV/Å
point 10
DAV:   8    -0.295077881118E+03   -0.61148E-06   -0.13349E-06  9540   0.253E-02
   1 F= -.29507788E+03 E0= -.29507788E+03  d E =0.000000E+00
  in kB      27.26553    27.26553    27.10704    -0.00000     0.00000     0.00000
  largest force 3.9 meV/Å
```

The last point's cell, positions and forces are:

```
  volume of cell :      491.30
      direct lattice vectors                 reciprocal lattice vectors
    -1.989877929 -3.446569674 -0.000000003    -0.251271695 -0.145071781  0.018612606
     1.989877929 -3.446569674 -0.000000003     0.251271695 -0.145071781 -0.009306303
     1.989877929  1.148856525 35.818018566    -0.000000000 -0.000000000  0.027918909

 POSITION                                       TOTAL-FORCE (eV/Angst)
 -----------------------------------------------------------------------------------
      0.00000     -2.29771     25.76159         0.000000      0.000000     -0.000146
      1.98988     -1.14886     23.54382         0.000000      0.000000     -0.001162
      1.98988     -1.14886     27.97924        -0.000000     -0.000000      0.001250
     -0.00000     -2.29771      1.80391         0.000000     -0.000000      0.001723
     -0.00000     -2.29771      8.26480        -0.000000      0.000000     -0.000421
     -0.00000     -4.59543     13.90100        -0.000000      0.000000     -0.000726
      0.00000     -2.29771     17.91377         0.000000      0.000000     -0.002984
      1.98988     -3.44657     24.37596        -0.000000      0.000000     -0.001564
      1.98988     -1.14886     30.38953         0.000000     -0.000000      0.001616
      1.98988     -3.44657     27.14741        -0.000000     -0.000000      0.001506
      1.98988     -1.14886     21.13357         0.000000     -0.000000      0.000735
      1.98988     -3.44657     17.11871         0.000000      0.000000     -0.003866
      0.00000     -2.29771     20.33569         0.000000     -0.000000      0.000653
      0.00000     -2.29771     33.60974        -0.000000     -0.000000      0.001187
     -0.00000     -2.29771     31.18744        -0.000000     -0.000000      0.001227
     -0.00000     -4.59543      1.00918         0.000000     -0.000000      0.000906
      0.00000     -2.29771     10.68381         0.000000     -0.000000      0.000631
      1.98988     -3.44657     34.40513         0.000000     -0.000000      0.003281
      1.98988     -3.44657      7.46446         0.000000      0.000000     -0.000787
      1.98988     -3.44657      5.02354         0.000000      0.000000     -0.001305
      0.00000     -2.29771      4.22284        -0.000000     -0.000000      0.000763
      1.98988     -3.44657     14.69661         0.000000      0.000000     -0.000990
     -0.00000     -4.59543     11.47924         0.000000      0.000000     -0.001527
 -----------------------------------------------------------------------------------
    total drift:                               -0.000970      0.000612      0.000386
```

At a target of 5.00 GPa the points were:

```
point 1
DAV:  54    -0.294790095468E+03    0.87792E-06   -0.70950E-06 15970   0.884E-02
   1 F= -.29479010E+03 E0= -.29479010E+03  d E =0.000000E+00
  in kB      48.51637    48.51637    49.78421     0.00000    -0.00000    -0.00000
  largest force 24.9 meV/Å
point 2
DAV:  13    -0.294821579504E+03   -0.63860E-06   -0.76532E-06 16750   0.226E-02
   1 F= -.29482158E+03 E0= -.29482158E+03  d E =0.000000E+00
  in kB      53.44186    53.44186    54.52201     0.00000    -0.00000    -0.00000
  largest force 11.9 meV/Å
point 3
DAV:  25    -0.295069206126E+03    0.46781E-06   -0.27436E-06 12180   0.236E-02
   1 F= -.29506921E+03 E0= -.29506921E+03  d E =0.000000E+00
  in kB      32.87430    32.87430    20.84815    -0.00000     0.00000    -0.00000
  largest force 210.5 meV/Å
point 4
DAV:  14    -0.294896880943E+03   -0.28638E-06   -0.57581E-06 16680   0.460E-02
   1 F= -.29489688E+03 E0= -.29489688E+03  d E =0.000000E+00
  in kB      41.98356    41.98356    39.77329     0.00000     0.00000    -0.00000
  largest force 54.2 meV/Å
point 5
DAV:   9    -0.294861016508E+03   -0.61365E-07   -0.86782E-06 19875   0.865E-02
   1 F= -.29486102E+03 E0= -.29486102E+03  d E =0.000000E+00
  in kB      50.20198    50.20198    49.95218     0.00000     0.00000    -0.00000
  largest force 26.7 meV/Å
point 6
DAV:  10    -0.294871057005E+03   -0.36111E-06   -0.62832E-06 16800   0.417E-02
   1 F= -.29487106E+03 E0= -.29487106E+03  d E =0.000000E+00
  in kB      44.69485    44.69485    43.25331     0.00000     0.00000    -0.00000
  largest force 17.3 meV/Å
point 7
DAV:   7    -0.294866656043E+03   -0.27805E-06   -0.25028E-06 10875   0.139E-02
   1 F= -.29486666E+03 E0= -.29486666E+03  d E =0.000000E+00
  in kB      44.59784    44.59784    43.82631     0.00000     0.00000     0.00000
  largest force 8.3 meV/Å
point 8
DAV:  12    -0.294825262276E+03   -0.37857E-06   -0.39261E-06 13110   0.169E-02
   1 F= -.29482526E+03 E0= -.29482526E+03  d E =0.000000E+00
  in kB      46.43551    46.43551    46.76036     0.00000    -0.00000     0.00000
  largest force 43.3 meV/Å
point 9
DAV:   9    -0.294826911365E+03   -0.45155E-06   -0.88403E-06 18870   0.245E-02
   1 F= -.29482691E+03 E0= -.29482691E+03  d E =0.000000E+00
  in kB      43.63112    43.63112    44.17718     0.00000    -0.00000    -0.00000
  largest force 18.3 meV/Å
point 10
DAV:  33    -0.294787913394E+03   -0.85493E-08   -0.66212E-07  8460   0.761E-03
   1 F= -.29478791E+03 E0= -.29478791E+03  d E =0.000000E+00
  in kB      48.33505    48.33505    49.65273     0.00000    -0.00000     0.00000
  largest force 42.2 meV/Å
point 11
DAV:  12    -0.294809368269E+03    0.34806E-06   -0.74892E-07  8465   0.197E-02
   1 F= -.29480937E+03 E0= -.29480937E+03  d E =0.000000E+00
  in kB      46.95444    46.95444    47.27211     0.00000    -0.00000     0.00000
  largest force 8.8 meV/Å
```

The last point's cell, positions and forces are:

```
  volume of cell :      480.42
      direct lattice vectors                 reciprocal lattice vectors
    -1.975759889 -3.422116511 -0.000000002    -0.253067188 -0.146108409  0.018765044
     1.975759889 -3.422116511 -0.000000002     0.253067188 -0.146108409 -0.009382522
     1.975759889  1.140705487 35.527050972     0.000000000 -0.000000000  0.028147566

 POSITION                                       TOTAL-FORCE (eV/Angst)
 -----------------------------------------------------------------------------------
      0.00000     -2.28141     25.55150         0.000000      0.000000     -0.001266
      1.97576     -1.14071     23.35322        -0.000000     -0.000000      0.000710
      1.97576     -1.14071     27.74949         0.000000     -0.000000      0.000505
     -0.00000     -2.28141      1.78903         0.000000     -0.000000      0.005197
     -0.00000     -2.28141      8.19824        -0.000000      0.000000     -0.001514
      0.00000     -4.56282     13.78935        -0.000000      0.000000     -0.002380
     -0.00000     -2.28141     17.76771         0.000000      0.000000     -0.000668
      1.97576     -3.42212     24.17494         0.000000     -0.000000      0.004601
      1.97576     -1.14071     30.14145        -0.000000      0.000000     -0.003684
      1.97576     -3.42212     26.92755         0.000000      0.000000     -0.002651
      1.97576     -1.14071     20.96162         0.000000     -0.000000      0.005528
      1.97576     -3.42212     16.98064        -0.000000      0.000000     -0.003065
      0.00000     -2.28141     20.17181         0.000000     -0.000000      0.001552
     -0.00000     -2.28141     33.33670        -0.000000      0.000000     -0.003002
      0.00000     -2.28141     30.93169        -0.000000     -0.000000      0.004087
     -0.00000     -4.56282      1.00184         0.000000      0.000000     -0.002677
     -0.00000     -2.28141     10.59909         0.000000      0.000000     -0.000201
      1.97576     -3.42212     34.12441        -0.000000     -0.000000      0.004057
      1.97576     -3.42212      7.40554         0.000000      0.000000     -0.002179
      1.97576     -3.42212      4.98334        -0.000000      0.000000     -0.000162
     -0.00000     -2.28141      4.19068         0.000000      0.000000     -0.008793
      1.97576     -3.42212     14.57664         0.000000     -0.000000      0.004472
      0.00000     -4.56282     11.38581         0.000000     -0.000000      0.001533
 -----------------------------------------------------------------------------------
    total drift:                               -0.000170     -0.000083     -0.007198
```

Together, the points are:

| pressure (GPa) | volume (Å³/atom) | energy (meV/atom) | a, b, c (Å) | space group | Ga–Ge (Å) | Ge–Ge (Å) | Ge–Mg (Å) |
| --- | --- | --- | --- | --- | --- | --- | --- |
| 0.000 | 22.188 | 0.00 | 4.0297, 4.0297, 108.8644 | R3m | 2.4682 | 2.4703 | 2.7166 |
| 0.571 | 22.021 | 0.26 | 4.0197, 4.0197, 108.5882 | R3m | 2.4610 | 2.4643 | 2.7111 |
| 2.995 | 21.361 | 7.29 | 3.9798, 3.9798, 107.4541 | R3m | 2.4353 | 2.4396 | 2.6832 |
| 4.985 | 20.888 | 18.96 | 3.9515, 3.9515, 106.5812 | R3m | 2.4166 | 2.4216 | 2.6644 |

By 4.99 GPa the crystal's lengths have changed by -1.99% on average, and its mean bond lengths by -2.09% for Ga–Ge, -1.97% for Ge–Ge and -1.92% for Ge–Mg. The columns of bonds follow the same pairs of atoms at every pressure, those that at rest are within 1.2 times an atom's nearest distance and under 1 Å longer than the sum of the covalent radii.

The Birch–Murnaghan equation of third order is P = (3K/2)(x⁷ − x⁵)[1 + (3/4)(K′ − 4)(x² − 1)], with x = (V₀/V)^(1/3). With V₀ held at 22.188 Å³/atom, a fit to 4 points gives K = 73.2 ± 0.7 GPa and K′ = 3.98 ± 0.33, where the error bars are the standard errors of the fit. It returns the pressures 0.000 0.561 2.999 4.984 GPa, and misses none by more than 0.010. A single crystal under pressure has the same stress everywhere, so K should equal Reuss's bound from the elastic tensor, which is 71.3 GPa.

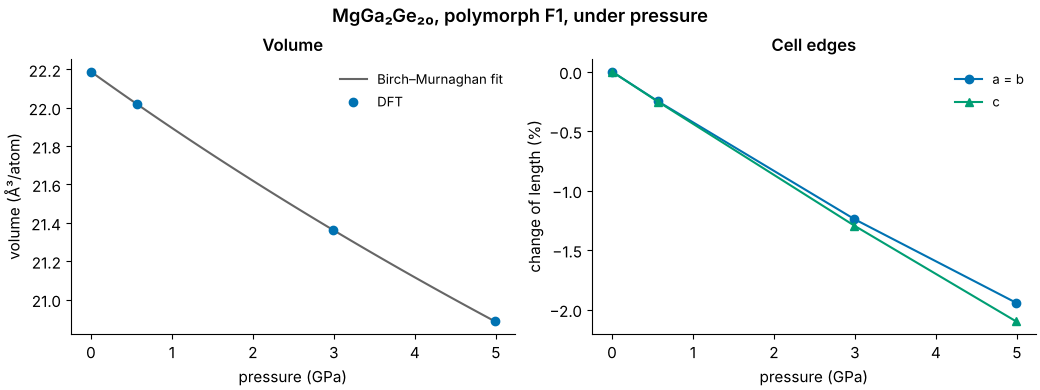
The volume of polymorph F1 against pressure (left), and the change in its cell's edges (right). That is the conventional R3m cell of these runs, whose a, b and c at rest are 4.03, 4.03 and 108.86 Å. At 4.99 GPa the volume is 5.9% smaller than at rest.

### As a strained film

The (0 0 1) planes are the lattice's most widely spaced, with the normal (0.00, 0.00, 1.00), and are the one orientation tried for a film. That plane is stretched or squeezed equally in all directions, as a substrate would hold it, with a positive misfit for a stretch, while the atoms, the thickness and the tilt of the cell's third axis relax. The cell is bulk crystal, with no surface or interface.

At a misfit of -3.0% the points were:

```
point 1
DAV:   5    -0.294671502540E+03   -0.22545E-05   -0.15341E-05 13590   0.135E-01
   1 F= -.29467150E+03 E0= -.29467150E+03  d E =0.000000E+00
  in kB      55.89506    55.89506    -9.22917    -0.00000    -0.00000     0.00000
  largest force 159.1 meV/Å
point 2
DAV:  15    -0.294684918118E+03   -0.11398E-05   -0.18169E-06 12240   0.317E-02
   1 F= -.29468492E+03 E0= -.29468492E+03  d E =0.000000E+00
  in kB      59.82579    59.82579    -1.83427     0.00000    -0.00000     0.00000
  largest force 45.4 meV/Å
point 3
DAV:  10    -0.294685627940E+03   -0.20933E-07   -0.62978E-06 16905   0.111E-01
   1 F= -.29468563E+03 E0= -.29468563E+03  d E =0.000000E+00
  in kB      60.37369    60.37369    -1.74520    -0.00000    -0.00000     0.00000
  largest force 9.7 meV/Å
point 4
DAV:  10    -0.294685206768E+03   -0.55155E-06   -0.18090E-06  9945   0.155E-02
   1 F= -.29468521E+03 E0= -.29468521E+03  d E =0.000000E+00
  in kB      59.74393    59.74393    -3.48203     0.00000    -0.00000     0.00000
  largest force 17.5 meV/Å
point 5
DAV:   8    -0.294685583305E+03    0.43394E-07   -0.93740E-07  9795   0.419E-02
   1 F= -.29468558E+03 E0= -.29468558E+03  d E =0.000000E+00
  in kB      59.96649    59.96649    -2.64018     0.00000    -0.00000     0.00000
  largest force 3.1 meV/Å
```

The last point's cell, positions and forces are:

```
  volume of cell :      485.89
      direct lattice vectors                 reciprocal lattice vectors
    -1.954423205 -3.385160291  0.000000002    -0.255829955 -0.147703493  0.018155234
     1.954423205 -3.385160291  0.000000002     0.255829955 -0.147703493 -0.009077617
     1.954423205  1.128386780 36.720356273    -0.000000000  0.000000000  0.027232851

 POSITION                                       TOTAL-FORCE (eV/Angst)
 -----------------------------------------------------------------------------------
      0.00000     -2.25677     26.41156        -0.000000      0.000000      0.000007
      1.95442     -1.12839     24.10944        -0.000000      0.000000      0.001473
      1.95442     -1.12839     28.71341         0.000000     -0.000000     -0.001995
     -0.00000     -2.25677      1.87831         0.000000      0.000000      0.000421
     -0.00000     -2.25677      8.48616        -0.000000      0.000000      0.000314
      0.00000     -4.51355     14.22226        -0.000000      0.000000      0.000732
     -0.00000     -2.25677     18.37131        -0.000000      0.000000      0.001692
      1.95442     -3.38516     24.98968         0.000000      0.000000      0.001823
      1.95442     -1.12839     31.15170        -0.000000     -0.000000     -0.002103
      1.95442     -3.38516     27.83336        -0.000000     -0.000000     -0.001393
      1.95442     -1.12839     21.67138         0.000000      0.000000      0.001777
      1.95442     -3.38516     17.51893         0.000000      0.000000      0.000782
      0.00000     -2.25677     20.81544         0.000000      0.000000      0.001800
      0.00000     -2.25677     34.45223        -0.000000     -0.000000     -0.000474
     -0.00000     -2.25677     32.00794         0.000000     -0.000000     -0.003107
     -0.00000     -4.51355      1.02699         0.000000     -0.000000     -0.000648
     -0.00000     -2.25677     10.92639         0.000000     -0.000000     -0.000820
      1.95442     -3.38516     35.30444        -0.000000     -0.000000     -0.001674
      1.95442     -3.38516      7.63150        -0.000000      0.000000      0.000805
      1.95442     -3.38516      5.17246        -0.000000     -0.000000     -0.000631
     -0.00000     -2.25677      4.31820        -0.000000     -0.000000     -0.000155
      1.95442     -3.38516     15.07509        -0.000000      0.000000      0.001208
     -0.00000     -4.51355     11.77855         0.000000      0.000000      0.000167
 -----------------------------------------------------------------------------------
    total drift:                                0.000759      0.001760     -0.016222
```

At a misfit of -1.5% the points were:

```
point 1
DAV:   5    -0.295108514597E+03    0.10387E-05   -0.63844E-06 11790   0.176E-01
   1 F= -.29510851E+03 E0= -.29510851E+03  d E =0.000000E+00
  in kB      25.02002    25.02002    -5.77230     0.00000     0.00000     0.00000
  largest force 97.6 meV/Å
point 2
DAV:  14    -0.295112043972E+03    0.29538E-06   -0.87222E-07  9720   0.883E-03
   1 F= -.29511204E+03 E0= -.29511204E+03  d E =0.000000E+00
  in kB      29.63340    29.63340     3.27039     0.00000     0.00000     0.00000
  largest force 40.7 meV/Å
point 3
DAV:  17    -0.295111243276E+03   -0.42059E-06   -0.36068E-06 14070   0.157E-02
   1 F= -.29511124E+03 E0= -.29511124E+03  d E =0.000000E+00
  in kB      25.25559    25.25559    -4.51847    -0.00000     0.00000    -0.00000
  largest force 21.8 meV/Å
point 4
DAV:   8    -0.295111610666E+03    0.22439E-07   -0.11418E-05 20790   0.344E-02
   1 F= -.29511161E+03 E0= -.29511161E+03  d E =0.000000E+00
  in kB      26.72205    26.72205    -3.67846     0.00000     0.00000     0.00000
  largest force 19.9 meV/Å
point 5
DAV:   7    -0.295111831993E+03    0.58908E-06   -0.35403E-06 13785   0.345E-02
   1 F= -.29511183E+03 E0= -.29511183E+03  d E =0.000000E+00
  in kB      28.00546    28.00546    -1.92277    -0.00000     0.00000     0.00000
  largest force 5.4 meV/Å
point 6
DAV:   7    -0.295111773078E+03   -0.11985E-06   -0.67662E-06 18300   0.461E-02
   1 F= -.29511177E+03 E0= -.29511177E+03  d E =0.000000E+00
  in kB      26.02118    26.02118    -4.41093     0.00000     0.00000     0.00000
  largest force 5.3 meV/Å
point 7
DAV:   6    -0.295111836637E+03    0.55574E-07   -0.23915E-06 10965   0.522E-02
   1 F= -.29511184E+03 E0= -.29511184E+03  d E =0.000000E+00
  in kB      26.36765    26.36765    -3.97845    -0.00000     0.00000     0.00000
  largest force 3.0 meV/Å
point 8
DAV:   8    -0.295111729311E+03   -0.75457E-06   -0.41979E-06 14310   0.466E-02
   1 F= -.29511173E+03 E0= -.29511173E+03  d E =0.000000E+00
  in kB      25.88998    25.88998    -4.66116    -0.00000     0.00000     0.00000
  largest force 20.6 meV/Å
point 9
DAV:   7    -0.295111834760E+03   -0.56819E-06   -0.37892E-06 14430   0.657E-02
   1 F= -.29511183E+03 E0= -.29511183E+03  d E =0.000000E+00
  in kB      26.07828    26.07828    -4.23929    -0.00000     0.00000     0.00000
  largest force 2.7 meV/Å
point 10
DAV:   8    -0.295111844345E+03   -0.55982E-06   -0.52986E-06 15240   0.207E-02
   1 F= -.29511184E+03 E0= -.29511184E+03  d E =0.000000E+00
  in kB      26.58670    26.58670    -3.54083     0.00000     0.00000     0.00000
  largest force 12.6 meV/Å
point 11
DAV:   8    -0.295111883306E+03   -0.72891E-07   -0.20716E-06  9540   0.275E-02
   1 F= -.29511188E+03 E0= -.29511188E+03  d E =0.000000E+00
  in kB      26.14965    26.14965    -3.94021    -0.00000     0.00000    -0.00000
  largest force 5.1 meV/Å
point 12
DAV:   7    -0.295111901833E+03   -0.32508E-06   -0.36069E-06 13425   0.160E-02
   1 F= -.29511190E+03 E0= -.29511190E+03  d E =0.000000E+00
  in kB      26.25890    26.25890    -3.67754    -0.00000     0.00000     0.00000
  largest force 4.5 meV/Å
point 13
DAV:   8    -0.295112034353E+03   -0.68717E-06   -0.66321E-07  9870   0.285E-02
   1 F= -.29511203E+03 E0= -.29511203E+03  d E =0.000000E+00
  in kB      27.38205    27.38205    -1.53214     0.00000     0.00000     0.00000
  largest force 14.7 meV/Å
point 14
DAV:   7    -0.295112001329E+03   -0.30171E-06   -0.50694E-06 15120   0.240E-02
   1 F= -.29511200E+03 E0= -.29511200E+03  d E =0.000000E+00
  in kB      25.79524    25.79524    -3.83074    -0.00000     0.00000     0.00000
  largest force 6.3 meV/Å
point 15
DAV:   7    -0.295112094032E+03   -0.64327E-07   -0.31018E-06 12735   0.311E-02
   1 F= -.29511209E+03 E0= -.29511209E+03  d E =0.000000E+00
  in kB      28.33906    28.33906    -0.47117     0.00000     0.00000     0.00000
  largest force 3.3 meV/Å
point 16
DAV:   8    -0.295112042268E+03   -0.13043E-06   -0.42193E-07  9510   0.123E-02
   1 F= -.29511204E+03 E0= -.29511204E+03  d E =0.000000E+00
  in kB      25.44743    25.44743    -4.18295     0.00000     0.00000    -0.00000
  largest force 3.9 meV/Å
point 17
DAV:   7    -0.295112076120E+03    0.45873E-06   -0.19073E-06 10140   0.236E-02
   1 F= -.29511208E+03 E0= -.29511208E+03  d E =0.000000E+00
  in kB      28.52345    28.52345    -0.24385     0.00000     0.00000    -0.00000
  largest force 6.5 meV/Å
point 18
DAV:   7    -0.295112078938E+03   -0.74663E-06   -0.52110E-06 14655   0.218E-02
   1 F= -.29511208E+03 E0= -.29511208E+03  d E =0.000000E+00
  in kB      25.46554    25.46554    -3.89772    -0.00000     0.00000    -0.00000
  largest force 1.9 meV/Å
point 19
DAV:   7    -0.295112063873E+03   -0.34379E-07   -0.38690E-06 13845   0.249E-02
   1 F= -.29511206E+03 E0= -.29511206E+03  d E =0.000000E+00
  in kB      28.55810    28.55810     0.07142    -0.00000     0.00000     0.00000
  largest force 3.5 meV/Å
point 20
DAV:   8    -0.295112106512E+03    0.43823E-07   -0.41723E-07  9540   0.195E-02
   1 F= -.29511211E+03 E0= -.29511211E+03  d E =0.000000E+00
  in kB      25.20008    25.20008    -4.13625    -0.00000     0.00000     0.00000
  largest force 3.0 meV/Å
point 21
DAV:   7    -0.295112017609E+03    0.84340E-06   -0.10108E-06  9675   0.268E-02
   1 F= -.29511202E+03 E0= -.29511202E+03  d E =0.000000E+00
  in kB      28.37833    28.37833     0.04763    -0.00000     0.00000     0.00000
  largest force 6.6 meV/Å
point 22
DAV:   7    -0.295112089680E+03   -0.68389E-06   -0.10509E-05 18645   0.246E-02
   1 F= -.29511209E+03 E0= -.29511209E+03  d E =0.000000E+00
  in kB      26.03681    26.03681    -2.97327    -0.00000     0.00000    -0.00000
  largest force 2.6 meV/Å
```

The last point's cell, positions and forces are:

```
  volume of cell :      497.69
      direct lattice vectors                 reciprocal lattice vectors
    -1.984646292 -3.437508213 -0.000000003    -0.251934061 -0.145454198  0.018277254
     1.984646292 -3.437508213 -0.000000003     0.251934061 -0.145454198 -0.009138627
     1.984646292  1.145836038 36.475208574    -0.000000000 -0.000000000  0.027415882

 POSITION                                       TOTAL-FORCE (eV/Angst)
 -----------------------------------------------------------------------------------
      0.00000     -2.29167     26.23605         0.000000      0.000000     -0.000972
      1.98465     -1.14584     23.96512        -0.000000      0.000000     -0.002128
      1.98465     -1.14584     28.50701        -0.000000      0.000000     -0.000980
     -0.00000     -2.29167      1.85164        -0.000000      0.000000     -0.001639
     -0.00000     -2.29167      8.42212         0.000000     -0.000000      0.002237
      0.00000     -4.58334     14.14001         0.000000     -0.000000      0.000520
     -0.00000     -2.29167     18.24470         0.000000      0.000000     -0.000353
      1.98465     -3.43751     24.82499        -0.000000     -0.000000      0.000668
      1.98465     -1.14584     30.94649         0.000000     -0.000000      0.000711
      1.98465     -3.43751     27.64709        -0.000000      0.000000     -0.000089
      1.98465     -1.14584     21.52458         0.000000      0.000000     -0.001575
      1.98465     -3.43751     17.41629         0.000000     -0.000000      0.000550
      0.00000     -2.29167     20.69335         0.000000      0.000000     -0.000097
     -0.00000     -2.29167     34.22440         0.000000     -0.000000      0.002256
      0.00000     -2.29167     31.77678         0.000000      0.000000     -0.000306
     -0.00000     -4.58334      1.02405        -0.000000     -0.000000      0.002144
     -0.00000     -2.29167     10.86619         0.000000      0.000000     -0.000078
      1.98465     -3.43751     35.05191         0.000000     -0.000000      0.000018
      1.98465     -3.43751      7.59112        -0.000000     -0.000000      0.001373
      1.98465     -3.43751      5.12627        -0.000000      0.000000     -0.002627
      0.00000     -2.29167      4.29572         0.000000      0.000000     -0.001807
      1.98465     -3.43751     14.96812        -0.000000     -0.000000      0.002012
     -0.00000     -4.58334     11.69295         0.000000     -0.000000      0.000162
 -----------------------------------------------------------------------------------
    total drift:                                0.000120     -0.001587      0.003861
```

At a misfit of +1.5% the points were:

```
point 1
DAV:  27    -0.295120059085E+03    0.49331E-08   -0.41640E-07 10035   0.462E-03
   1 F= -.29512006E+03 E0= -.29512006E+03  d E =0.000000E+00
  in kB     -27.11337   -27.11337    -1.07662    -0.00000     0.00000    -0.00000
  largest force 41.5 meV/Å
point 2
DAV:  30    -0.295120734663E+03   -0.43029E-06   -0.58987E-06 16590   0.187E-02
   1 F= -.29512073E+03 E0= -.29512073E+03  d E =0.000000E+00
  in kB     -27.15760   -27.15760    -2.33276    -0.00000     0.00000    -0.00000
  largest force 32.9 meV/Å
point 3
DAV:  13    -0.295120174180E+03    0.10622E-06   -0.10901E-06 11400   0.109E-02
   1 F= -.29512017E+03 E0= -.29512017E+03  d E =0.000000E+00
  in kB     -22.23366   -22.23366     2.99239     0.00000     0.00000    -0.00000
  largest force 23.0 meV/Å
point 4
DAV:  18    -0.294992620759E+03    0.68844E-06   -0.22681E-06 12525   0.403E-02
   1 F= -.29499262E+03 E0= -.29499262E+03  d E =0.000000E+00
  in kB     -32.08245   -32.08245   -19.77393    -0.00000     0.00000    -0.00000
  largest force 579.6 meV/Å
point 5
DAV:  17    -0.295117569099E+03    0.10296E-05   -0.54076E-06 17115   0.264E-02
   1 F= -.29511757E+03 E0= -.29511757E+03  d E =0.000000E+00
  in kB     -31.01366   -31.01366    -9.68691    -0.00000     0.00000    -0.00000
  largest force 50.5 meV/Å
point 6
DAV:  12    -0.295119720472E+03    0.65535E-06   -0.14385E-06 10080   0.193E-02
   1 F= -.29511972E+03 E0= -.29511972E+03  d E =0.000000E+00
  in kB     -28.40800   -28.40800    -5.29133    -0.00000     0.00000    -0.00000
  largest force 29.9 meV/Å
point 7
DAV:   9    -0.295120014274E+03   -0.20456E-06   -0.84624E-07  9630   0.152E-02
   1 F= -.29512001E+03 E0= -.29512001E+03  d E =0.000000E+00
  in kB     -27.72089   -27.72089    -4.77821    -0.00000     0.00000    -0.00000
  largest force 16.9 meV/Å
point 8
DAV:   9    -0.295120427977E+03    0.25157E-06   -0.10558E-06  9765   0.505E-02
   1 F= -.29512043E+03 E0= -.29512043E+03  d E =0.000000E+00
  in kB     -27.98568   -27.98568    -4.75626    -0.00000     0.00000    -0.00000
  largest force 6.2 meV/Å
point 9
DAV:   9    -0.295120657201E+03    0.60002E-06   -0.57764E-06 15375   0.466E-02
   1 F= -.29512066E+03 E0= -.29512066E+03  d E =0.000000E+00
  in kB     -27.97039   -27.97039    -3.67506    -0.00000     0.00000    -0.00000
  largest force 32.4 meV/Å
point 10
DAV:   6    -0.295120799712E+03    0.56967E-06   -0.10751E-05 22650   0.154E-01
   1 F= -.29512080E+03 E0= -.29512080E+03  d E =0.000000E+00
  in kB     -27.53097   -27.53097    -3.14591    -0.00000     0.00000    -0.00000
  largest force 24.8 meV/Å
point 11
DAV:   9    -0.295120869963E+03    0.24389E-07   -0.42043E-07  9660   0.953E-03
   1 F= -.29512087E+03 E0= -.29512087E+03  d E =0.000000E+00
  in kB     -27.66794   -27.66794    -3.44942    -0.00000     0.00000    -0.00000
  largest force 4.7 meV/Å
point 12
DAV:   8    -0.295120931909E+03   -0.21419E-06   -0.88463E-07  9660   0.138E-02
   1 F= -.29512093E+03 E0= -.29512093E+03  d E =0.000000E+00
  in kB     -26.82039   -26.82039    -2.09413    -0.00000     0.00000    -0.00000
  largest force 6.2 meV/Å
```

The last point's cell, positions and forces are:

```
  volume of cell :      523.16
      direct lattice vectors                 reciprocal lattice vectors
    -2.045092309 -3.542203785  0.000000000    -0.244487742 -0.141155063  0.018462536
     2.045092309 -3.542203785  0.000000000     0.244487742 -0.141155063 -0.009231268
     2.045092309  1.180734595 36.109159514    -0.000000000  0.000000000  0.027693804

 POSITION                                       TOTAL-FORCE (eV/Angst)
 -----------------------------------------------------------------------------------
      0.00000     -2.36147     25.97119         0.000000     -0.000000     -0.000608
      2.04509     -1.18073     23.73790        -0.000000     -0.000000     -0.003240
      2.04509     -1.18073     28.20450        -0.000000     -0.000000     -0.000013
      0.00000     -2.36147      1.81173         0.000000      0.000000      0.004396
      0.00000     -2.36147      8.32463         0.000000      0.000000      0.003667
      0.00000     -4.72294     14.01982         0.000000     -0.000000     -0.002666
      0.00000     -2.36147     18.04876         0.000000     -0.000000     -0.000332
      2.04509     -3.54220     24.57583        -0.000000      0.000000      0.006189
      2.04509     -1.18073     30.64928         0.000000     -0.000000     -0.002217
      2.04509     -3.54220     27.36609         0.000000     -0.000000     -0.002874
      2.04509     -1.18073     21.29312         0.000000      0.000000      0.002010
      2.04509     -3.54220     17.26241         0.000000     -0.000000     -0.002879
      0.00000     -2.36147     20.50521         0.000000     -0.000000     -0.003922
      0.00000     -2.36147     33.89422         0.000000     -0.000000     -0.002690
     -0.00000     -2.36147     31.43745        -0.000000      0.000000      0.003989
     -0.00000     -4.72294      1.02745         0.000000     -0.000000     -0.001494
      0.00000     -2.36147     10.77830        -0.000000     -0.000000     -0.004612
      2.04509     -3.54220     34.68069         0.000000     -0.000000      0.002517
      2.04509     -3.54220      7.53398         0.000000     -0.000000     -0.001444
      2.04509     -3.54220      5.05452        -0.000000      0.000000      0.004688
      0.00000     -2.36147      4.26465         0.000000      0.000000      0.000078
      2.04509     -3.54220     14.80630         0.000000      0.000000     -0.000069
     -0.00000     -4.72294     11.56355        -0.000000     -0.000000      0.001526
 -----------------------------------------------------------------------------------
    total drift:                                0.000297     -0.001538      0.001303
```

At a misfit of +3.0% the points were:

```
point 1
DAV:   5    -0.294768998173E+03   -0.47034E-05   -0.15800E-05 15135   0.234E-02
   1 F= -.29476900E+03 E0= -.29476900E+03  d E =0.000000E+00
  in kB     -48.45223   -48.45223     0.46945     0.00000     0.00000     0.00000
  largest force 54.9 meV/Å
point 2
DAV:  13    -0.294771614547E+03   -0.23178E-06   -0.15391E-06 10605   0.139E-02
   1 F= -.29477161E+03 E0= -.29477161E+03  d E =0.000000E+00
  in kB     -46.88278   -46.88278    -0.62963     0.00000    -0.00000     0.00000
  largest force 11.3 meV/Å
point 3
DAV:  18    -0.294769766717E+03   -0.27758E-07   -0.99647E-07  9270   0.958E-03
   1 F= -.29476977E+03 E0= -.29476977E+03  d E =0.000000E+00
  in kB     -49.89560   -49.89560    -6.61447     0.00000     0.00000    -0.00000
  largest force 13.1 meV/Å
point 4
DAV:  12    -0.294771434122E+03   -0.56643E-06   -0.16075E-06  9690   0.148E-02
   1 F= -.29477143E+03 E0= -.29477143E+03  d E =0.000000E+00
  in kB     -51.95795   -51.95795    -7.41881     0.00000     0.00000     0.00000
  largest force 6.9 meV/Å
point 5
DAV:   9    -0.294771614514E+03    0.53499E-06   -0.12602E-06  9900   0.370E-02
   1 F= -.29477161E+03 E0= -.29477161E+03  d E =0.000000E+00
  in kB     -46.59817   -46.59817    -0.46633     0.00000     0.00000     0.00000
  largest force 3.1 meV/Å
point 6
DAV:   8    -0.294771467251E+03   -0.83441E-07   -0.91139E-06 17670   0.270E-02
   1 F= -.29477147E+03 E0= -.29477147E+03  d E =0.000000E+00
  in kB     -50.60349   -50.60349    -5.64045     0.00000    -0.00000     0.00000
  largest force 11.3 meV/Å
point 7
DAV:   8    -0.294771587299E+03    0.28192E-06   -0.16932E-06  9735   0.457E-02
   1 F= -.29477159E+03 E0= -.29477159E+03  d E =0.000000E+00
  in kB     -48.35091   -48.35091    -2.75044     0.00000    -0.00000     0.00000
  largest force 1.8 meV/Å
```

The last point's cell, positions and forces are:

```
  volume of cell :      536.07
      direct lattice vectors                 reciprocal lattice vectors
    -2.075315396 -3.594551707  0.000000000    -0.240927235 -0.139099404  0.018554484
     2.075315396 -3.594551707  0.000000000     0.240927235 -0.139099404 -0.009277242
     2.075315396  1.198183902 35.930219215     0.000000000  0.000000000  0.027831726

 POSITION                                       TOTAL-FORCE (eV/Angst)
 -----------------------------------------------------------------------------------
     -0.00000     -2.39637     25.84179         0.000000     -0.000000     -0.000227
      2.07532     -1.19818     23.63639        -0.000000      0.000000     -0.001664
      2.07532     -1.19818     28.04710        -0.000000     -0.000000      0.001510
     -0.00000     -2.39637      1.78846        -0.000000     -0.000000      0.000834
      0.00000     -2.39637      8.27981        -0.000000     -0.000000      0.001784
     -0.00000     -4.79274     13.96472         0.000000     -0.000000      0.000677
     -0.00000     -2.39637     17.95810        -0.000000     -0.000000      0.000607
      2.07532     -3.59455     24.45527        -0.000000      0.000000      0.000172
      2.07532     -1.19818     30.49610         0.000000      0.000000      0.000778
      2.07532     -3.59455     27.22976         0.000000     -0.000000     -0.001485
      2.07532     -1.19818     21.18745         0.000000     -0.000000      0.000364
      2.07532     -3.59455     17.19251         0.000000     -0.000000     -0.000863
     -0.00000     -2.39637     20.41960         0.000000     -0.000000     -0.000107
      0.00000     -2.39637     33.72552         0.000000      0.000000      0.000634
     -0.00000     -2.39637     31.26447        -0.000000     -0.000000      0.000240
     -0.00000     -4.79274      1.02294         0.000000      0.000000     -0.001483
     -0.00000     -2.39637     10.73803        -0.000000     -0.000000     -0.000519
      2.07532     -3.59455     34.49215         0.000000     -0.000000      0.000675
      2.07532     -3.59455      7.50573        -0.000000      0.000000     -0.001035
      2.07532     -3.59455      5.01898        -0.000000     -0.000000      0.001000
     -0.00000     -2.39637      4.24598         0.000000     -0.000000     -0.001187
      2.07532     -3.59455     14.73123        -0.000000      0.000000      0.000016
      0.00000     -4.79274     11.50398         0.000000     -0.000000     -0.000722
 -----------------------------------------------------------------------------------
    total drift:                                0.000066      0.000695     -0.009672
```

The stress that the unstrained cell keeps does work on any strain, which would favour one sign. So the strain energy is the energy less V₀ σ₀:ε, where ε is the whole strain of the relaxed cell. Together, the points are:

| misfit (%) | energy (meV/atom) | strain energy (meV/atom) | from the elastic tensor (meV/atom) | mean tension in the plane (GPa) | strain along the normal (%) | space group |
| --- | --- | --- | --- | --- | --- | --- |
| -3.0 | 24.34 | 24.44 | 22.29 | -6.271 | 1.19 | R3m |
| -1.5 | 5.80 | 5.85 | 5.57 | -2.872 | 0.52 | R3m |
| 0.0 | 0.00 | 0.00 | 0.00 | 0.000 | 0.00 | R3m |
| 1.5 | 5.41 | 5.37 | 5.57 | 2.426 | -0.49 | R3m |
| 3.0 | 20.60 | 20.50 | 22.29 | 4.585 | -0.99 | R3m |

The elastic tensor gives this plane a biaxial modulus M of 178.8 GPa, an energy of M e² per volume, and a strain along the normal of -0.37 e. The strain energies depart from that as the response stops being linear.

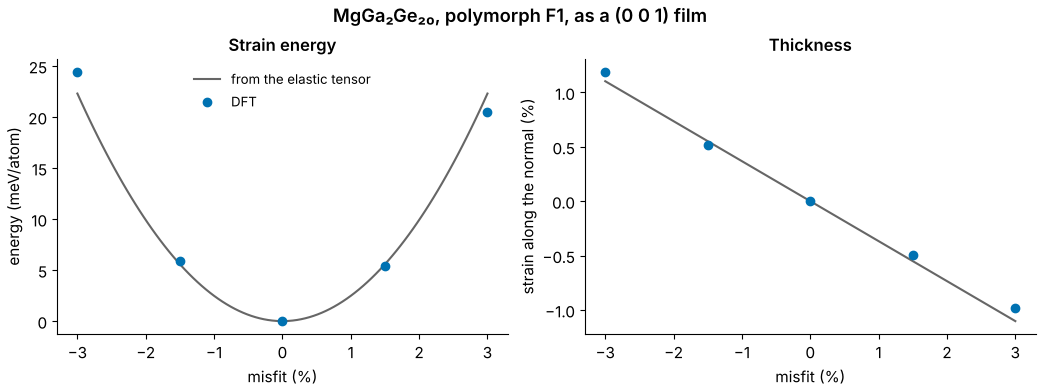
The strain energy of polymorph F1 when its (0 0 1) plane is stretched or squeezed equally in all directions (left), and its strain along the normal (right). The grey lines are what the elastic tensor predicts.

Of the relaxations that are used, 1 stopped short of the limits, with forces of up to 25 meV/Å.

### Runs that are left out

The relaxation at -0.75 GPa is left out, since under that tension the cell had not settled. Its last point was:

```
DAV:   8    -0.295242831715E+03   -0.32367E-06   -0.49111E-06 15315   0.279E-02
   1 F= -.29524283E+03 E0= -.29524283E+03  d E =0.000000E+00
  in kB      -6.15537    -6.15537    -5.50738    -0.00000    -0.00000     0.00000
```

The last point's cell, positions and forces are:

```
  volume of cell :      512.60
      direct lattice vectors                 reciprocal lattice vectors
    -2.018141566 -3.495523729 -0.000000002    -0.247752689 -0.143040082  0.018349364
     2.018141566 -3.495523729 -0.000000002     0.247752689 -0.143040082 -0.009174682
     2.018141566  1.165174560 36.331867280     0.000000000 -0.000000000  0.027524046

 POSITION                                       TOTAL-FORCE (eV/Angst)
 -----------------------------------------------------------------------------------
     -0.00000     -2.33035     26.12966         0.000000     -0.000000      0.000981
      2.01814     -1.16517     23.87652         0.000000     -0.000000      0.003549
      2.01814     -1.16517     28.38350        -0.000000     -0.000000      0.002355
      0.00000     -2.33035      1.83198        -0.000000     -0.000000      0.003072
      0.00000     -2.33035      8.38567        -0.000000     -0.000000      0.004686
      0.00000     -4.66070     14.09946         0.000000      0.000000     -0.006144
      0.00000     -2.33035     18.16791         0.000000     -0.000000      0.000343
      2.01814     -3.49552     24.72713         0.000000      0.000000     -0.002788
      2.01814     -1.16517     30.82861         0.000000     -0.000000      0.002506
      2.01814     -3.49552     27.53271         0.000000     -0.000000      0.002387
      2.01814     -1.16517     21.43127        -0.000000     -0.000000      0.003138
      2.01814     -3.49552     17.36150        -0.000000      0.000000     -0.004296
     -0.00000     -2.33035     20.62247         0.000000      0.000000     -0.001902
     -0.00000     -2.33035     34.09343        -0.000000      0.000000     -0.001179
     -0.00000     -2.33035     31.63793        -0.000000     -0.000000      0.005079
     -0.00000     -4.66070      1.02493        -0.000000      0.000000     -0.001153
      0.00000     -2.33035     10.83774         0.000000      0.000000     -0.001582
      2.01814     -3.49552     34.90065        -0.000000     -0.000000      0.006760
      2.01814     -3.49552      7.57491        -0.000000      0.000000     -0.010275
      2.01814     -3.49552      5.09807        -0.000000      0.000000     -0.001552
     -0.00000     -2.33035      4.28554        -0.000000      0.000000     -0.003650
      2.01814     -3.49552     14.90627         0.000000      0.000000     -0.001746
      0.00000     -4.66070     11.64446         0.000000     -0.000000      0.001410
 -----------------------------------------------------------------------------------
    total drift:                                0.000026     -0.003274      0.015075
```

The relaxation at 2 GPa is left out, since its stress had probably not settled. At 21.535 Å³/atom it gave 1.98 GPa, where the fit to the other points gives 2.32, though its energy of 4.45 meV per atom matches that fit's 4.55. Its last point was:

```
DAV:  11    -0.295143080824E+03    0.94783E-06   -0.11360E-05 19170   0.326E-02
   1 F= -.29514308E+03 E0= -.29514308E+03  d E =0.000000E+00
  in kB      17.04394    17.04394    17.06544     0.00000    -0.00000     0.00000
```

The last point's cell, positions and forces are:

```
  volume of cell :      495.30
      direct lattice vectors                 reciprocal lattice vectors
    -1.995191385 -3.455772849 -0.000000002    -0.250602526 -0.144685436  0.018561120
     1.995191385 -3.455772849 -0.000000002     0.250602526 -0.144685436 -0.009280560
     1.995191385  1.151924266 35.917371888    -0.000000000 -0.000000000  0.027841681

 POSITION                                       TOTAL-FORCE (eV/Angst)
 -----------------------------------------------------------------------------------
     -0.00000     -2.30385     25.83286        -0.000000      0.000000     -0.000220
      1.99519     -1.15192     23.60947         0.000000      0.000000     -0.003635
      1.99519     -1.15192     28.05617         0.000000      0.000000     -0.001523
      0.00000     -2.30385      1.80680         0.000000     -0.000000      0.003591
      0.00000     -2.30385      8.28905         0.000000      0.000000     -0.001465
     -0.00000     -4.60770     13.94229        -0.000000      0.000000     -0.003275
     -0.00000     -2.30385     17.96553         0.000000      0.000000     -0.001649
      1.99519     -3.45577     24.44366         0.000000     -0.000000      0.002267
      1.99519     -1.15192     30.47237        -0.000000     -0.000000      0.003372
      1.99519     -3.45577     27.22153         0.000000     -0.000000      0.002029
      1.99519     -1.15192     21.19305        -0.000000      0.000000     -0.000189
      1.99519     -3.45577     17.16867        -0.000000      0.000000     -0.005722
     -0.00000     -2.30385     20.39326         0.000000     -0.000000      0.001188
     -0.00000     -2.30385     33.69999        -0.000000     -0.000000      0.004271
      0.00000     -2.30385     31.27203        -0.000000     -0.000000      0.000578
     -0.00000     -4.60770      1.00882         0.000000     -0.000000      0.005336
      0.00000     -2.30385     10.71513        -0.000000      0.000000     -0.000844
      1.99519     -3.45577     34.49775         0.000000     -0.000000      0.004669
      1.99519     -3.45577      7.48517         0.000000     -0.000000      0.001455
      1.99519     -3.45577      5.03692        -0.000000      0.000000     -0.001599
      0.00000     -2.30385      4.23286        -0.000000     -0.000000      0.001728
      1.99519     -3.45577     14.74058        -0.000000      0.000000     -0.006636
      0.00000     -4.60770     11.51382         0.000000      0.000000     -0.003727
 -----------------------------------------------------------------------------------
    total drift:                               -0.000079     -0.000029     -0.004048
```

### How far to trust it

The error bars are those of the fits, and leave out the functional's error and the effect of temperature. These runs follow this polymorph alone, in its own cell and symmetry, so they would miss most transitions.

Further known sources of error: the electrons' incomplete convergence.

## Ideal strength of MgGa2Ge20, polymorph F1

The ideal strength is the highest stress that a perfect crystal bears before it gives way. A real one fails at its flaws far sooner, but the ideal strength sets the limit, and shows which bonds go first and whether shear or tension is the easier way to fail.

The values are for this polymorph's structure F1-1.

The settings and the unstrained structure are those of the elastic constants: VASP with plane waves up to 600 eV and r²SCAN+rVV10, in a cell of 23 atoms with a 12×12×1 k-mesh. In this calculation the cell at rest has no gap, so every cell's levels are filled by linear tetrahedra, whether or not its distortion opens one. There is no spin polarisation or spin–orbit coupling. A load is applied in steps, each to the last one's relaxed cell. One strain is imposed, and the other five and the atoms relax until those stresses match the unstrained cell's, to forces under 10 meV/Å, or 20 after eight points. A relaxation starts from a guess in the open learned potential PET-OMat, where that stays near the start. That guess could break a bond too soon, so where the stress falls by over 3% straight after its highest, the step is done again without it. So only the first peak is found, which may be a slip or a change of structure rather than a fracture. The first pull is across the most widely spaced planes. The shear slides the most widely spaced planes along their shortest repeat, in one sense only. The cell keeps whatever symmetry the load leaves it, so a weaker way of failing that breaks that symmetry, or needs a larger cell, would be missed. The numbers of k-points and of points in the Fourier grids stay as they were, so along a stretch the k-mesh gets finer and the grids coarser.

For each point the listings have VASP's last cycle, its energy in eV and its stress, and then the largest force. The stress is in kbar, in the order xx, yy, zz, xy, yz, zx, and is positive in compression. In the tables it is multiplied by −0.1 and resolved on the load. It is the true stress, and the strain is the engineering one. Normal stresses first have the finite basis's offset taken off, which is 0.247 GPa, with tension positive, times the unstrained volume over the cell's own. The unstrained cell keeps a stress of 0.015 0.015 0.021 0.000 0.000 0.000 GPa, with tension positive and in the order xx, yy, zz, yz, xz, xy. Indices are the conventional cell's, and Cartesian directions refer to the frame that has x along a and z along c. The unstrained cell's last point was:

```
DAV:  14    -0.295245470457E+03   -0.14479E-08   -0.28261E-08  8055   0.660E-03
   1 F= -.29524547E+03 E0= -.29524547E+03  d E =0.000000E+00
  in kB      -2.62052    -2.62052    -2.67888    -0.00000    -0.00000     0.00000
```

### The pull along [0 0 1]

In Cartesian axes the pull is along (0.00, 0.00, 1.00). Each step adds a strain of 3% to the last cell.

Step 1:

```
point 1
DAV:  44    -0.295041289037E+03   -0.36608E-06   -0.79899E-07 10170   0.102E-02
   1 F= -.29504129E+03 E0= -.29504129E+03  d E =0.000000E+00
  in kB      -3.23643    -3.23643   -46.21551     0.00000     0.00000     0.00000
  largest force 136.2 meV/Å
point 2
DAV:  15    -0.295041116717E+03   -0.33979E-06   -0.97177E-07 10080   0.273E-02
   1 F= -.29504112E+03 E0= -.29504112E+03  d E =0.000000E+00
  in kB      -4.12101    -4.12101   -47.92395     0.00000     0.00000     0.00000
  largest force 95.0 meV/Å
point 3
DAV:   9    -0.295041317225E+03    0.91329E-06   -0.41338E-06 16185   0.489E-02
   1 F= -.29504132E+03 E0= -.29504132E+03  d E =0.000000E+00
  in kB       1.76689     1.76689   -43.04301     0.00000     0.00000    -0.00000
  largest force 39.7 meV/Å
point 4
DAV:  11    -0.295043027729E+03   -0.81831E-06   -0.51221E-07  9600   0.243E-02
   1 F= -.29504303E+03 E0= -.29504303E+03  d E =0.000000E+00
  in kB       2.05929     2.05929   -40.47982     0.00000     0.00000    -0.00000
  largest force 53.5 meV/Å
point 5
DAV:  19    -0.294967598311E+03    0.57654E-06   -0.11097E-06 11115   0.101E-02
   1 F= -.29496760E+03 E0= -.29496760E+03  d E =0.000000E+00
  in kB       3.87924     3.87924   -24.31579    -0.00000     0.00000    -0.00000
  largest force 282.7 meV/Å
point 6
DAV:  27    -0.294621492324E+03    0.27315E-06   -0.41000E-06 14850   0.151E-02
   1 F= -.29462149E+03 E0= -.29462149E+03  d E =0.000000E+00
  in kB     -43.81379   -43.81379   -51.02756     0.00000     0.00000    -0.00000
  largest force 495.0 meV/Å
point 7
DAV:  18    -0.294957847749E+03   -0.45184E-06   -0.11046E-06  9945   0.320E-02
   1 F= -.29495785E+03 E0= -.29495785E+03  d E =0.000000E+00
  in kB     -20.93333   -20.93333   -45.04652     0.00000     0.00000     0.00000
  largest force 222.3 meV/Å
point 8
DAV:  18    -0.294975090262E+03   -0.49521E-06   -0.77933E-07  9630   0.129E-02
   1 F= -.29497509E+03 E0= -.29497509E+03  d E =0.000000E+00
  in kB     -20.56943   -20.56943   -46.89883     0.00000     0.00000     0.00000
  largest force 56.6 meV/Å
point 9
DAV:  18    -0.295011594207E+03   -0.97929E-06   -0.13212E-06 10440   0.103E-02
   1 F= -.29501159E+03 E0= -.29501159E+03  d E =0.000000E+00
  in kB     -16.36150   -16.36150   -49.23215     0.00000     0.00000     0.00000
  largest force 102.2 meV/Å
point 10
DAV:  24    -0.295027551932E+03    0.27020E-06   -0.58283E-07  9675   0.220E-02
   1 F= -.29502755E+03 E0= -.29502755E+03  d E =0.000000E+00
  in kB       1.39609     1.39609   -43.90471    -0.00000     0.00000     0.00000
  largest force 259.3 meV/Å
point 11
DAV:  12    -0.295039006920E+03    0.79120E-06   -0.36097E-06 14850   0.544E-02
   1 F= -.29503901E+03 E0= -.29503901E+03  d E =0.000000E+00
  in kB      -3.45481    -3.45481   -43.64291    -0.00000     0.00000    -0.00000
  largest force 155.6 meV/Å
point 12
DAV:  11    -0.295041613151E+03   -0.64714E-06   -0.13755E-06  9720   0.362E-02
   1 F= -.29504161E+03 E0= -.29504161E+03  d E =0.000000E+00
  in kB      -4.36736    -4.36736   -44.10976     0.00000     0.00000     0.00000
  largest force 75.0 meV/Å
point 13
DAV:   9    -0.295043278456E+03   -0.75321E-06   -0.11489E-05 14415   0.168E-01
   1 F= -.29504328E+03 E0= -.29504328E+03  d E =0.000000E+00
  in kB      -1.45076    -1.45076   -42.06831     0.00000     0.00000     0.00000
  largest force 10.0 meV/Å
point 14
DAV:   9    -0.295043046552E+03   -0.26701E-06   -0.37182E-06 13560   0.214E-02
   1 F= -.29504305E+03 E0= -.29504305E+03  d E =0.000000E+00
  in kB      -3.82730    -3.82730   -43.70128     0.00000     0.00000     0.00000
  largest force 5.1 meV/Å
point 15
DAV:   8    -0.295043292087E+03   -0.35787E-06   -0.54608E-07  9660   0.282E-02
   1 F= -.29504329E+03 E0= -.29504329E+03  d E =0.000000E+00
  in kB      -2.48802    -2.48802   -42.77410    -0.00000     0.00000    -0.00000
  largest force 6.7 meV/Å
```

The last point's cell, positions and forces are:

```
  volume of cell :      522.44
      direct lattice vectors                 reciprocal lattice vectors
    -2.008725324 -3.479214320 -0.000000002    -0.248914072 -0.143710606  0.017836379
     2.008725324 -3.479214320 -0.000000002     0.248914072 -0.143710606 -0.008918190
     2.008725324  1.159738090 37.376793201    -0.000000000 -0.000000000  0.026754569

 POSITION                                       TOTAL-FORCE (eV/Angst)
 -----------------------------------------------------------------------------------
      0.00000     -2.31948     26.88252        -0.000000     -0.000000      0.000380
      2.00873     -1.15974     24.54059        -0.000000      0.000000     -0.000650
      2.00873     -1.15974     29.22511        -0.000000     -0.000000      0.006720
     -0.00000     -2.31948      1.90989        -0.000000     -0.000000      0.001477
     -0.00000     -2.31948      8.63382        -0.000000     -0.000000      0.000550
      0.00000     -4.63895     14.47911        -0.000000      0.000000     -0.001688
     -0.00000     -2.31948     18.68621         0.000000     -0.000000      0.001183
      2.00873     -3.47921     25.43505         0.000000     -0.000000      0.000344
      2.00873     -1.15974     31.72227         0.000000     -0.000000      0.000225
      2.00873     -3.47921     28.33026         0.000000     -0.000000      0.000761
      2.00873     -1.15974     22.04363         0.000000      0.000000     -0.000604
      2.00873     -3.47921     17.83232        -0.000000      0.000000     -0.002281
     -0.00000     -2.31948     21.18526        -0.000000     -0.000000      0.001862
     -0.00000     -2.31948     35.08034         0.000000     -0.000000      0.001458
      0.00000     -2.31948     32.58121         0.000000      0.000000     -0.002330
      0.00000     -4.63895      1.05634         0.000000      0.000000     -0.003456
      0.00000     -2.31948     11.12777         0.000000      0.000000     -0.001796
      2.00873     -3.47921     35.93459        -0.000000     -0.000000      0.000389
      2.00873     -3.47921      7.77788        -0.000000      0.000000     -0.001198
      2.00873     -3.47921      5.26077        -0.000000      0.000000     -0.000979
     -0.00000     -2.31948      4.40421        -0.000000      0.000000     -0.001529
      2.00873     -3.47921     15.33356         0.000000     -0.000000      0.000750
     -0.00000     -4.63895     11.98136         0.000000     -0.000000      0.000410
 -----------------------------------------------------------------------------------
    total drift:                               -0.000470      0.000263      0.008177
```

Step 2:

```
point 1
DAV:   5    -0.294451066077E+03    0.22298E-05   -0.32193E-05 12465   0.288E-01
   1 F= -.29445107E+03 E0= -.29445107E+03  d E =0.000000E+00
  in kB      -0.99782    -0.99782   -78.21762     0.00000    -0.00000     0.00000
  largest force 110.0 meV/Å
point 2
DAV:  59    -0.294451091403E+03   -0.56108E-06   -0.32033E-06 15000   0.878E-02
   1 F= -.29445109E+03 E0= -.29445109E+03  d E =0.000000E+00
  in kB       0.25248     0.25248   -76.91957     0.00000    -0.00000    -0.00000
  largest force 110.1 meV/Å
point 3
DAV:  15    -0.294454397768E+03   -0.75875E-06   -0.81748E-06 20040   0.195E-02
   1 F= -.29445440E+03 E0= -.29445440E+03  d E =0.000000E+00
  in kB      -3.85806    -3.85806   -79.45981     0.00000    -0.00000    -0.00000
  largest force 72.7 meV/Å
point 4
DAV:  13    -0.294455833011E+03   -0.48212E-06   -0.81034E-06 17640   0.224E-02
   1 F= -.29445583E+03 E0= -.29445583E+03  d E =0.000000E+00
  in kB      -4.47458    -4.47458   -80.72920     0.00000    -0.00000     0.00000
  largest force 24.2 meV/Å
point 5
DAV:  17    -0.294455137884E+03    0.88078E-06   -0.82217E-06 17595   0.459E-02
   1 F= -.29445514E+03 E0= -.29445514E+03  d E =0.000000E+00
  in kB       0.76166     0.76166   -76.86909     0.00000    -0.00000     0.00000
  largest force 46.0 meV/Å
point 6
DAV:  13    -0.294456156838E+03    0.52336E-07   -0.10110E-06 10590   0.220E-02
   1 F= -.29445616E+03 E0= -.29445616E+03  d E =0.000000E+00
  in kB      -1.18444    -1.18444   -77.78917     0.00000    -0.00000     0.00000
  largest force 10.4 meV/Å
point 7
DAV:  10    -0.294456149323E+03    0.31627E-06   -0.83222E-07 10005   0.308E-02
   1 F= -.29445615E+03 E0= -.29445615E+03  d E =0.000000E+00
  in kB      -2.87255    -2.87255   -79.88376     0.00000    -0.00000     0.00000
  largest force 5.0 meV/Å
point 8
DAV:   7    -0.294456178051E+03    0.23704E-06   -0.98104E-06 17715   0.986E-02
   1 F= -.29445618E+03 E0= -.29445618E+03  d E =0.000000E+00
  in kB      -3.03599    -3.03599   -80.15372     0.00000    -0.00000     0.00000
  largest force 3.4 meV/Å
point 9
DAV:   9    -0.294456203234E+03   -0.96203E-07   -0.31499E-07  9675   0.163E-02
   1 F= -.29445620E+03 E0= -.29445620E+03  d E =0.000000E+00
  in kB      -1.62477    -1.62477   -78.93480     0.00000    -0.00000     0.00000
  largest force 8.0 meV/Å
point 10
DAV:   9    -0.294456177373E+03   -0.88985E-08   -0.88165E-07  9210   0.954E-03
   1 F= -.29445618E+03 E0= -.29445618E+03  d E =0.000000E+00
  in kB      -3.54446    -3.54446   -80.64337     0.00000    -0.00000     0.00000
  largest force 5.3 meV/Å
point 11
DAV:  10    -0.294456192288E+03   -0.67193E-07   -0.41098E-07  9660   0.576E-03
   1 F= -.29445619E+03 E0= -.29445619E+03  d E =0.000000E+00
  in kB      -3.03451    -3.03451   -80.21921     0.00000    -0.00000    -0.00000
  largest force 8.2 meV/Å
```

The last point's cell, positions and forces are:

```
  volume of cell :      533.75
      direct lattice vectors                 reciprocal lattice vectors
    -2.000575275 -3.465098021  0.000000000    -0.249928111 -0.144296062  0.017316873
     2.000575275 -3.465098021  0.000000000     0.249928111 -0.144296062 -0.008658437
     2.000575275  1.155032674 38.498097000     0.000000000  0.000000000  0.025975310

 POSITION                                       TOTAL-FORCE (eV/Angst)
 -----------------------------------------------------------------------------------
     -0.00000     -2.31007     27.69161        -0.000000      0.000000     -0.000982
      2.00058     -1.15503     25.24721         0.000000     -0.000000     -0.001469
      2.00058     -1.15503     30.13511         0.000000      0.000000      0.008172
      0.00000     -2.31007      1.99396        -0.000000     -0.000000     -0.000650
     -0.00000     -2.31007      8.89836        -0.000000      0.000000     -0.003115
      0.00000     -4.62013     14.88551        -0.000000      0.000000     -0.002427
     -0.00000     -2.31007     19.23123         0.000000      0.000000      0.001550
      2.00058     -3.46510     26.17978        -0.000000     -0.000000     -0.003095
      2.00058     -1.15503     32.69413         0.000000      0.000000      0.000040
      2.00058     -3.46510     29.20377         0.000000      0.000000      0.001514
      2.00058     -1.15503     22.68722        -0.000000      0.000000      0.000112
      2.00058     -3.46510     18.33330        -0.000000     -0.000000     -0.000740
      0.00000     -2.31007     21.78481        -0.000000      0.000000     -0.000503
      0.00000     -2.31007     36.14822        -0.000000     -0.000000      0.001079
     -0.00000     -2.31007     33.59590        -0.000000     -0.000000     -0.000592
      0.00000     -4.62013      1.09756        -0.000000      0.000000      0.001678
     -0.00000     -2.31007     11.44096         0.000000      0.000000      0.000861
      2.00058     -3.46510     37.04576        -0.000000      0.000000     -0.000123
      2.00058     -3.46510      8.00106         0.000000      0.000000      0.001971
      2.00058     -3.46510      5.43464         0.000000      0.000000     -0.000865
     -0.00000     -2.31007      4.53738        -0.000000     -0.000000      0.001755
      2.00058     -3.46510     15.78257        -0.000000      0.000000     -0.000689
      0.00000     -4.62013     12.33727         0.000000     -0.000000     -0.003482
 -----------------------------------------------------------------------------------
    total drift:                                0.000235      0.001057     -0.004919
```

The table follows the longest of each kind of bond that the unstrained crystal has, which are the contacts within 1.2 times an atom's nearest distance and under 1 Å longer than the sum of the covalent radii. Together, the steps are:

| strain (%) | stress (GPa) | energy (meV/atom) | volume (Å³/atom) | space group | longest Ga–Ge (Å) | longest Ge–Ge (Å) | longest Ge–Mg (Å) |
| --- | --- | --- | --- | --- | --- | --- | --- |
| 0.00 | 0.021 | 0.00 | 22.188 | R3m | 2.477 | 2.805 | 2.717 |
| 3.00 | 4.036 | 8.79 | 22.715 | R3m | 2.497 | 2.895 | 2.734 |
| 6.09 | 7.786 | 34.32 | 23.207 | R3m | 2.560 | 3.024 | 2.761 |

In the relaxed steps the other five stresses stay within 0.052 GPa of the unstrained cell's. The first step's rise in stress over its strain is 133.8 GPa, where the elastic tensor, calculated separately, gives 144.0 for a very small one. The work of a step is the mean of stress times volume at its two ends, times its logarithmic strain, summed over the components. Up to step 2 that comes to 33.6 meV per atom, against a rise in energy of 34.3.

The stress was at its highest in the last relaxed step, and the next step did not finish, so that stress, 7.79 GPa at a strain of 6.1%, is only a lower bound on this path's strength.

### The pull along [0 1 0]

In Cartesian axes the pull is along (-0.50, 0.87, 0.00). Each step adds a strain of 3% to the last cell.

Step 1:

```
point 1
DAV:  36    -0.295072573373E+03   -0.99850E-06   -0.15701E-06 12195   0.518E-02
   1 F= -.29507257E+03 E0= -.29507257E+03  d E =0.000000E+00
  in kB     -10.99453   -28.65759    -2.99143    15.29666    -0.05409    -0.09369
  largest force 48.2 meV/Å
point 2
DAV:  11    -0.295073999432E+03   -0.85951E-07   -0.14729E-06 10815   0.397E-02
   1 F= -.29507400E+03 E0= -.29507400E+03  d E =0.000000E+00
  in kB     -12.34994   -30.10549    -3.47358    15.37676    -0.00054    -0.00094
  largest force 19.6 meV/Å
point 3
DAV:  10    -0.295073663356E+03   -0.27276E-06   -0.71859E-07 11355   0.251E-02
   1 F= -.29507366E+03 E0= -.29507366E+03  d E =0.000000E+00
  in kB      -9.36984   -27.40435    -0.56477    15.61834     0.00859     0.01488
  largest force 19.8 meV/Å
point 4
DAV:   9    -0.295074017439E+03   -0.90984E-06   -0.98523E-06 22515   0.273E-02
   1 F= -.29507402E+03 E0= -.29507402E+03  d E =0.000000E+00
  in kB     -11.68420   -29.57834    -3.07573    15.49678    -0.01045    -0.01810
  largest force 7.2 meV/Å
point 5
DAV:   8    -0.295073965542E+03   -0.10611E-05   -0.81353E-06 19965   0.286E-02
   1 F= -.29507397E+03 E0= -.29507397E+03  d E =0.000000E+00
  in kB     -10.32604   -28.07352    -1.15336    15.36977     0.01084     0.01877
  largest force 7.3 meV/Å
point 6
DAV:   7    -0.295074087073E+03   -0.32965E-06   -0.87010E-06 19380   0.850E-02
   1 F= -.29507409E+03 E0= -.29507409E+03  d E =0.000000E+00
  in kB     -10.22307   -27.97905    -1.31199    15.37712     0.00517     0.00896
  largest force 4.0 meV/Å
point 7
DAV:   9    -0.295074044603E+03   -0.75799E-06   -0.72606E-06 17910   0.197E-02
   1 F= -.29507404E+03 E0= -.29507404E+03  d E =0.000000E+00
  in kB     -10.70960   -28.20371    -1.42509    15.15035     0.02390     0.04140
  largest force 11.8 meV/Å
point 8
DAV:   7    -0.295074119660E+03   -0.66678E-06   -0.10835E-05 21735   0.646E-02
   1 F= -.29507412E+03 E0= -.29507412E+03  d E =0.000000E+00
  in kB     -10.76792   -28.31354    -1.73856    15.19496     0.00883     0.01530
  largest force 7.8 meV/Å
point 9
DAV:   9    -0.295074177165E+03   -0.44770E-06   -0.35174E-07  9810   0.308E-02
   1 F= -.29507418E+03 E0= -.29507418E+03  d E =0.000000E+00
  in kB     -11.27597   -28.91059    -2.71495    15.27202    -0.01913    -0.03313
  largest force 5.0 meV/Å
```

The last point's cell, positions and forces are:

```
  volume of cell :      518.41
      direct lattice vectors                 reciprocal lattice vectors
    -1.957145507 -3.526326274 -0.001841953    -0.250442405 -0.144592989  0.018611415
     2.075315381 -3.594551711 -0.000000000     0.245684819 -0.136352612 -0.009305707
     2.013131168  1.162281810 36.119296512    -0.000012772 -0.000007374  0.027686981

 POSITION                                       TOTAL-FORCE (eV/Angst)
 -----------------------------------------------------------------------------------
      0.17430     -2.29573     25.97708         0.000434      0.000250      0.000596
      2.11650     -1.17441     23.74835        -0.001266     -0.000731     -0.001963
      2.11306     -1.17639     28.20822         0.001082      0.000625      0.002734
     -0.01298     -2.40386      1.81381         0.001249      0.000721      0.001118
     -0.02659     -2.41172      8.32696        -0.001591     -0.000919      0.001692
      0.04949     -4.76416     14.01943         0.002488      0.001436      0.000599
      0.06272     -2.36016     18.05535         0.000742      0.000428      0.001754
      2.18095     -3.53356     24.58574        -0.001518     -0.000876      0.001204
      2.09017     -1.18961     30.65211        -0.003445     -0.001989     -0.002750
      2.17854     -3.53496     27.37014        -0.000430     -0.000248     -0.001890
      2.08749     -1.19116     21.30506        -0.001310     -0.000756      0.000834
      2.07571     -3.59433     17.26528         0.004186      0.002417      0.001057
      0.06814     -2.35703     20.50975         0.001420      0.000820     -0.000008
      0.06033     -2.36153     33.89933        -0.002673     -0.001543     -0.002756
      0.07028     -2.35579     31.44500         0.000277      0.000160     -0.001245
      0.05008     -4.76382      1.02484        -0.002344     -0.001353     -0.003854
     -0.01832     -2.40695     10.77730         0.002380      0.001374      0.000433
      2.07253     -3.59616     34.69040         0.001446      0.000835      0.001127
      1.98689     -3.64560      7.53408         0.001889      0.001091     -0.001095
      1.98720     -3.64542      5.05828         0.002441      0.001409      0.001234
     -0.02557     -2.41113      4.26418        -0.001104     -0.000638     -0.002212
      2.06868     -3.59838     14.81116        -0.002399     -0.001385      0.002332
      0.04375     -4.76748     11.56590        -0.001953     -0.001128      0.001059
 -----------------------------------------------------------------------------------
    total drift:                                0.000089     -0.000934     -0.007170
```

Step 2:

```
point 1
DAV:  60    -0.294587185987E+03   -0.31236E-06   -0.10907E-06 11340   0.609E-02
   1 F= -.29458719E+03 E0= -.29458719E+03  d E =0.000000E+00
  in kB     -16.63110   -49.61845    -1.64672    28.56788    -0.07658    -0.13264
  largest force 47.9 meV/Å
point 2
DAV:  12    -0.294589280324E+03    0.71937E-06   -0.14519E-06 13095   0.236E-02
   1 F= -.29458928E+03 E0= -.29458928E+03  d E =0.000000E+00
  in kB     -20.03255   -51.59483    -2.35702    27.33374     0.05682     0.09842
  largest force 46.6 meV/Å
point 3
DAV:  11    -0.294590506409E+03   -0.90103E-06   -0.29607E-06 13575   0.259E-02
   1 F= -.29459051E+03 E0= -.29459051E+03  d E =0.000000E+00
  in kB     -19.14456   -51.77013    -3.92754    28.25458    -0.00102    -0.00176
  largest force 18.4 meV/Å
point 4
DAV:  10    -0.294590252624E+03   -0.90983E-06   -0.77489E-06 21795   0.208E-02
   1 F= -.29459025E+03 E0= -.29459025E+03  d E =0.000000E+00
  in kB     -15.63325   -48.55613     0.68572    28.51205    -0.03473    -0.06015
  largest force 12.5 meV/Å
point 5
DAV:  10    -0.294590620069E+03   -0.57592E-06   -0.48413E-06 17565   0.558E-02
   1 F= -.29459062E+03 E0= -.29459062E+03  d E =0.000000E+00
  in kB     -18.79623   -51.03230    -2.31694    27.91726     0.00837     0.01451
  largest force 9.3 meV/Å
point 6
DAV:  13    -0.294590826335E+03   -0.23915E-06   -0.37356E-06 15255   0.480E-02
   1 F= -.29459083E+03 E0= -.29459083E+03  d E =0.000000E+00
  in kB     -17.60888   -49.98774    -1.15109    28.04092    -0.00054    -0.00094
  largest force 7.5 meV/Å
point 7
DAV:  10    -0.294591000968E+03   -0.79811E-06   -0.66724E-06 18240   0.192E-02
   1 F= -.29459100E+03 E0= -.29459100E+03  d E =0.000000E+00
  in kB     -18.00729   -50.20438    -1.84664    27.88350    -0.01282    -0.02220
  largest force 16.1 meV/Å
point 8
DAV:   9    -0.294591096752E+03   -0.80816E-06   -0.25284E-06 13980   0.240E-02
   1 F= -.29459110E+03 E0= -.29459110E+03  d E =0.000000E+00
  in kB     -19.81035   -51.92393    -3.62593    27.81118     0.00513     0.00890
  largest force 6.0 meV/Å
point 9
DAV:  12    -0.294591115632E+03    0.37318E-07   -0.56800E-07  9090   0.813E-03
   1 F= -.29459112E+03 E0= -.29459112E+03  d E =0.000000E+00
  in kB     -18.31155   -50.57864    -2.25386    27.94412    -0.00206    -0.00355
  largest force 3.4 meV/Å
```

The last point's cell, positions and forces are:

```
  volume of cell :      527.19
      direct lattice vectors                 reciprocal lattice vectors
    -1.901476967 -3.566077117 -0.003211358    -0.252518023 -0.145791354  0.018812937
     2.137574896 -3.702388202 -0.000000005     0.243213984 -0.129676270 -0.009406469
     2.009090507  1.159948938 35.956219395    -0.000022553 -0.000013021  0.027813280

 POSITION                                       TOTAL-FORCE (eV/Angst)
 -----------------------------------------------------------------------------------
      0.34060     -2.27161     25.85915         0.000231      0.000133     -0.000439
      2.21784     -1.18779     23.65943        -0.002245     -0.001296     -0.000912
      2.21616     -1.18876     28.06266        -0.001667     -0.000962      0.001228
     -0.02536     -2.48290      1.78891         0.000125      0.000072      0.000686
     -0.05361     -2.49921      8.28666         0.000286      0.000165     -0.001066
      0.09568     -4.88128     13.97064         0.002109      0.001218     -0.002433
      0.12305     -2.39722     17.97749         0.000676      0.000390      0.000338
      2.34293     -3.58383     24.48179        -0.000068     -0.000039     -0.000902
      2.15557     -1.22374     30.50729         0.001942      0.001121      0.000722
      2.34197     -3.58438     27.23913        -0.000400     -0.000231     -0.000128
      2.16092     -1.22065     21.21444         0.000896      0.000517     -0.000880
      2.13681     -3.70283     17.20493         0.001608      0.000928     -0.001574
      0.13633     -2.38955     20.43533         0.000373      0.000215     -0.001765
      0.11896     -2.39958     33.73894        -0.002137     -0.001234     -0.001979
      0.13007     -2.39316     31.28192         0.001216      0.000702      0.001242
      0.09987     -4.87886      1.01469        -0.000519     -0.000299     -0.001476
     -0.03968     -2.49117     10.74062         0.000500      0.000289      0.000597
      2.13154     -3.70587     34.51374        -0.001781     -0.001028      0.002232
      1.96122     -3.80421      7.50586        -0.000860     -0.000497     -0.000997
      1.96545     -3.80176      5.02382        -0.001216     -0.000702      0.001056
     -0.04779     -2.49585      4.24214        -0.000325     -0.000188      0.000704
      2.12053     -3.71223     14.74694         0.000593      0.000342      0.002596
      0.08374     -4.88817     11.51324         0.000664      0.000384      0.003148
 -----------------------------------------------------------------------------------
    total drift:                               -0.000128     -0.000070     -0.002450
```

Step 3:

```
point 1
DAV:  49    -0.293826957994E+03    0.14919E-05   -0.10758E-05 10620   0.289E-02
   1 F= -.29382696E+03 E0= -.29382696E+03  d E =0.000000E+00
  in kB     -10.45656   -55.44988    11.24163    38.96536    -0.07350    -0.12730
  largest force 24.8 meV/Å
point 2
DAV:  26    -0.293790733760E+03    0.54065E-06   -0.16281E-06 10005   0.155E-02
   1 F= -.29379073E+03 E0= -.29379073E+03  d E =0.000000E+00
  in kB     -36.38760   -76.91360   -16.11433    35.09655     0.05318     0.09212
  largest force 22.4 meV/Å
point 3
DAV:  22    -0.293824978214E+03   -0.62583E-06   -0.15880E-06 11190   0.264E-02
   1 F= -.29382498E+03 E0= -.29382498E+03  d E =0.000000E+00
  in kB     -32.76152   -75.78057   -11.26874    37.25560     0.01312     0.02273
  largest force 17.2 meV/Å
point 4
DAV:  23    -0.293809214593E+03    0.36509E-06   -0.11751E-06  9720   0.224E-02
   1 F= -.29380921E+03 E0= -.29380921E+03  d E =0.000000E+00
  in kB     -18.03455   -65.58722     5.75409    41.18182    -0.02676    -0.04635
  largest force 46.5 meV/Å
point 5
DAV:  20    -0.293830193443E+03   -0.59930E-06   -0.24874E-06 12720   0.325E-02
   1 F= -.29383019E+03 E0= -.29383019E+03  d E =0.000000E+00
  in kB     -21.38568   -66.79093     1.21356    39.32210    -0.00474    -0.00821
  largest force 8.5 meV/Å
point 6
DAV:  51    -0.293830185654E+03   -0.49641E-05   -0.14912E-05 13815   0.978E-02
   1 F= -.29383019E+03 E0= -.29383019E+03  d E =0.000000E+00
  in kB     -18.88092   -64.26821     3.63753    39.30655    -0.00304    -0.00526
  largest force 14.1 meV/Å
point 7
DAV:  22    -0.293826129609E+03   -0.61082E-06   -0.75625E-07  9585   0.132E-02
   1 F= -.29382613E+03 E0= -.29382613E+03  d E =0.000000E+00
  in kB     -29.85602   -72.91230    -8.31308    37.28783     0.01143     0.01980
  largest force 9.6 meV/Å
point 8
DAV:  17    -0.293831073974E+03   -0.10756E-06   -0.61867E-07  9675   0.670E-03
   1 F= -.29383107E+03 E0= -.29383107E+03  d E =0.000000E+00
  in kB     -25.41112   -69.64484    -3.28512    38.30752    -0.00247    -0.00427
  largest force 6.4 meV/Å
point 9
DAV:   9    -0.293831353118E+03    0.67857E-06   -0.43078E-06 14340   0.231E-02
   1 F= -.29383135E+03 E0= -.29383135E+03  d E =0.000000E+00
  in kB     -22.24203   -66.77912    -0.14974    38.57025     0.00617     0.01070
  largest force 4.0 meV/Å
point 10
DAV:   9    -0.293831164027E+03    0.24782E-06   -0.40615E-06 14430   0.207E-02
   1 F= -.29383116E+03 E0= -.29383116E+03  d E =0.000000E+00
  in kB     -27.11105   -71.31732    -5.00743    38.28376     0.00157     0.00273
  largest force 4.5 meV/Å
point 11
DAV:   9    -0.293831093234E+03    0.34311E-06   -0.27658E-06 11700   0.547E-02
   1 F= -.29383109E+03 E0= -.29383109E+03  d E =0.000000E+00
  in kB     -25.14142   -69.87313    -2.95050    38.73881     0.01098     0.01903
  largest force 28.2 meV/Å
point 12
DAV:   9    -0.293831219496E+03   -0.35246E-06   -0.21539E-06 10710   0.142E-02
   1 F= -.29383122E+03 E0= -.29383122E+03  d E =0.000000E+00
  in kB     -25.37101   -69.79659    -3.21127    38.47368     0.00614     0.01063
  largest force 10.0 meV/Å
point 13
DAV:  10    -0.293831245035E+03   -0.46106E-06   -0.26281E-06 11820   0.165E-02
   1 F= -.29383125E+03 E0= -.29383125E+03  d E =0.000000E+00
  in kB     -24.41330   -68.77616    -2.34150    38.41936     0.00020     0.00035
  largest force 3.7 meV/Å
```

The last point's cell, positions and forces are:

```
  volume of cell :      536.24
      direct lattice vectors                 reciprocal lattice vectors
    -1.844042371 -3.606964999 -0.004906917    -0.254701929 -0.147052231  0.019034332
     2.201702139 -3.813459878 -0.000000003     0.240899480 -0.123145677 -0.009517166
     2.007427136  1.158988598 35.815674386    -0.000034895 -0.000020147  0.027923344

 POSITION                                       TOTAL-FORCE (eV/Angst)
 -----------------------------------------------------------------------------------
      0.51887     -2.24274     25.75727         0.000889      0.000513     -0.000032
      2.33715     -1.19295     23.57618        -0.000892     -0.000515      0.001006
      2.32879     -1.19778     27.94465        -0.000602     -0.000348     -0.000860
     -0.04868     -2.57041      1.77314        -0.000824     -0.000476     -0.002074
     -0.09403     -2.59660      8.24721         0.001623      0.000937     -0.001977
      0.15102     -4.99742     13.92124        -0.001320     -0.000762      0.001610
      0.19740     -2.42834     17.90160         0.001347      0.000778      0.000981
      2.52330     -3.62778     24.38824         0.000643      0.000371     -0.000271
      2.23185     -1.25375     30.39106         0.000572      0.000330      0.001109
      2.51762     -3.63106     27.13016         0.000486      0.000280      0.000599
      2.25439     -1.24073     21.12853         0.000133      0.000077     -0.001143
      2.21143     -3.80785     17.14497        -0.001864     -0.001076      0.001584
      0.22406     -2.41294     20.36274        -0.002495     -0.001440      0.002316
      0.16837     -2.44510     33.61051         0.001202      0.000694      0.000121
      0.19980     -2.42695     31.14971        -0.002691     -0.001553     -0.001771
      0.14035     -5.00358      1.01345         0.001649      0.000952     -0.001103
     -0.06198     -2.57809     10.70371        -0.000067     -0.000038      0.001329
      2.18052     -3.82569     34.36910        -0.001586     -0.000916     -0.002313
      1.92129     -3.97536      7.48390        -0.001698     -0.000980      0.001013
      1.92238     -3.97472      4.99631         0.000233      0.000135     -0.000413
     -0.09107     -2.59489      4.22935         0.002199      0.001269      0.001812
      2.18214     -3.82476     14.68413         0.001271      0.000734      0.000098
      0.12498     -5.01246     11.46101         0.001790      0.001033     -0.001621
 -----------------------------------------------------------------------------------
    total drift:                                0.007882      0.004055      0.000580
```

Step 4:

```
point 1
DAV:  97    -0.292838585538E+03   -0.27932E-07   -0.74505E-06 20790   0.341E-02
   1 F= -.29283859E+03 E0= -.29283859E+03  d E =0.000000E+00
  in kB     -15.71640   -70.13668    10.44559    47.12935     0.03613     0.06259
  largest force 35.8 meV/Å
point 2
DAV:  26    -0.292793726441E+03   -0.83529E-06   -0.16049E-06 11520   0.107E-02
   1 F= -.29279373E+03 E0= -.29279373E+03  d E =0.000000E+00
  in kB     -29.83403   -80.98528    -4.80903    44.29828     0.00981     0.01700
  largest force 68.7 meV/Å
point 3
DAV:  19    -0.292752679715E+03    0.39882E-06   -0.80701E-07 10620   0.132E-02
   1 F= -.29275268E+03 E0= -.29275268E+03  d E =0.000000E+00
  in kB     -41.44642   -91.76185   -15.98368    43.57444    -0.04166    -0.07215
  largest force 61.1 meV/Å
point 4
DAV:  21    -0.292800850509E+03    0.52457E-06   -0.29861E-07  9675   0.101E-02
   1 F= -.29280085E+03 E0= -.29280085E+03  d E =0.000000E+00
  in kB     -38.71650   -89.93115   -13.10580    44.35318    -0.03418    -0.05920
  largest force 49.9 meV/Å
point 5
DAV:  16    -0.292811732781E+03    0.73182E-07   -0.20352E-06 11520   0.144E-02
   1 F= -.29281173E+03 E0= -.29281173E+03  d E =0.000000E+00
  in kB     -35.52969   -89.81063    -7.50722    47.00867    -0.03657    -0.06335
  largest force 155.5 meV/Å
point 6
DAV:  18    -0.292820365904E+03    0.25029E-06   -0.40476E-07  9630   0.156E-02
   1 F= -.29282037E+03 E0= -.29282037E+03  d E =0.000000E+00
  in kB     -33.18745   -87.73391    -4.85340    47.23861    -0.00800    -0.01386
  largest force 79.0 meV/Å
point 7
DAV:  15    -0.292824459319E+03   -0.50182E-07   -0.10110E-05 18600   0.274E-02
   1 F= -.29282446E+03 E0= -.29282446E+03  d E =0.000000E+00
  in kB     -32.98498   -87.27719    -5.97405    47.01844     0.02065     0.03577
  largest force 24.1 meV/Å
point 8
DAV:  89    -0.292824461476E+03    0.27008E-06   -0.72310E-07 11160   0.113E-02
   1 F= -.29282446E+03 E0= -.29282446E+03  d E =0.000000E+00
  in kB     -38.67469   -92.72014   -11.82850    46.80474    -0.02405    -0.04164
  largest force 39.8 meV/Å
point 9
DAV:  18    -0.292824786390E+03    0.12477E-06   -0.10639E-06 11025   0.196E-02
   1 F= -.29282479E+03 E0= -.29282479E+03  d E =0.000000E+00
  in kB     -24.15908   -80.89949     3.37062    49.13864    -0.03001    -0.05196
  largest force 44.8 meV/Å
point 10
DAV:  18    -0.292836735039E+03   -0.62091E-06   -0.19345E-06 10935   0.292E-02
   1 F= -.29283674E+03 E0= -.29283674E+03  d E =0.000000E+00
  in kB     -26.92096   -82.10074     0.29292    47.78709     0.04423     0.07661
  largest force 18.0 meV/Å
point 11
DAV:  14    -0.292838932979E+03   -0.46314E-06   -0.66704E-06 19485   0.240E-02
   1 F= -.29283893E+03 E0= -.29283893E+03  d E =0.000000E+00
  in kB     -25.87584   -81.02488     1.54927    47.76047     0.04138     0.07168
  largest force 38.8 meV/Å
point 12
DAV:  38    -0.292709596506E+03    0.41044E-06   -0.95478E-06 14400   0.767E-02
   1 F= -.29270960E+03 E0= -.29270960E+03  d E =0.000000E+00
  in kB     -32.18566   -79.84636    -5.69388    41.27538    -0.33063    -0.57266
  largest force 111.6 meV/Å
point 13
DAV:  16    -0.292825915074E+03   -0.12255E-06   -0.80248E-07 11850   0.144E-02
   1 F= -.29282592E+03 E0= -.29282592E+03  d E =0.000000E+00
  in kB     -34.71524   -86.75622    -8.24581    45.06882    -0.07635    -0.13224
  largest force 28.9 meV/Å
point 14
DAV:  19    -0.292836944234E+03    0.74617E-06   -0.22834E-06 12975   0.474E-02
   1 F= -.29283694E+03 E0= -.29283694E+03  d E =0.000000E+00
  in kB     -34.19320   -87.34991    -6.95199    46.03506    -0.08420    -0.14583
  largest force 20.5 meV/Å
point 15
DAV:  14    -0.292838030968E+03   -0.74746E-06   -0.54478E-06 15885   0.145E-02
   1 F= -.29283803E+03 E0= -.29283803E+03  d E =0.000000E+00
  in kB     -31.07501   -84.46617    -3.88548    46.23810    -0.05434    -0.09411
  largest force 12.1 meV/Å
point 16
DAV:  14    -0.292838886217E+03   -0.36909E-06   -0.42746E-06 13620   0.253E-02
   1 F= -.29283889E+03 E0= -.29283889E+03  d E =0.000000E+00
  in kB     -30.80289   -84.67783    -3.87826    46.65706    -0.00961    -0.01663
  largest force 10.9 meV/Å
point 17
DAV:  13    -0.292839348704E+03   -0.29337E-07   -0.10463E-05 20625   0.374E-02
   1 F= -.29283935E+03 E0= -.29283935E+03  d E =0.000000E+00
  in kB     -28.93027   -83.31717    -2.15621    47.10043     0.02727     0.04724
  largest force 15.1 meV/Å
point 18
DAV:  11    -0.292839439586E+03   -0.62460E-06   -0.62870E-06 17385   0.296E-02
   1 F= -.29283944E+03 E0= -.29283944E+03  d E =0.000000E+00
  in kB     -31.39412   -85.44303    -4.47175    46.80774     0.00932     0.01615
  largest force 7.1 meV/Å
point 19
DAV:  13    -0.292839461378E+03    0.11042E-05   -0.38787E-06 13470   0.520E-02
   1 F= -.29283946E+03 E0= -.29283946E+03  d E =0.000000E+00
  in kB     -29.86702   -84.08391    -2.89016    46.95321     0.01187     0.02057
  largest force 4.9 meV/Å
```

The last point's cell, positions and forces are:

```
  volume of cell :      543.46
      direct lattice vectors                 reciprocal lattice vectors
    -1.779659000 -3.646062443 -0.007469073    -0.257456432 -0.148642543  0.019366708
     2.267753204 -3.927863698  0.000000000     0.238969492 -0.116622216 -0.009683354
     2.009698479  1.160299981 35.621941549    -0.000053982 -0.000031167  0.028076646

 POSITION                                       TOTAL-FORCE (eV/Angst)
 -----------------------------------------------------------------------------------
      0.71149     -2.20780     25.61360         0.000878      0.000507      0.001079
      0.68124     -4.84384     23.44347         0.003018      0.001743      0.001392
      2.45251     -1.20262     27.78534         0.003838      0.002216      0.002181
     -0.06893     -2.65837      1.75819        -0.001117     -0.000645     -0.000323
     -0.13364     -2.69573      8.19553        -0.001821     -0.001051     -0.001462
      0.20837     -5.11685     13.85231         0.000411      0.000238     -0.001414
      0.27308     -2.46091     17.79748         0.000968      0.000559     -0.001149
      2.71477     -3.66978     24.25492         0.001037      0.000599      0.000220
      2.32436     -1.27661     30.22938         0.000309      0.000179      0.003529
      2.70964     -3.67274     26.97693         0.001438      0.000830     -0.000035
      0.56430     -4.91135     20.99901         0.001784      0.001030      0.000378
      2.28510     -3.91785     17.06006         0.000652      0.000376     -0.000892
      0.30930     -2.44000     20.25911         0.000378      0.000218     -0.000534
      0.24166     -2.47905     33.43121        -0.000434     -0.000251      0.001620
      0.28708     -2.45283     30.96837         0.000278      0.000161      0.001723
      0.19044     -5.12720      1.01343        -0.000191     -0.000110      0.002842
     -0.08836     -2.66959     10.65214        -0.000213     -0.000123     -0.001221
      2.25003     -3.93809     34.17395        -0.002040     -0.001178     -0.001244
      1.87527     -4.15446      7.45334        -0.002824     -0.001631      0.000382
      1.87965     -4.15194      4.96435        -0.003653     -0.002109     -0.002122
     -0.12706     -2.69193      4.21597        -0.002572     -0.001485      0.000813
      2.24461     -3.94123     14.59837         0.000503      0.000291     -0.003098
      0.16808     -5.14011     11.39139        -0.000627     -0.000362     -0.002664
 -----------------------------------------------------------------------------------
    total drift:                                0.006508      0.003798      0.001212
```

Step 5:

```
point 1
DAV:  99    -0.291672112013E+03   -0.44655E-06   -0.10231E-06  9570   0.107E-02
   1 F= -.29167211E+03 E0= -.29167211E+03  d E =0.000000E+00
  in kB     -32.10076   -92.93715    -1.53662    52.68586     0.08372     0.14501
  largest force 61.5 meV/Å
point 2
DAV:  14    -0.291673371037E+03   -0.94336E-06   -0.99595E-06 18450   0.686E-02
   1 F= -.29167337E+03 E0= -.29167337E+03  d E =0.000000E+00
  in kB     -32.68594   -93.35379    -2.70977    52.53990    -0.01352    -0.02341
  largest force 13.7 meV/Å
point 3
DAV:  11    -0.291673449898E+03    0.74053E-06   -0.21806E-06 10605   0.583E-02
   1 F= -.29167345E+03 E0= -.29167345E+03  d E =0.000000E+00
  in kB     -32.51869   -93.14396    -2.10533    52.50303    -0.00618    -0.01070
  largest force 3.1 meV/Å
point 4
DAV:  11    -0.291673391364E+03   -0.14079E-06   -0.72652E-07  9720   0.110E-02
   1 F= -.29167339E+03 E0= -.29167339E+03  d E =0.000000E+00
  in kB     -32.46993   -93.03219    -2.20975    52.44846     0.01019     0.01766
  largest force 8.2 meV/Å
point 5
DAV:  20    -0.291659559426E+03   -0.57333E-06   -0.95195E-06 17535   0.252E-02
   1 F= -.29165956E+03 E0= -.29165956E+03  d E =0.000000E+00
  in kB     -34.17790   -93.81106    -4.24695    51.64383     0.12153     0.21049
  largest force 69.1 meV/Å
point 6
DAV:  20    -0.291673215287E+03    0.72056E-06   -0.89780E-07  9765   0.884E-03
   1 F= -.29167322E+03 E0= -.29167322E+03  d E =0.000000E+00
  in kB     -33.45711   -93.96848    -3.30410    52.40438     0.02120     0.03673
  largest force 7.0 meV/Å
point 7
DAV:  13    -0.291673355595E+03    0.79599E-06   -0.48866E-06 14580   0.436E-02
   1 F= -.29167336E+03 E0= -.29167336E+03  d E =0.000000E+00
  in kB     -33.74681   -94.27271    -3.55705    52.41697     0.00687     0.01190
  largest force 4.4 meV/Å
point 8
DAV:   9    -0.291673435762E+03   -0.49466E-06   -0.35335E-06 13860   0.168E-02
   1 F= -.29167344E+03 E0= -.29167344E+03  d E =0.000000E+00
  in kB     -32.01970   -92.63156    -1.87550    52.49141     0.01030     0.01785
  largest force 4.3 meV/Å
point 9
DAV:  10    -0.291673329235E+03   -0.90955E-06   -0.40631E-06 10080   0.486E-02
   1 F= -.29167333E+03 E0= -.29167333E+03  d E =0.000000E+00
  in kB     -32.62355   -93.15033    -2.62572    52.41773    -0.00133    -0.00230
  largest force 12.9 meV/Å
```

The last point's cell, positions and forces are:

```
  volume of cell :      549.29
      direct lattice vectors                 reciprocal lattice vectors
    -1.710953416 -3.684952499 -0.011745342    -0.260581893 -0.150447026  0.019890844
     2.335785769 -4.045699618 -0.000000000     0.237321310 -0.110158515 -0.009945422
     2.025437333  1.169386791 35.379245286    -0.000086509 -0.000049946  0.028271763

 POSITION                                       TOTAL-FORCE (eV/Angst)
 -----------------------------------------------------------------------------------
      0.94273     -2.15285     25.44031        -0.001738     -0.001003     -0.001914
      0.91474     -4.86614     23.27032         0.000110      0.000064      0.007797
      2.60867     -1.19102     27.61121        -0.000061     -0.000035     -0.000950
     -0.10954     -2.76038      1.74187        -0.003980     -0.002298      0.005648
     -0.20772     -2.81706      8.12065        -0.001346     -0.000777      0.007554
      0.27414     -5.23599     13.75129        -0.000899     -0.000519     -0.003217
      0.37653     -2.47974     17.65071         0.000626      0.000362     -0.003751
      2.94652     -3.69309     24.09169        -0.000040     -0.000023     -0.012197
      2.44812     -1.28371     30.05253        -0.000612     -0.000353     -0.006796
      2.93595     -3.69919     26.79360        -0.000739     -0.000427      0.012889
      0.76842     -4.95062     20.82899        -0.001623     -0.000937      0.003119
      2.37995     -4.02020     16.93741        -0.000561     -0.000324      0.001607
      0.43828     -2.44409     20.11373         0.002734      0.001579     -0.006880
      0.32887     -2.50726     33.22575        -0.001399     -0.000808      0.000044
      0.40242     -2.46479     30.76309         0.000948      0.000548     -0.000284
      0.22979     -5.26160      1.02619         0.002047      0.001182     -0.004977
     -0.12829     -2.77120     10.57774         0.003005      0.001735     -0.003967
      2.32801     -4.05019     33.94373         0.001950      0.001126      0.005053
      1.79020     -4.36069      7.40791         0.001049      0.000606     -0.007644
      1.79428     -4.35834      4.91794         0.000063      0.000036      0.008642
     -0.19874     -2.81188      4.19796         0.001140      0.000658     -0.003969
      2.31918     -4.05529     14.47459         0.001327      0.000766     -0.002208
      0.20627     -5.27518     11.29007        -0.002003     -0.001156      0.006399
 -----------------------------------------------------------------------------------
    total drift:                                0.004634      0.004482      0.000179
```

Step 6:

```
point 1
DAV:  97    -0.290377643283E+03   -0.15837E-06   -0.17693E-06 11175   0.310E-02
   1 F= -.29037764E+03 E0= -.29037764E+03  d E =0.000000E+00
  in kB     -26.61446   -89.79894     5.37666    54.71937    -0.07631    -0.13217
  largest force 99.3 meV/Å
point 2
DAV:  17    -0.290371243741E+03   -0.53798E-06   -0.10714E-05 21660   0.386E-02
   1 F= -.29037124E+03 E0= -.29037124E+03  d E =0.000000E+00
  in kB     -44.24648  -107.28520   -14.53400    54.59314     0.02053     0.03555
  largest force 62.8 meV/Å
point 3
DAV:  19    -0.290390152499E+03   -0.16655E-07   -0.55724E-06 16860   0.470E-02
   1 F= -.29039015E+03 E0= -.29039015E+03  d E =0.000000E+00
  in kB     -35.15784   -98.75980    -3.04290    55.08091    -0.08046    -0.13936
  largest force 34.0 meV/Å
point 4
DAV:  22    -0.290392213109E+03    0.18637E-06   -0.37205E-07  9675   0.663E-03
   1 F= -.29039221E+03 E0= -.29039221E+03  d E =0.000000E+00
  in kB     -33.20449   -97.77697    -1.45768    55.92141     0.01417     0.02454
  largest force 23.6 meV/Å
point 5
DAV:  13    -0.290394027918E+03    0.93553E-06   -0.25088E-06 10230   0.518E-02
   1 F= -.29039403E+03 E0= -.29039403E+03  d E =0.000000E+00
  in kB     -35.11532   -99.61316    -2.70328    55.85678     0.01338     0.02318
  largest force 9.8 meV/Å
point 6
DAV:  11    -0.290393980358E+03   -0.39513E-06   -0.14626E-06  9810   0.288E-02
   1 F= -.29039398E+03 E0= -.29039398E+03  d E =0.000000E+00
  in kB     -32.87441   -97.46148    -0.87073    55.93404     0.00087     0.00151
  largest force 8.2 meV/Å
point 7
DAV:  14    -0.290393759344E+03    0.51098E-06   -0.39036E-06 13320   0.353E-02
   1 F= -.29039376E+03 E0= -.29039376E+03  d E =0.000000E+00
  in kB     -33.30714   -97.86600    -1.57594    55.90961    -0.00519    -0.00900
  largest force 30.7 meV/Å
point 8
DAV:  14    -0.290394269167E+03   -0.29726E-06   -0.47919E-06 14340   0.334E-02
   1 F= -.29039427E+03 E0= -.29039427E+03  d E =0.000000E+00
  in kB     -33.80682   -98.32519    -1.89541    55.87456    -0.00157    -0.00272
  largest force 7.3 meV/Å
point 9
DAV:  12    -0.290394592275E+03   -0.78697E-06   -0.75263E-06 15075   0.106E-01
   1 F= -.29039459E+03 E0= -.29039459E+03  d E =0.000000E+00
  in kB     -33.98652   -98.51769    -1.91846    55.88563    -0.00767    -0.01328
  largest force 6.0 meV/Å
point 10
DAV:  13    -0.290394921819E+03    0.20587E-06   -0.54833E-07  9675   0.145E-02
   1 F= -.29039492E+03 E0= -.29039492E+03  d E =0.000000E+00
  in kB     -34.39268   -98.80370    -2.09357    55.78159    -0.00269    -0.00467
  largest force 3.4 meV/Å
```

The last point's cell, positions and forces are:

```
  volume of cell :      551.69
      direct lattice vectors                 reciprocal lattice vectors
    -1.630016089 -3.719137369 -0.014774542    -0.264821738 -0.152894907  0.020363072
     2.405859410 -4.167070594 -0.000000002     0.236323846 -0.103535096 -0.010181536
     2.021953701  1.167375534 35.060675692    -0.000111596 -0.000064430  0.028530564

 POSITION                                       TOTAL-FORCE (eV/Angst)
 -----------------------------------------------------------------------------------
      1.19760     -2.08661     25.20757        -0.001733     -0.001000      0.000706
      1.17093     -4.88006     23.03858         0.000704      0.000406     -0.002049
      1.15395     -4.88986     27.36502        -0.001680     -0.000970      0.000200
     -0.16876     -2.87548      1.71624         0.000930      0.000537      0.000572
     -0.31139     -2.95783      8.04268         0.002189      0.001264      0.001379
      1.95717     -1.64807     13.65064        -0.000329     -0.000190      0.000449
      0.48183     -2.49986     17.45905        -0.001167     -0.000674     -0.001131
      3.19671     -3.71047     23.86913        -0.001663     -0.000960      0.002223
      2.58992     -1.28276     29.81494        -0.001226     -0.000708     -0.002548
      3.18509     -3.71718     26.55235        -0.000242     -0.000140     -0.000526
      1.00434     -4.97624     20.60059        -0.001918     -0.001108      0.001410
      2.46523     -4.13279     16.78706        -0.000582     -0.000336      0.001321
      0.58689     -2.43920     19.91934        -0.000358     -0.000207      0.001635
      0.41834     -2.53652     32.94804        -0.001288     -0.000744     -0.000624
      0.53569     -2.46877     30.48829         0.000722      0.000417     -0.000053
      0.26159     -5.40507      1.03032         0.000439      0.000253      0.000417
     -0.19189     -2.88884     10.49540        -0.000688     -0.000397     -0.000346
      2.39795     -4.17164     33.63235         0.000723      0.000418     -0.001152
      1.66725     -4.59351      7.35498         0.000610      0.000352     -0.000640
      1.67538     -4.58881      4.86503         0.001408      0.000813      0.000447
     -0.29698     -2.94951      4.16915         0.002958      0.001708     -0.000258
      2.38076     -4.18156     14.32640        -0.000214     -0.000123     -0.000684
      0.23056     -5.42298     11.17833         0.002406      0.001389     -0.000749
 -----------------------------------------------------------------------------------
    total drift:                               -0.010834     -0.006228      0.001287
```

The table follows the longest of each kind of bond that the unstrained crystal has, which are the contacts within 1.2 times an atom's nearest distance and under 1 Å longer than the sum of the covalent radii. Together, the steps are:

| strain (%) | stress (GPa) | energy (meV/atom) | volume (Å³/atom) | space group | longest Ga–Ge (Å) | longest Ge–Ge (Å) | longest Ge–Mg (Å) |
| --- | --- | --- | --- | --- | --- | --- | --- |
| 0.00 | 0.015 | 0.00 | 22.188 | R3m | 2.477 | 2.805 | 2.717 |
| 3.00 | 3.530 | 7.45 | 22.540 | Cm | 2.504 | 2.784 | 2.738 |
| 6.09 | 6.432 | 28.45 | 22.921 | Cm | 2.536 | 2.757 | 2.763 |
| 9.27 | 8.861 | 61.49 | 23.315 | Cm | 2.573 | 2.742 | 2.795 |
| 12.55 | 10.888 | 104.61 | 23.629 | Cm | 2.612 | 2.722 | 2.828 |
| 15.93 | 12.112 | 155.31 | 23.882 | Cm | 2.659 | 2.702 | 2.865 |
| 19.41 | 12.873 | 210.89 | 23.987 | Cm | 2.707 | 2.683 | 2.903 |

In the relaxed steps the other five stresses stay within 0.040 GPa of the unstrained cell's. The first step's rise in stress over its strain is 117.2 GPa, where the elastic tensor, calculated separately, gives 129.5 for a very small one. The work of a step is the mean of stress times volume at its two ends, times its logarithmic strain, summed over the components. Up to step 6 that comes to 209.2 meV per atom, against a rise in energy of 210.9.

The stress was at its highest in the last relaxed step, and the steps ended there, so that stress, 12.87 GPa at a strain of 19.4%, is only a lower bound on this path's strength.

### The shear on (0 0 1) along [0 −1 0]

In Cartesian axes the plane's normal is (0.00, 0.00, 1.00), and the side that it faces slides along (0.50, -0.87, 0.00). Each step adds a strain of 4% to the last cell.

Step 1:

```
point 1
DAV:  26    -0.295126040443E+03    0.10352E-06   -0.61513E-07 19815   0.609E-03
   1 F= -.29512604E+03 E0= -.29512604E+03  d E =0.000000E+00
  in kB      -0.35449    -0.32836    -1.16581     0.17334    15.34172    -8.85714
  largest force 52.5 meV/Å
point 2
DAV:  12    -0.295126568810E+03   -0.30614E-06   -0.13154E-06 17355   0.254E-02
   1 F= -.29512657E+03 E0= -.29512657E+03  d E =0.000000E+00
  in kB      -6.03793    -6.03982    -6.04732    -0.04824    15.78664    -9.12982
  largest force 18.3 meV/Å
point 3
DAV:  11    -0.295127931853E+03    0.37326E-06   -0.17686E-06 17085   0.137E-02
   1 F= -.29512793E+03 E0= -.29512793E+03  d E =0.000000E+00
  in kB      -5.26366    -5.26859    -5.40053    -0.00116    15.86817    -9.15706
  largest force 9.1 meV/Å
point 4
DAV:  21    -0.295114089818E+03   -0.95531E-06   -0.94891E-06 32955   0.239E-02
   1 F= -.29511409E+03 E0= -.29511409E+03  d E =0.000000E+00
  in kB       4.73234     4.58639     5.49884    -0.08000    16.30573    -9.41681
  largest force 26.3 meV/Å
point 5
DAV:  21    -0.295127410359E+03   -0.14005E-06   -0.10796E-06 17145   0.242E-02
   1 F= -.29512741E+03 E0= -.29512741E+03  d E =0.000000E+00
  in kB       0.41243     0.43312     0.30379     0.00182    15.91004    -9.18591
  largest force 3.6 meV/Å
point 6
DAV:  13    -0.295128030632E+03   -0.64783E-06   -0.98386E-06 34155   0.208E-02
   1 F= -.29512803E+03 E0= -.29512803E+03  d E =0.000000E+00
  in kB       1.26700     1.30205     1.20761     0.00073    15.85876    -9.14669
  largest force 4.3 meV/Å
point 7
DAV:   8    -0.295128017166E+03    0.99344E-06   -0.14842E-06 18960   0.227E-02
   1 F= -.29512802E+03 E0= -.29512802E+03  d E =0.000000E+00
  in kB      -4.76025    -4.79468    -4.86445    -0.00221    15.82894    -9.14002
  largest force 2.6 meV/Å
point 8
DAV:  11    -0.295127956387E+03   -0.10395E-05   -0.11253E-06 16860   0.132E-02
   1 F= -.29512796E+03 E0= -.29512796E+03  d E =0.000000E+00
  in kB       0.20059     0.35141     0.54105     0.02188    15.81709    -9.13669
  largest force 7.5 meV/Å
point 9
DAV:  10    -0.295128030856E+03    0.97630E-06   -0.60829E-06 25530   0.137E-01
   1 F= -.29512803E+03 E0= -.29512803E+03  d E =0.000000E+00
  in kB      -1.79537    -1.85307    -2.04208    -0.01052    15.84100    -9.14763
  largest force 3.2 meV/Å
point 10
DAV:   6    -0.295128054660E+03    0.45951E-06   -0.91476E-06 33450   0.103E-01
   1 F= -.29512805E+03 E0= -.29512805E+03  d E =0.000000E+00
  in kB      -2.70429    -2.70894    -2.75919    -0.00098    15.84938    -9.15136
  largest force 3.9 meV/Å
```

The last point's cell, positions and forces are:

```
  volume of cell :      510.32
      direct lattice vectors                 reciprocal lattice vectors
    -2.017275031 -3.487102316  0.000441253    -0.247978850 -0.143313940  0.018325035
     2.014302127 -3.485385487 -0.000000006     0.248100918 -0.143527824 -0.019083219
     2.737865714 -0.094804719 36.308031420     0.000003014  0.000001742  0.027541893

 POSITION                                       TOTAL-FORCE (eV/Angst)
 -----------------------------------------------------------------------------------
      0.50041     -3.24444     26.11523        -0.000397      0.000267      0.000012
      2.49381     -2.03531     23.86039         0.000007      0.001881     -0.000145
      2.54621     -2.12094     28.36959        -0.000763      0.001210     -0.000447
      0.04039     -2.37571      1.83369        -0.001839     -0.000135     -0.000640
      0.17899     -2.60194      8.37871         0.000286      0.003861      0.000285
      0.28476     -5.13458     14.08524         0.000264     -0.001383      0.000396
      0.34879     -2.93805     18.15526        -0.000859     -0.000538      0.000485
      2.49877     -4.37187     24.71132        -0.000233      0.000476      0.000198
      2.63573     -2.25536     30.80994         0.000090     -0.001276     -0.001952
      2.53725     -4.43502     27.51889        -0.000566      0.000611     -0.001205
      2.42075     -1.88438     21.41976        -0.000878      0.001557     -0.000030
      2.35783     -4.08437     17.34583        -0.000388     -0.000660      0.000438
      0.39891     -3.03345     20.60735        -0.000574      0.001560     -0.001315
      0.68433     -3.51848     34.07357         0.000148     -0.002198      0.000488
      0.62803     -3.42876     31.62216         0.000114     -0.001252      0.000623
      0.03010     -4.68818      1.02571        -0.001551      0.000125     -0.000237
      0.22816     -2.69951     10.82624         0.001543     -0.002860      0.000110
      2.70875     -4.69131     34.88227         0.000148     -0.001902      0.001000
      2.18783     -3.74829      7.56571         0.000852      0.003064     -0.000529
      2.12484     -3.64068      5.09518         0.001606      0.000298      0.000143
      0.10017     -2.46767      4.28183         0.001788      0.000460      0.000168
      2.30740     -3.98653     14.89390         0.000214     -0.001228      0.000657
      0.23352     -5.03844     11.63451         0.000988     -0.001938      0.001497
 -----------------------------------------------------------------------------------
    total drift:                               -0.000281     -0.010552      0.012606
```

Step 2:

```
point 1
DAV:  80    -0.294782420198E+03    0.92111E-06   -0.54215E-07 16065   0.259E-02
   1 F= -.29478242E+03 E0= -.29478242E+03  d E =0.000000E+00
  in kB      -2.92418    -2.69040    -2.86075     0.02190    29.44809   -16.84504
  largest force 67.1 meV/Å
point 2
DAV:  15    -0.294786158900E+03    0.79157E-06   -0.69333E-07 16650   0.156E-02
   1 F= -.29478616E+03 E0= -.29478616E+03  d E =0.000000E+00
  in kB      -2.58214    -2.60933    -2.82267    -0.01097    30.34742   -17.59594
  largest force 51.8 meV/Å
point 3
DAV:  11    -0.294787106826E+03    0.61261E-06   -0.73089E-07 17610   0.268E-02
   1 F= -.29478711E+03 E0= -.29478711E+03  d E =0.000000E+00
  in kB      -4.92967    -4.86912    -4.99863     0.00194    30.27216   -17.43140
  largest force 15.2 meV/Å
point 4
DAV:  13    -0.294785828586E+03    0.37529E-06   -0.34113E-06 21780   0.142E-02
   1 F= -.29478583E+03 E0= -.29478583E+03  d E =0.000000E+00
  in kB      -4.86580    -4.86271    -4.82686    -0.00338    30.16348   -17.40627
  largest force 34.7 meV/Å
point 5
DAV:  34    -0.294691658807E+03   -0.43334E-06   -0.72915E-06 24510   0.315E-02
   1 F= -.29469166E+03 E0= -.29469166E+03  d E =0.000000E+00
  in kB      21.62619    21.35237    22.77986     0.34734    30.24705   -17.07496
  largest force 195.2 meV/Å
point 6
DAV:  26    -0.294784296929E+03   -0.34037E-07   -0.40480E-06 33195   0.197E-02
   1 F= -.29478430E+03 E0= -.29478430E+03  d E =0.000000E+00
  in kB       3.41362     3.41144     3.45155     0.01843    30.32715   -17.47242
  largest force 13.8 meV/Å
point 7
DAV:  71    -0.294785822415E+03   -0.51296E-06   -0.87479E-07 15795   0.681E-02
   1 F= -.29478582E+03 E0= -.29478582E+03  d E =0.000000E+00
  in kB      -2.77143    -2.76181    -2.67287     0.01243    30.18146   -17.39102
  largest force 34.8 meV/Å
point 8
DAV:   9    -0.294786028467E+03   -0.19338E-06   -0.41676E-06 24600   0.176E-02
   1 F= -.29478603E+03 E0= -.29478603E+03  d E =0.000000E+00
  in kB      -3.58651    -3.60743    -3.65661    -0.01615    30.34359   -17.55239
  largest force 18.2 meV/Å
point 9
DAV:  12    -0.294785383430E+03   -0.44562E-06   -0.82473E-07 16110   0.138E-02
   1 F= -.29478538E+03 E0= -.29478538E+03  d E =0.000000E+00
  in kB       0.32508     0.32758     0.21607    -0.00343    30.33653   -17.51370
  largest force 12.2 meV/Å
point 10
DAV:   9    -0.294785944207E+03   -0.15666E-06   -0.24760E-06 19155   0.114E-02
   1 F= -.29478594E+03 E0= -.29478594E+03  d E =0.000000E+00
  in kB      -0.20788    -0.20709    -0.27568     0.00910    30.31398   -17.49927
  largest force 4.5 meV/Å
point 11
DAV:  45    -0.294786135504E+03    0.64186E-06   -0.48684E-07 16650   0.801E-03
   1 F= -.29478614E+03 E0= -.29478614E+03  d E =0.000000E+00
  in kB       6.47162     6.45428     6.42459    -0.00248    30.27868   -17.47824
  largest force 8.0 meV/Å
point 12
DAV:  13    -0.294776349275E+03    0.11175E-05   -0.20823E-06 21660   0.722E-02
   1 F= -.29477635E+03 E0= -.29477635E+03  d E =0.000000E+00
  in kB       1.88192     1.95586     1.82931     0.00166    29.78940   -17.22656
  largest force 11.0 meV/Å
point 13
DAV:  13    -0.294725613528E+03   -0.11252E-05   -0.10965E-05 36315   0.243E-02
   1 F= -.29472561E+03 E0= -.29472561E+03  d E =0.000000E+00
  in kB      -8.60748    -8.83531    -8.75997    -0.01333    29.33428   -16.92128
  largest force 24.9 meV/Å
point 14
DAV:  18    -0.294766100711E+03   -0.23576E-06   -0.12568E-06 16020   0.299E-02
   1 F= -.29476610E+03 E0= -.29476610E+03  d E =0.000000E+00
  in kB     -11.79674   -11.73319   -11.75182     0.00860    29.63544   -17.12190
  largest force 4.9 meV/Å
point 15
DAV:  12    -0.294773803000E+03   -0.40752E-06   -0.71965E-07 16650   0.124E-02
   1 F= -.29477380E+03 E0= -.29477380E+03  d E =0.000000E+00
  in kB     -11.01203   -10.97808   -10.99343     0.00511    29.75198   -17.18964
  largest force 5.2 meV/Å
point 16
DAV:   8    -0.294775584128E+03    0.34687E-06   -0.38819E-06 18780   0.710E-02
   1 F= -.29477558E+03 E0= -.29477558E+03  d E =0.000000E+00
  in kB      -6.69879    -6.69665    -6.73632     0.00360    29.78271   -17.19342
  largest force 4.0 meV/Å
point 17
DAV:  10    -0.294776079118E+03    0.37405E-06   -0.48882E-07 16650   0.152E-02
   1 F= -.29477608E+03 E0= -.29477608E+03  d E =0.000000E+00
  in kB      -8.15015    -8.19766    -8.20248    -0.00038    29.78517   -17.19579
  largest force 7.9 meV/Å
point 18
DAV:   9    -0.294777701402E+03   -0.45113E-06   -0.58890E-06 29130   0.215E-02
   1 F= -.29477770E+03 E0= -.29477770E+03  d E =0.000000E+00
  in kB      -8.62812    -8.74499    -8.74756    -0.00937    29.80464   -17.18576
  largest force 15.6 meV/Å
point 19
DAV:  12    -0.294782807326E+03   -0.55790E-06   -0.31081E-06 21615   0.189E-02
   1 F= -.29478281E+03 E0= -.29478281E+03  d E =0.000000E+00
  in kB     -11.14227   -11.35557   -11.38635     0.00983    29.94349   -17.25691
  largest force 23.3 meV/Å
point 20
DAV:  16    -0.294786673405E+03    0.60837E-06   -0.10656E-06 16650   0.211E-02
   1 F= -.29478667E+03 E0= -.29478667E+03  d E =0.000000E+00
  in kB      -9.82611   -10.07750   -10.14575     0.00431    30.13307   -17.37281
  largest force 23.1 meV/Å
```

The last point's cell, positions and forces are:

```
  volume of cell :      511.38
      direct lattice vectors                 reciprocal lattice vectors
    -2.024816332 -3.485757411  0.001141547    -0.247496191 -0.143109463  0.018219894
     2.010904176 -3.477695385  0.000000207     0.248066928 -0.144107269 -0.028920460
     3.459175389 -1.348991636 36.393145144     0.000007762  0.000004490  0.027477131

 POSITION                                       TOTAL-FORCE (eV/Angst)
 -----------------------------------------------------------------------------------
      0.96344     -4.16529     26.18095         0.005328      0.002291     -0.000111
      2.95221     -2.90404     23.91556        -0.012545     -0.006366     -0.017250
      3.04768     -3.07147     28.44477        -0.004948     -0.006098     -0.015428
      0.09501     -2.42467      1.84253        -0.000537      0.004191     -0.014898
      0.37638     -2.87219      8.39583         0.000295      0.002915     -0.001547
      0.57002     -5.61359     14.11320         0.000314     -0.003434     -0.001368
      0.68836     -3.54661     18.20279         0.000822      0.004332      0.010834
      2.95431     -5.25256     24.77052        -0.000932      0.011850      0.004033
      3.23830     -3.34637     30.87611         0.006854     -0.008198      0.020492
      3.02418     -5.37598     27.58973         0.010137     -0.002908     -0.002625
      2.81140     -2.60267     21.48026        -0.004119      0.007545     -0.011079
      2.69477     -4.67278     17.38542        -0.000125     -0.005830     -0.008014
      0.78320     -3.73818     20.65817         0.003642     -0.007587     -0.007317
      1.36704     -4.71059     34.14981         0.000981     -0.005008      0.013897
      1.23926     -4.53080     31.69838        -0.002656      0.007188     -0.002167
      0.06906     -4.72379      1.02689        -0.000759     -0.004282     -0.008151
      0.46831     -3.07136     10.84288         0.002599     -0.002338      0.014313
      3.40441     -5.88907     34.96716        -0.001982      0.003187      0.000974
      2.38263     -3.99786      7.57527        -0.000001     -0.002275      0.000279
      2.25668     -3.78381      5.10737         0.001850      0.002333      0.009571
      0.21969     -2.60567      4.28874        -0.000661     -0.000854      0.006434
      2.59980     -4.47952     14.93077        -0.001851      0.003829     -0.000984
      0.47330     -5.42310     11.65961        -0.001705      0.005519      0.010112
 -----------------------------------------------------------------------------------
    total drift:                               -0.007146      0.004881      0.001737
```

Step 3:

```
point 1
DAV:   5    -0.294251487193E+03   -0.14931E-05   -0.31397E-05 20205   0.239E-01
   1 F= -.29425149E+03 E0= -.29425149E+03  d E =0.000000E+00
  in kB      -2.96990    -2.76711    -2.59880    -0.16699    41.38515   -23.77303
  largest force 64.9 meV/Å
point 2
DAV:   5    -0.294251499687E+03    0.51730E-05   -0.44764E-05 19710   0.338E-01
   1 F= -.29425150E+03 E0= -.29425150E+03  d E =0.000000E+00
  in kB      -2.98792    -2.78163    -2.62238    -0.16597    41.38741   -23.77376
  largest force 65.0 meV/Å
point 3
DAV:  89    -0.294251488305E+03   -0.93460E-06   -0.10336E-06 19815   0.340E-02
   1 F= -.29425149E+03 E0= -.29425149E+03  d E =0.000000E+00
  in kB      -3.49133    -3.31766    -3.19498    -0.16896    41.39940   -23.77855
  largest force 64.3 meV/Å
point 4
DAV:  23    -0.294253522136E+03    0.82946E-06   -0.14759E-06 16800   0.307E-02
   1 F= -.29425352E+03 E0= -.29425352E+03  d E =0.000000E+00
  in kB      -2.09900    -2.18229    -2.68902     0.10393    42.05753   -24.37683
  largest force 27.9 meV/Å
point 5
DAV:  11    -0.294254126157E+03    0.37815E-06   -0.16907E-06 21465   0.402E-02
   1 F= -.29425413E+03 E0= -.29425413E+03  d E =0.000000E+00
  in kB      -2.93380    -2.99492    -3.04682     0.11970    42.04263   -24.15659
  largest force 16.3 meV/Å
point 6
DAV:  13    -0.294254211936E+03    0.96114E-06   -0.64925E-07 16650   0.358E-02
   1 F= -.29425421E+03 E0= -.29425421E+03  d E =0.000000E+00
  in kB      -2.54037    -2.56039    -2.61702    -0.06764    41.83045   -24.22901
  largest force 9.0 meV/Å
```

The last point's cell, positions and forces are:

```
  volume of cell :      510.44
      direct lattice vectors                 reciprocal lattice vectors
    -2.032707697 -3.477433897  0.002675588    -0.247166501 -0.143075171  0.018052632
     2.002961680 -3.460174407 -0.000000831     0.248385753 -0.145221819 -0.038737057
     4.167242743 -2.598411197 36.461978634     0.000018143  0.000010496  0.027424504

 POSITION                                       TOTAL-FORCE (eV/Angst)
 -----------------------------------------------------------------------------------
      1.38313     -5.10992     26.22537         0.000078      0.000357     -0.000324
      3.36345     -3.78937     23.92914         0.000769      0.005485      0.003369
      3.52046     -4.05017     28.51652         0.003406      0.002174     -0.000423
      0.17011     -2.46950      1.85845         0.001524     -0.000050     -0.002216
      0.59004     -3.10969      8.42103        -0.002013      0.000544     -0.001587
      0.84258     -6.05114     14.13604         0.000089     -0.000364      0.000235
      1.00365     -4.12158     18.23288        -0.001663     -0.000528     -0.000984
      3.36113     -6.14312     24.79986         0.000481      0.003687      0.001613
      3.84609     -4.46172     30.93448        -0.003061      0.000804      0.000110
      3.47820     -6.33950     27.64885         0.003609     -0.003409     -0.002661
      3.16301     -3.29802     21.51422         0.005281     -0.005433     -0.004779
      3.00764     -5.22391     17.40661        -0.001013      0.000382      0.002580
      1.13401     -4.41864     20.68218         0.001375      0.000985      0.001228
      2.05373     -5.91616     34.22105        -0.001534     -0.000305      0.002602
      1.85840     -5.65100     31.77121         0.000314     -0.003349      0.001684
      0.12582     -4.75467      1.03371        -0.002823     -0.001266      0.000431
      0.71344     -3.40539     10.86419        -0.000631      0.001162      0.001202
      4.10123     -7.09108     35.04722         0.000624     -0.000453     -0.002377
      2.59409     -4.21159      7.59096        -0.002670      0.000347      0.001108
      2.41371     -3.90192      5.13059        -0.001038      0.000682     -0.000560
      0.36616     -2.72702      4.30236        -0.002199     -0.000982      0.000515
      2.87448     -4.93162     14.95879         0.000634     -0.001235      0.000230
      0.71256     -5.76327     11.68897         0.000462      0.000766     -0.000997
 -----------------------------------------------------------------------------------
    total drift:                               -0.003567      0.007728     -0.010131
```

The table follows the longest of each kind of bond that the unstrained crystal has, which are the contacts within 1.2 times an atom's nearest distance and under 1 Å longer than the sum of the covalent radii. Together, the steps are:

| strain (%) | stress (GPa) | energy (meV/atom) | volume (Å³/atom) | space group | longest Ga–Ge (Å) | longest Ge–Ge (Å) | longest Ge–Mg (Å) |
| --- | --- | --- | --- | --- | --- | --- | --- |
| 0.00 | 0.000 | 0.00 | 22.188 | R3m | 2.477 | 2.805 | 2.717 |
| 4.00 | 1.830 | 5.11 | 22.188 | P1 | 2.488 | 2.809 | 2.745 |
| 7.98 | 3.478 | 19.95 | 22.234 | P1 | 2.499 | 2.823 | 2.776 |
| 11.94 | 4.834 | 43.10 | 22.193 | P1 | 2.511 | 2.858 | 2.816 |

In the relaxed steps the other five stresses stay within 0.747 GPa of the unstrained cell's. The first step's rise in stress over its strain is 45.8 GPa, where the elastic tensor, calculated separately, gives 45.9 for a very small one. The work of a step is the mean of stress times volume at its two ends, times its logarithmic strain, summed over the components. Up to step 3 that comes to 42.7 meV per atom, against a rise in energy of 43.1.

The stress was at its highest in the last relaxed step, and the steps ended there, so that stress, 4.83 GPa at a strain of 11.9%, is only a lower bound on this path's strength.

### All the loads

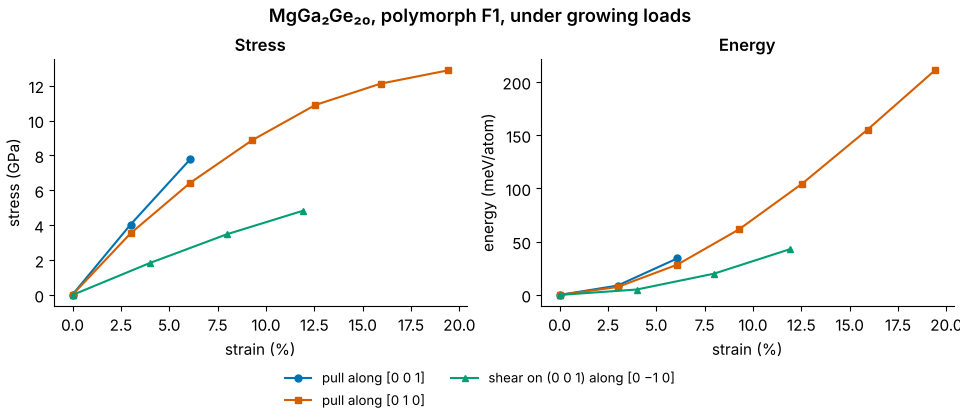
The stress (left) and the energy (right) of polymorph F1 along each load, with the other strains and the atoms relaxed at every step. A curve that ends without a peak gives only a lower bound on its strength.

In the shear on (0 0 1) along [0 −1 0], step 2 stopped short of the limits, with a force of 23 meV/Å. These strengths are for a perfect crystal at 0 K, with its symmetry kept, and along these loads alone. The weakest direction may be another, and vibrations and flaws would lower them all. Their ranges come from the steps' size alone, and leave out the k-mesh and the functional's error.

## Vibrations at the zone centre, in DFT: polymorph F1 of MgGa2Ge20

The state of this polymorph that was run is F1-1.

### The relaxed cell

Frequencies are curvatures of the energy at its minimum, and a low one moves a lot with a small error in the structure. So the cell and the atoms were relaxed again with the settings that give the forces: r²SCAN+rVV10 in our DFT code, with projector-augmented waves up to 500 eV and a mesh of 10×10×1 k-points through Γ. All the runs here are without spin polarisation or spin–orbit coupling, so what follows holds for the unpolarised crystal only. Our DFT code's steps follow, between which the energy can also shift slightly as the basis follows the cell. The aim was forces under 0.004 eV/Å and stresses under 0.01 GPa.

| Step | Energy above the lowest (meV/atom) | Largest force component (eV/Å) | Pressure (GPa) |
| --- | --- | --- | --- |
| 1 | 1.394 | 0.0662 | -1.120 |
| 2 | 0.491 | 0.0969 | -0.607 |
| 3 | 0.048 | 0.0555 | 0.063 |
| 4 | 0.002 | 0.0210 | -0.001 |
| 5 | 0.000 | 0.0016 | 0.000 |

The volume went from 22.524 to 22.159 Å³ per atom. The total energy at rest is -4153.8354 eV per atom, which compares only with runs of the same build and settings. The space group is R3m and the point group 3m. The primitive cell that it returned, averaged over that symmetry, has these vectors, as rows in Å. They fix the Cartesian axes x, y and z of every tensor below:

```
-4.0284   0.0000   0.0000
 2.0142  -3.4887   0.0000
 2.0142   1.1629  36.2654
```

The conventional cell, to whose axes a, b and c the modes' labels refer, is:

```
  4.0284    0.0000    0.0000
 -2.0142    3.4887    0.0000
  0.0000    0.0000  108.7961
```

| Atom | Fractional coordinates in the primitive cell |
| --- | --- |
| Mg1 | 0.81283 0.90641 0.71924 |
| Ga1 | 0.10484 0.55242 0.65727 |
| Ga2 | 0.18747 0.59374 0.78121 |
| Ge1 | 0.36697 0.68349 0.05046 |
| Ge2 | 0.48717 0.74359 0.23076 |
| Ge3 | 0.92533 0.46267 0.38800 |
| Ge4 | 0.66667 0.83334 0.50001 |
| Ge5 | 0.45378 0.22689 0.68067 |
| Ge6 | 0.23238 0.61619 0.84857 |
| Ge7 | 0.50521 0.25260 0.75781 |
| Ge8 | 0.05994 0.52997 0.58991 |
| Ge9 | 0.31853 0.15927 0.47780 |
| Ge10 | 0.71172 0.85586 0.56759 |
| Ge11 | 0.95898 0.97949 0.93847 |
| Ge12 | 0.91393 0.95696 0.87089 |
| Ge13 | 0.68551 0.34275 0.02826 |
| Ge14 | 0.53216 0.76608 0.29824 |
| Ge15 | 0.64046 0.32023 0.96068 |
| Ge16 | 0.13895 0.06947 0.20842 |
| Ge17 | 0.09352 0.04676 0.14028 |
| Ge18 | 0.41196 0.70598 0.11795 |
| Ge19 | 0.27348 0.13674 0.41021 |
| Ge20 | 0.88029 0.44014 0.32043 |

On the 10×10×1 k-mesh, r²SCAN+rVV10 gives this structure no gap. The levels are filled as a metal's, with a Gaussian smearing of 0.1 eV, and the frequencies can depend on both that width and the mesh. The response to an electric field wasn't calculated, as that is done here only for gaps above 0.3 eV.

### Displaced cells and force constants

Each atom that symmetry doesn't relate to an earlier one was moved by 0.015 Å, in as many directions as its site's symmetry needs, and in both senses unless symmetry turns one into the other. That takes 46 cells, where there would be 138 without symmetry. Our DFT code returned these energies in eV (at zero smearing) and forces along x, y and z in eV/Å, with the shifts in Å:

```
at rest; energy -95538.214460
Mg1 0.00015 0.00009 -0.00036
Ga1 -0.00157 -0.00091 0.00104
Ga2 -0.00090 -0.00052 -0.00038
Ge1 -0.00014 -0.00008 -0.00016
Ge2 0.00157 0.00091 -0.00002
Ge3 -0.00051 -0.00029 0.00017
Ge4 0.00039 0.00022 -0.00022
Ge5 0.00170 0.00098 -0.00160
Ge6 -0.00004 -0.00002 -0.00046
Ge7 0.00084 0.00049 0.00164
Ge8 0.00029 0.00016 0.00028
Ge9 -0.00040 -0.00023 0.00016
Ge10 -0.00058 -0.00034 0.00041
Ge11 0.00041 0.00023 0.00023
Ge12 -0.00024 -0.00014 -0.00058
Ge13 -0.00004 -0.00002 0.00012
Ge14 -0.00031 -0.00018 0.00019
Ge15 -0.00027 -0.00016 -0.00016
Ge16 -0.00122 -0.00070 0.00024
Ge17 -0.00057 -0.00033 -0.00023
Ge18 0.00061 0.00035 0.00002
Ge19 0.00062 0.00036 -0.00014
Ge20 0.00025 0.00014 -0.00018

Mg1 moved by 0.00083 0.00048 0.01497; energy -95538.213906
Mg1 -0.00383 -0.00221 -0.07246
Ga1 -0.00142 -0.00082 0.02633
Ga2 -0.00080 -0.00046 0.02539
Ge1 -0.00014 -0.00008 -0.00017
Ge2 0.00157 0.00091 -0.00006
Ge3 -0.00051 -0.00029 0.00014
Ge4 0.00039 0.00022 -0.00007
Ge5 0.00350 0.00202 0.00897
Ge6 -0.00006 -0.00004 -0.00012
Ge7 0.00283 0.00164 0.01203
Ge8 0.00027 0.00015 0.00066
Ge9 -0.00040 -0.00023 -0.00009
Ge10 -0.00059 -0.00034 0.00009
Ge11 0.00041 0.00024 0.00038
Ge12 -0.00025 -0.00014 -0.00080
Ge13 -0.00005 -0.00003 0.00017
Ge14 -0.00031 -0.00018 0.00021
Ge15 -0.00028 -0.00016 -0.00039
Ge16 -0.00121 -0.00070 0.00025
Ge17 -0.00057 -0.00033 -0.00025
Ge18 0.00060 0.00035 0.00002
Ge19 0.00062 0.00036 -0.00008
Ge20 0.00024 0.00014 -0.00017

Mg1 moved by -0.00083 -0.00048 -0.01497; energy -95538.213915
Mg1 0.00414 0.00239 0.07174
Ga1 -0.00174 -0.00100 -0.02471
Ga2 -0.00099 -0.00057 -0.02570
Ge1 -0.00015 -0.00008 -0.00014
Ge2 0.00157 0.00091 0.00002
Ge3 -0.00051 -0.00029 0.00019
Ge4 0.00039 0.00022 -0.00036
Ge5 -0.00026 -0.00015 -0.01201
Ge6 -0.00001 -0.00001 -0.00085
Ge7 -0.00101 -0.00058 -0.00892
Ge8 0.00030 0.00017 -0.00006
Ge9 -0.00040 -0.00023 0.00040
Ge10 -0.00057 -0.00033 0.00063
Ge11 0.00040 0.00023 0.00007
Ge12 -0.00024 -0.00014 -0.00026
Ge13 -0.00004 -0.00002 0.00006
Ge14 -0.00032 -0.00018 0.00017
Ge15 -0.00027 -0.00015 0.00008
Ge16 -0.00122 -0.00070 0.00022
Ge17 -0.00057 -0.00033 -0.00022
Ge18 0.00061 0.00035 0.00003
Ge19 0.00062 0.00036 -0.00019
Ge20 0.00025 0.00014 -0.00020

Ga1 moved by 0.00083 0.00048 0.01497; energy -95538.213250
Mg1 0.00029 0.00017 0.02539
Ga1 -0.00775 -0.00448 -0.16383
Ga2 -0.00075 -0.00043 0.00069
Ge1 -0.00014 -0.00008 -0.00054
Ge2 0.00156 0.00090 -0.00026
Ge3 -0.00050 -0.00029 0.00076
Ge4 0.00047 0.00027 -0.00177
Ge5 0.00748 0.00432 0.03415
Ge6 -0.00004 -0.00002 -0.00005
Ge7 0.00057 0.00033 0.00983
Ge8 0.00051 0.00029 0.08624
Ge9 -0.00040 -0.00023 0.00074
Ge10 -0.00054 -0.00031 0.01008
Ge11 0.00039 0.00023 0.00078
Ge12 -0.00023 -0.00013 -0.00145
Ge13 -0.00004 -0.00002 0.00058
Ge14 -0.00031 -0.00018 0.00064
Ge15 -0.00026 -0.00015 -0.00062
Ge16 -0.00120 -0.00070 0.00064
Ge17 -0.00054 -0.00031 -0.00065
Ge18 0.00057 0.00033 0.00019
Ge19 0.00063 0.00036 -0.00081
Ge20 0.00025 0.00014 -0.00075

Ga1 moved by -0.00083 -0.00048 -0.01497; energy -95538.213140
Mg1 0.00003 0.00002 -0.02565
Ga1 0.00420 0.00242 0.17210
Ga2 -0.00107 -0.00062 -0.00158
Ge1 -0.00014 -0.00008 0.00021
Ge2 0.00159 0.00092 0.00021
Ge3 -0.00052 -0.00030 -0.00041
Ge4 0.00031 0.00018 0.00126
Ge5 -0.00377 -0.00217 -0.03806
Ge6 -0.00004 -0.00002 -0.00080
Ge7 0.00113 0.00065 -0.00658
Ge8 0.00014 0.00008 -0.09121
Ge9 -0.00040 -0.00023 -0.00041
Ge10 -0.00064 -0.00037 -0.00955
Ge11 0.00042 0.00024 -0.00030
Ge12 -0.00026 -0.00015 0.00031
Ge13 -0.00004 -0.00003 -0.00032
Ge14 -0.00032 -0.00018 -0.00026
Ge15 -0.00029 -0.00017 0.00027
Ge16 -0.00123 -0.00071 -0.00015
Ge17 -0.00060 -0.00035 0.00016
Ge18 0.00065 0.00037 -0.00014
Ge19 0.00061 0.00035 0.00051
Ge20 0.00024 0.00014 0.00036

Ga2 moved by 0.00083 0.00048 0.01497; energy -95538.213146
Mg1 0.00026 0.00015 0.02495
Ga1 -0.00143 -0.00083 0.00224
Ga2 -0.00661 -0.00382 -0.17138
Ge1 -0.00015 -0.00009 0.00031
Ge2 0.00159 0.00092 0.00008
Ge3 -0.00052 -0.00030 -0.00034
Ge4 0.00039 0.00023 0.00035
Ge5 0.00141 0.00082 0.00661
Ge6 0.00011 0.00006 0.09100
Ge7 0.00630 0.00364 0.03808
Ge8 0.00027 0.00016 0.00062
Ge9 -0.00040 -0.00023 -0.00028
Ge10 -0.00058 -0.00034 -0.00050
Ge11 0.00050 0.00029 -0.00120
Ge12 -0.00021 -0.00012 0.00936
Ge13 -0.00003 -0.00002 -0.00052
Ge14 -0.00031 -0.00018 -0.00016
Ge15 -0.00028 -0.00016 0.00042
Ge16 -0.00123 -0.00071 -0.00019
Ge17 -0.00058 -0.00034 0.00020
Ge18 0.00063 0.00036 -0.00026
Ge19 0.00063 0.00037 0.00030
Ge20 0.00023 0.00013 0.00030

Ga2 moved by -0.00083 -0.00048 -0.01497; energy -95538.213244
Mg1 0.00002 0.00001 -0.02613
Ga1 -0.00170 -0.00098 -0.00003
Ga2 0.00518 0.00299 0.16443
Ge1 -0.00014 -0.00008 -0.00064
Ge2 0.00155 0.00090 -0.00013
Ge3 -0.00050 -0.00029 0.00069
Ge4 0.00038 0.00022 -0.00081
Ge5 0.00196 0.00113 -0.00978
Ge6 -0.00026 -0.00015 -0.08639
Ge7 -0.00491 -0.00283 -0.03409
Ge8 0.00030 0.00017 -0.00014
Ge9 -0.00039 -0.00023 0.00062
Ge10 -0.00058 -0.00033 0.00130
Ge11 0.00031 0.00018 0.00173
Ge12 -0.00027 -0.00015 -0.01024
Ge13 -0.00006 -0.00003 0.00078
Ge14 -0.00033 -0.00019 0.00054
Ge15 -0.00026 -0.00015 -0.00075
Ge16 -0.00121 -0.00070 0.00068
Ge17 -0.00056 -0.00033 -0.00068
Ge18 0.00059 0.00034 0.00031
Ge19 0.00061 0.00035 -0.00060
Ge20 0.00026 0.00015 -0.00069

Ge1 moved by 0.00083 0.00048 0.01497; energy -95538.212968
Mg1 0.00015 0.00009 -0.00038
Ga1 -0.00157 -0.00091 0.00068
Ga2 -0.00091 -0.00052 0.00007
Ge1 -0.00921 -0.00532 -0.19822
Ge2 0.00155 0.00089 0.00064
Ge3 -0.00051 -0.00030 -0.00010
Ge4 0.00039 0.00023 -0.00002
Ge5 0.00169 0.00097 -0.00140
Ge6 -0.00005 -0.00003 -0.00108
Ge7 0.00085 0.00049 0.00142
Ge8 0.00028 0.00016 0.00048
Ge9 -0.00040 -0.00023 -0.00006
Ge10 -0.00058 -0.00034 0.00019
Ge11 0.00035 0.00020 0.00274
Ge12 -0.00027 -0.00015 0.00002
Ge13 0.00850 0.00491 0.07989
Ge14 -0.00030 -0.00017 -0.00021
Ge15 -0.00035 -0.00020 0.00903
Ge16 -0.00104 -0.00060 -0.00123
Ge17 -0.00059 -0.00034 0.00945
Ge18 0.00116 0.00067 0.09789
Ge19 0.00063 0.00036 0.00011
Ge20 0.00025 0.00015 0.00009

Ge1 moved by -0.00083 -0.00048 -0.01497; energy -95538.213024
Mg1 0.00015 0.00009 -0.00036
Ga1 -0.00158 -0.00091 0.00142
Ga2 -0.00090 -0.00052 -0.00087
Ge1 0.00931 0.00538 0.19064
Ge2 0.00159 0.00092 -0.00066
Ge3 -0.00050 -0.00029 0.00042
Ge4 0.00038 0.00022 -0.00042
Ge5 0.00171 0.00099 -0.00178
Ge6 -0.00003 -0.00002 0.00014
Ge7 0.00084 0.00049 0.00187
Ge8 0.00029 0.00017 0.00006
Ge9 -0.00040 -0.00023 0.00038
Ge10 -0.00058 -0.00034 0.00063
Ge11 0.00046 0.00027 -0.00234
Ge12 -0.00022 -0.00013 -0.00119
Ge13 -0.00891 -0.00514 -0.07839
Ge14 -0.00033 -0.00019 0.00058
Ge15 -0.00020 -0.00011 -0.00957
Ge16 -0.00138 -0.00080 0.00173
Ge17 -0.00053 -0.00031 -0.00956
Ge18 -0.00002 -0.00001 -0.09191
Ge19 0.00062 0.00036 -0.00038
Ge20 0.00024 0.00014 -0.00044

Ge2 moved by 0.00083 0.00048 0.01497; energy -95538.212958
Mg1 0.00016 0.00009 -0.00041
Ga1 -0.00160 -0.00092 0.00080
Ga2 -0.00096 -0.00055 -0.00027
Ge1 -0.00017 -0.00010 0.00047
Ge2 -0.00740 -0.00427 -0.19999
Ge3 -0.00035 -0.00020 -0.00086
Ge4 0.00039 0.00023 0.00003
Ge5 0.00172 0.00099 -0.00149
Ge6 -0.00004 -0.00002 -0.00061
Ge7 0.00090 0.00052 0.00162
Ge8 0.00029 0.00017 0.00050
Ge9 -0.00038 -0.00022 -0.00028
Ge10 -0.00059 -0.00034 0.00013
Ge11 0.00042 0.00024 -0.00007
Ge12 -0.00026 -0.00015 -0.00034
Ge13 -0.00002 -0.00001 -0.00040
Ge14 0.00024 0.00014 0.09819
Ge15 -0.00029 -0.00017 0.00002
Ge16 0.00726 0.00419 0.07894
Ge17 -0.00071 -0.00041 0.00997
Ge18 0.00057 0.00033 0.00414
Ge19 0.00061 0.00035 0.00041
Ge20 0.00019 0.00011 0.00950

Ge2 moved by -0.00083 -0.00048 -0.01497; energy -95538.212998
Mg1 0.00014 0.00008 -0.00033
Ga1 -0.00155 -0.00089 0.00123
Ga2 -0.00085 -0.00049 -0.00045
Ge1 -0.00012 -0.00007 -0.00083
Ge2 0.01097 0.00633 0.19246
Ge3 -0.00067 -0.00039 0.00120
Ge4 0.00038 0.00022 -0.00045
Ge5 0.00167 0.00097 -0.00168
Ge6 -0.00005 -0.00003 -0.00032
Ge7 0.00079 0.00045 0.00165
Ge8 0.00028 0.00016 0.00006
Ge9 -0.00042 -0.00024 0.00060
Ge10 -0.00057 -0.00033 0.00068
Ge11 0.00039 0.00023 0.00054
Ge12 -0.00023 -0.00013 -0.00082
Ge13 -0.00006 -0.00004 0.00064
Ge14 -0.00095 -0.00055 -0.09185
Ge15 -0.00026 -0.00015 -0.00031
Ge16 -0.01006 -0.00581 -0.07707
Ge17 -0.00045 -0.00026 -0.01076
Ge18 0.00066 0.00038 -0.00399
Ge19 0.00063 0.00036 -0.00067
Ge20 0.00032 0.00019 -0.00953

Ge3 moved by 0.00083 0.00048 0.01497; energy -95538.213028
Mg1 0.00015 0.00009 -0.00038
Ga1 -0.00159 -0.00092 0.00165
Ga2 -0.00092 -0.00053 -0.00092
Ge1 -0.00015 -0.00009 -0.00041
Ge2 0.00175 0.00101 -0.00106
Ge3 -0.00999 -0.00577 -0.19018
Ge4 0.00033 0.00019 0.00243
Ge5 0.00171 0.00099 -0.00186
Ge6 -0.00004 -0.00003 -0.00021
Ge7 0.00085 0.00049 0.00187
Ge8 0.00028 0.00016 -0.00035
Ge9 -0.00047 -0.00027 0.00956
Ge10 -0.00060 -0.00035 0.00099
Ge11 0.00042 0.00024 0.00045
Ge12 -0.00024 -0.00014 -0.00081
Ge13 -0.00003 -0.00002 0.00039
Ge14 -0.00040 -0.00023 0.00923
Ge15 -0.00028 -0.00016 -0.00040
Ge16 -0.00124 -0.00071 0.00073
Ge17 -0.00054 -0.00031 -0.00074
Ge18 0.00060 0.00035 0.00021
Ge19 0.00951 0.00549 0.07882
Ge20 0.00090 0.00052 0.09098

Ge3 moved by -0.00083 -0.00048 -0.01497; energy -95538.212974
Mg1 0.00015 0.00009 -0.00033
Ga1 -0.00156 -0.00090 0.00048
Ga2 -0.00089 -0.00051 0.00011
Ge1 -0.00014 -0.00008 0.00011
Ge2 0.00139 0.00080 0.00100
Ge3 0.00856 0.00494 0.19769
Ge4 0.00045 0.00026 -0.00279
Ge5 0.00169 0.00097 -0.00136
Ge6 -0.00004 -0.00002 -0.00070
Ge7 0.00084 0.00048 0.00139
Ge8 0.00030 0.00017 0.00092
Ge9 -0.00032 -0.00018 -0.00901
Ge10 -0.00056 -0.00032 -0.00016
Ge11 0.00040 0.00023 0.00001
Ge12 -0.00024 -0.00014 -0.00034
Ge13 -0.00005 -0.00003 -0.00016
Ge14 -0.00024 -0.00014 -0.00920
Ge15 -0.00027 -0.00015 0.00009
Ge16 -0.00120 -0.00069 -0.00029
Ge17 -0.00061 -0.00035 0.00029
Ge18 0.00061 0.00035 -0.00020
Ge19 -0.00791 -0.00457 -0.08033
Ge20 -0.00034 -0.00020 -0.09721

Ge4 moved by 0.00083 0.00048 0.01497; energy -95538.212980
Mg1 0.00015 0.00009 -0.00020
Ga1 -0.00148 -0.00085 -0.00044
Ga2 -0.00091 -0.00053 0.00019
Ge1 -0.00015 -0.00008 0.00004
Ge2 0.00157 0.00090 0.00022
Ge3 -0.00058 -0.00033 0.00273
Ge4 -0.00864 -0.00499 -0.19628
Ge5 0.00173 0.00100 -0.00105
Ge6 -0.00005 -0.00003 -0.00079
Ge7 0.00088 0.00051 0.00091
Ge8 0.00028 0.00016 0.01007
Ge9 0.00811 0.00468 0.07962
Ge10 -0.00004 -0.00002 0.09640
Ge11 0.00040 0.00023 -0.00004
Ge12 -0.00023 -0.00014 -0.00025
Ge13 -0.00004 -0.00002 -0.00011
Ge14 -0.00032 -0.00019 -0.00035
Ge15 -0.00027 -0.00015 0.00007
Ge16 -0.00122 -0.00071 -0.00008
Ge17 -0.00057 -0.00033 0.00006
Ge18 0.00060 0.00035 -0.00018
Ge19 0.00055 0.00032 0.00913
Ge20 0.00023 0.00013 0.00030

Ge4 moved by -0.00083 -0.00048 -0.01497; energy -95538.213045
Mg1 0.00015 0.00009 -0.00049
Ga1 -0.00167 -0.00096 0.00259
Ga2 -0.00089 -0.00052 -0.00098
Ge1 -0.00014 -0.00008 -0.00035
Ge2 0.00158 0.00091 -0.00025
Ge3 -0.00045 -0.00026 -0.00250
Ge4 0.00984 0.00568 0.18882
Ge5 0.00166 0.00096 -0.00213
Ge6 -0.00003 -0.00002 -0.00013
Ge7 0.00081 0.00047 0.00234
Ge8 0.00030 0.00017 -0.00915
Ge9 -0.00927 -0.00535 -0.07816
Ge10 -0.00119 -0.00069 -0.08980
Ge11 0.00041 0.00024 0.00050
Ge12 -0.00025 -0.00015 -0.00089
Ge13 -0.00005 -0.00003 0.00035
Ge14 -0.00031 -0.00018 0.00071
Ge15 -0.00028 -0.00016 -0.00038
Ge16 -0.00121 -0.00070 0.00055
Ge17 -0.00057 -0.00033 -0.00053
Ge18 0.00061 0.00035 0.00022
Ge19 0.00069 0.00040 -0.00965
Ge20 0.00027 0.00015 -0.00068

Ge5 moved by 0.00083 0.00048 0.01497; energy -95538.213649
Mg1 0.00211 0.00122 0.01030
Ga1 0.00391 0.00226 0.03744
Ga2 -0.00116 -0.00067 0.00807
Ge1 -0.00015 -0.00009 0.00004
Ge2 0.00158 0.00091 0.00009
Ge3 -0.00052 -0.00030 -0.00009
Ge4 0.00042 0.00024 0.00034
Ge5 -0.00614 -0.00355 -0.08248
Ge6 0.00010 0.00006 -0.00274
Ge7 0.00124 0.00071 0.01963
Ge8 0.00049 0.00028 0.00746
Ge9 -0.00041 -0.00024 -0.00010
Ge10 -0.00067 -0.00039 0.00126
Ge11 0.00045 0.00026 -0.00050
Ge12 -0.00030 -0.00017 0.00125
Ge13 -0.00003 -0.00002 -0.00020
Ge14 -0.00031 -0.00018 0.00003
Ge15 -0.00030 -0.00017 0.00023
Ge16 -0.00122 -0.00070 0.00011
Ge17 -0.00060 -0.00035 -0.00009
Ge18 0.00065 0.00038 -0.00005
Ge19 0.00063 0.00037 0.00002
Ge20 0.00023 0.00013 -0.00003

Ge5 moved by -0.00083 -0.00048 -0.01497; energy -95538.214067
Mg1 -0.00165 -0.00095 -0.01068
Ga1 -0.00741 -0.00428 -0.03477
Ga2 -0.00068 -0.00039 -0.00831
Ge1 -0.00014 -0.00008 -0.00034
Ge2 0.00156 0.00090 -0.00011
Ge3 -0.00050 -0.00029 0.00041
Ge4 0.00035 0.00020 -0.00075
Ge5 0.00973 0.00562 0.07728
Ge6 -0.00017 -0.00010 0.00177
Ge7 0.00048 0.00028 -0.01548
Ge8 0.00009 0.00005 -0.00716
Ge9 -0.00039 -0.00022 0.00040
Ge10 -0.00050 -0.00029 -0.00063
Ge11 0.00037 0.00021 0.00093
Ge12 -0.00019 -0.00011 -0.00226
Ge13 -0.00005 -0.00003 0.00042
Ge14 -0.00032 -0.00018 0.00033
Ge15 -0.00025 -0.00015 -0.00051
Ge16 -0.00121 -0.00070 0.00035
Ge17 -0.00054 -0.00031 -0.00037
Ge18 0.00057 0.00033 0.00009
Ge19 0.00061 0.00035 -0.00028
Ge20 0.00026 0.00015 -0.00033

Ge6 moved by 0.00083 0.00048 0.01497; energy -95538.213114
Mg1 0.00013 0.00008 -0.00007
Ga1 -0.00158 -0.00091 0.00141
Ga2 -0.00067 -0.00039 0.08555
Ge1 -0.00015 -0.00009 -0.00076
Ge2 0.00158 0.00091 -0.00016
Ge3 -0.00051 -0.00029 0.00041
Ge4 0.00038 0.00022 -0.00055
Ge5 0.00181 0.00105 -0.00382
Ge6 -0.00912 -0.00527 -0.18046
Ge7 0.00104 0.00060 0.00887
Ge8 0.00030 0.00017 -0.00012
Ge9 -0.00039 -0.00023 0.00040
Ge10 -0.00058 -0.00034 0.00079
Ge11 0.00040 0.00023 0.00996
Ge12 0.00840 0.00485 0.07599
Ge13 -0.00005 -0.00003 0.00075
Ge14 -0.00032 -0.00019 0.00037
Ge15 -0.00035 -0.00020 0.00205
Ge16 -0.00122 -0.00071 0.00052
Ge17 -0.00058 -0.00033 -0.00057
Ge18 0.00060 0.00035 0.00026
Ge19 0.00062 0.00036 -0.00039
Ge20 0.00026 0.00015 -0.00043

Ge6 moved by -0.00083 -0.00048 -0.01497; energy -95538.213048
Mg1 0.00017 0.00010 -0.00079
Ga1 -0.00157 -0.00091 0.00066
Ga2 -0.00106 -0.00061 -0.09183
Ge1 -0.00013 -0.00008 0.00047
Ge2 0.00157 0.00090 0.00013
Ge3 -0.00051 -0.00030 -0.00008
Ge4 0.00040 0.00023 0.00011
Ge5 0.00157 0.00091 0.00070
Ge6 0.00864 0.00499 0.18600
Ge7 0.00063 0.00037 -0.00577
Ge8 0.00027 0.00015 0.00067
Ge9 -0.00041 -0.00023 -0.00008
Ge10 -0.00058 -0.00034 0.00000
Ge11 0.00041 0.00024 -0.00928
Ge12 -0.00855 -0.00493 -0.07816
Ge13 -0.00003 -0.00002 -0.00050
Ge14 -0.00031 -0.00018 0.00001
Ge15 -0.00019 -0.00011 -0.00226
Ge16 -0.00121 -0.00070 -0.00005
Ge17 -0.00057 -0.00033 0.00010
Ge18 0.00061 0.00035 -0.00022
Ge19 0.00062 0.00036 0.00012
Ge20 0.00024 0.00014 0.00007

Ge7 moved by 0.00083 0.00048 0.01497; energy -95538.214069
Mg1 0.00198 0.00114 0.00994
Ga1 -0.00184 -0.00106 0.00899
Ga2 0.00485 0.00280 0.03541
Ge1 -0.00014 -0.00008 -0.00037
Ge2 0.00156 0.00090 -0.00003
Ge3 -0.00050 -0.00029 0.00040
Ge4 0.00042 0.00025 -0.00092
Ge5 0.00211 0.00122 0.01551
Ge6 0.00015 0.00009 0.00698
Ge7 -0.00718 -0.00415 -0.07724
Ge8 0.00042 0.00024 -0.00195
Ge9 -0.00042 -0.00024 0.00051
Ge10 -0.00061 -0.00035 0.00209
Ge11 0.00043 0.00025 0.00075
Ge12 -0.00030 -0.00018 0.00047
Ge13 -0.00004 -0.00002 0.00027
Ge14 -0.00032 -0.00019 0.00028
Ge15 -0.00027 -0.00016 -0.00041
Ge16 -0.00121 -0.00070 0.00033
Ge17 -0.00055 -0.00032 -0.00033
Ge18 0.00057 0.00033 0.00011
Ge19 0.00062 0.00036 -0.00042
Ge20 0.00027 0.00015 -0.00036

Ge7 moved by -0.00083 -0.00048 -0.01497; energy -95538.213647
Mg1 -0.00183 -0.00106 -0.01102
Ga1 -0.00126 -0.00073 -0.00743
Ga2 -0.00632 -0.00365 -0.03677
Ge1 -0.00015 -0.00009 0.00008
Ge2 0.00158 0.00091 -0.00001
Ge3 -0.00051 -0.00030 -0.00009
Ge4 0.00035 0.00020 0.00051
Ge5 0.00124 0.00072 -0.01958
Ge6 -0.00024 -0.00014 -0.00765
Ge7 0.00868 0.00501 0.08252
Ge8 0.00014 0.00008 0.00256
Ge9 -0.00038 -0.00022 -0.00023
Ge10 -0.00055 -0.00032 -0.00143
Ge11 0.00038 0.00022 -0.00031
Ge12 -0.00018 -0.00010 -0.00143
Ge13 -0.00004 -0.00003 -0.00004
Ge14 -0.00031 -0.00018 0.00009
Ge15 -0.00027 -0.00016 0.00011
Ge16 -0.00122 -0.00070 0.00013
Ge17 -0.00060 -0.00035 -0.00012
Ge18 0.00064 0.00037 -0.00007
Ge19 0.00062 0.00036 0.00017
Ge20 0.00023 0.00013 0.00001

Ge8 moved by 0.00083 0.00048 0.01497; energy -95538.213045
Mg1 0.00014 0.00008 0.00007
Ga1 -0.00142 -0.00082 0.09252
Ga2 -0.00092 -0.00053 0.00000
Ge1 -0.00014 -0.00008 0.00005
Ge2 0.00156 0.00090 0.00020
Ge3 -0.00052 -0.00030 -0.00048
Ge4 0.00038 0.00022 0.00928
Ge5 0.00190 0.00109 0.00580
Ge6 -0.00002 -0.00001 -0.00085
Ge7 0.00098 0.00056 -0.00066
Ge8 -0.00837 -0.00483 -0.18622
Ge9 -0.00048 -0.00028 0.00227
Ge10 0.00770 0.00445 0.07801
Ge11 0.00040 0.00023 -0.00010
Ge12 -0.00025 -0.00014 -0.00017
Ge13 -0.00004 -0.00002 -0.00014
Ge14 -0.00032 -0.00018 -0.00011
Ge15 -0.00027 -0.00016 0.00008
Ge16 -0.00121 -0.00070 0.00000
Ge17 -0.00058 -0.00034 -0.00001
Ge18 0.00062 0.00036 -0.00013
Ge19 0.00061 0.00035 0.00046
Ge20 0.00024 0.00014 0.00012

Ge8 moved by -0.00083 -0.00048 -0.01497; energy -95538.213116
Mg1 0.00017 0.00010 -0.00066
Ga1 -0.00180 -0.00104 -0.08492
Ga2 -0.00090 -0.00052 -0.00075
Ge1 -0.00014 -0.00008 -0.00037
Ge2 0.00158 0.00091 -0.00024
Ge3 -0.00050 -0.00029 0.00079
Ge4 0.00039 0.00023 -0.00994
Ge5 0.00151 0.00087 -0.00883
Ge6 -0.00006 -0.00004 -0.00006
Ge7 0.00072 0.00041 0.00385
Ge8 0.00938 0.00541 0.18031
Ge9 -0.00032 -0.00019 -0.00206
Ge10 -0.00925 -0.00534 -0.07618
Ge11 0.00041 0.00024 0.00056
Ge12 -0.00024 -0.00014 -0.00095
Ge13 -0.00004 -0.00003 0.00038
Ge14 -0.00031 -0.00018 0.00049
Ge15 -0.00027 -0.00016 -0.00039
Ge16 -0.00122 -0.00070 0.00047
Ge17 -0.00056 -0.00032 -0.00045
Ge18 0.00059 0.00034 0.00018
Ge19 0.00063 0.00036 -0.00074
Ge20 0.00025 0.00015 -0.00048

Ge9 moved by 0.00083 0.00048 0.01497; energy -95538.213043
Mg1 0.00015 0.00009 -0.00059
Ga1 -0.00159 -0.00092 0.00164
Ga2 -0.00091 -0.00052 -0.00085
Ge1 -0.00015 -0.00008 -0.00037
Ge2 0.00161 0.00093 -0.00046
Ge3 -0.00060 -0.00034 0.00929
Ge4 0.00926 0.00535 0.07807
Ge5 0.00169 0.00098 -0.00186
Ge6 -0.00003 -0.00002 -0.00021
Ge7 0.00084 0.00048 0.00199
Ge8 0.00020 0.00012 0.00249
Ge9 -0.00987 -0.00570 -0.18901
Ge10 -0.00063 -0.00036 0.01023
Ge11 0.00041 0.00024 0.00046
Ge12 -0.00025 -0.00015 -0.00083
Ge13 -0.00004 -0.00002 0.00033
Ge14 -0.00034 -0.00020 0.00065
Ge15 -0.00027 -0.00016 -0.00036
Ge16 -0.00123 -0.00071 0.00050
Ge17 -0.00057 -0.00033 -0.00054
Ge18 0.00062 0.00036 0.00024
Ge19 0.00127 0.00074 0.09051
Ge20 0.00042 0.00024 -0.00132

Ge9 moved by -0.00083 -0.00048 -0.01497; energy -95538.212979
Mg1 0.00016 0.00009 -0.00010
Ga1 -0.00156 -0.00090 0.00050
Ga2 -0.00090 -0.00052 0.00005
Ge1 -0.00014 -0.00008 0.00007
Ge2 0.00153 0.00088 0.00042
Ge3 -0.00044 -0.00025 -0.00930
Ge4 -0.00813 -0.00469 -0.07971
Ge5 0.00170 0.00098 -0.00135
Ge6 -0.00005 -0.00003 -0.00070
Ge7 0.00085 0.00049 0.00125
Ge8 0.00037 0.00022 -0.00185
Ge9 0.00866 0.00500 0.19647
Ge10 -0.00053 -0.00031 -0.00920
Ge11 0.00041 0.00023 0.00000
Ge12 -0.00023 -0.00013 -0.00031
Ge13 -0.00005 -0.00003 -0.00010
Ge14 -0.00029 -0.00017 -0.00029
Ge15 -0.00027 -0.00016 0.00005
Ge16 -0.00121 -0.00070 -0.00005
Ge17 -0.00057 -0.00033 0.00008
Ge18 0.00060 0.00034 -0.00021
Ge19 0.00003 0.00002 -0.09665
Ge20 0.00007 0.00004 0.00092

Ge10 moved by 0.00083 0.00048 0.01497; energy -95538.213100
Mg1 0.00014 0.00008 -0.00059
Ga1 -0.00155 -0.00090 0.01102
Ga2 -0.00090 -0.00052 -0.00132
Ge1 -0.00014 -0.00008 -0.00038
Ge2 0.00157 0.00091 -0.00029
Ge3 -0.00052 -0.00030 0.00073
Ge4 0.00100 0.00057 0.08998
Ge5 0.00163 0.00094 -0.00064
Ge6 -0.00004 -0.00002 -0.00005
Ge7 0.00080 0.00046 0.00336
Ge8 0.00895 0.00517 0.07687
Ge9 -0.00046 -0.00027 0.00969
Ge10 -0.00989 -0.00571 -0.18634
Ge11 0.00041 0.00024 0.00056
Ge12 -0.00025 -0.00014 -0.00111
Ge13 -0.00005 -0.00003 0.00037
Ge14 -0.00032 -0.00018 0.00045
Ge15 -0.00028 -0.00016 -0.00041
Ge16 -0.00121 -0.00070 0.00052
Ge17 -0.00057 -0.00033 -0.00051
Ge18 0.00061 0.00035 0.00021
Ge19 0.00078 0.00045 -0.00141
Ge20 0.00028 0.00016 -0.00069

Ge10 moved by -0.00083 -0.00048 -0.01497; energy -95538.212959
Mg1 0.00016 0.00009 -0.00004
Ga1 -0.00160 -0.00092 -0.00862
Ga2 -0.00091 -0.00053 0.00048
Ge1 -0.00015 -0.00009 0.00006
Ge2 0.00157 0.00091 0.00026
Ge3 -0.00050 -0.00029 -0.00042
Ge4 -0.00015 -0.00009 -0.09622
Ge5 0.00177 0.00102 -0.00253
Ge6 -0.00004 -0.00003 -0.00084
Ge7 0.00089 0.00051 -0.00017
Ge8 -0.00801 -0.00462 -0.07732
Ge9 -0.00035 -0.00020 -0.00975
Ge10 0.00829 0.00479 0.19411
Ge11 0.00040 0.00023 -0.00009
Ge12 -0.00024 -0.00014 -0.00003
Ge13 -0.00004 -0.00002 -0.00013
Ge14 -0.00031 -0.00018 -0.00008
Ge15 -0.00027 -0.00016 0.00009
Ge16 -0.00122 -0.00071 -0.00005
Ge17 -0.00058 -0.00033 0.00004
Ge18 0.00061 0.00035 -0.00017
Ge19 0.00046 0.00027 0.00108
Ge20 0.00022 0.00012 0.00031

Ge11 moved by 0.00083 0.00048 0.01497; energy -95538.213047
Mg1 0.00015 0.00009 -0.00022
Ga1 -0.00160 -0.00092 0.00159
Ga2 -0.00082 -0.00048 -0.00188
Ge1 -0.00020 -0.00012 0.00243
Ge2 0.00157 0.00091 -0.00032
Ge3 -0.00051 -0.00030 0.00038
Ge4 0.00038 0.00022 -0.00049
Ge5 0.00174 0.00101 -0.00230
Ge6 -0.00005 -0.00003 0.00898
Ge7 0.00089 0.00051 0.00216
Ge8 0.00027 0.00016 -0.00005
Ge9 -0.00039 -0.00023 0.00039
Ge10 -0.00057 -0.00033 0.00072
Ge11 -0.00901 -0.00520 -0.18873
Ge12 0.00036 0.00021 0.08960
Ge13 -0.00011 -0.00006 0.00972
Ge14 -0.00031 -0.00018 0.00042
Ge15 0.00856 0.00494 0.07808
Ge16 -0.00122 -0.00071 0.00057
Ge17 -0.00058 -0.00034 -0.00085
Ge18 0.00059 0.00034 0.00059
Ge19 0.00063 0.00036 -0.00037
Ge20 0.00024 0.00014 -0.00043

Ge11 moved by -0.00083 -0.00048 -0.01497; energy -95538.212978
Mg1 0.00015 0.00009 -0.00053
Ga1 -0.00155 -0.00090 0.00051
Ga2 -0.00099 -0.00057 0.00105
Ge1 -0.00008 -0.00005 -0.00266
Ge2 0.00157 0.00091 0.00028
Ge3 -0.00051 -0.00029 -0.00006
Ge4 0.00039 0.00023 0.00005
Ge5 0.00165 0.00095 -0.00087
Ge6 -0.00005 -0.00003 -0.01027
Ge7 0.00080 0.00046 0.00110
Ge8 0.00030 0.00017 0.00060
Ge9 -0.00041 -0.00023 -0.00007
Ge10 -0.00060 -0.00034 0.00008
Ge11 0.00944 0.00545 0.19623
Ge12 -0.00078 -0.00045 -0.09655
Ge13 0.00003 0.00002 -0.00924
Ge14 -0.00032 -0.00018 -0.00004
Ge15 -0.00878 -0.00507 -0.07954
Ge16 -0.00121 -0.00070 -0.00011
Ge17 -0.00056 -0.00032 0.00040
Ge18 0.00062 0.00036 -0.00053
Ge19 0.00062 0.00036 0.00010
Ge20 0.00025 0.00015 0.00007

Ge12 moved by 0.00083 0.00048 0.01497; energy -95538.212955
Mg1 0.00014 0.00008 -0.00068
Ga1 -0.00155 -0.00090 0.00019
Ga2 -0.00087 -0.00050 0.00926
Ge1 -0.00016 -0.00009 0.00046
Ge2 0.00158 0.00091 0.00022
Ge3 -0.00051 -0.00029 -0.00007
Ge4 0.00040 0.00023 0.00010
Ge5 0.00164 0.00095 0.00020
Ge6 0.00826 0.00477 0.07712
Ge7 0.00077 0.00044 0.00257
Ge8 0.00030 0.00017 0.00065
Ge9 -0.00041 -0.00024 -0.00010
Ge10 -0.00060 -0.00034 -0.00014
Ge11 0.00094 0.00054 0.09621
Ge12 -0.00913 -0.00527 -0.19426
Ge13 0.00012 0.00007 -0.00113
Ge14 -0.00032 -0.00018 -0.00003
Ge15 -0.00031 -0.00018 0.00977
Ge16 -0.00122 -0.00070 -0.00011
Ge17 -0.00058 -0.00033 0.00009
Ge18 0.00064 0.00037 -0.00046
Ge19 0.00062 0.00036 0.00011
Ge20 0.00025 0.00015 0.00004

Ge12 moved by -0.00083 -0.00048 -0.01497; energy -95538.213103
Mg1 0.00016 0.00009 -0.00014
Ga1 -0.00160 -0.00092 0.00196
Ga2 -0.00094 -0.00054 -0.01034
Ge1 -0.00012 -0.00007 -0.00074
Ge2 0.00156 0.00090 -0.00025
Ge3 -0.00051 -0.00030 0.00040
Ge4 0.00038 0.00022 -0.00054
Ge5 0.00175 0.00101 -0.00332
Ge6 -0.00868 -0.00501 -0.07703
Ge7 0.00092 0.00053 0.00068
Ge8 0.00028 0.00016 -0.00013
Ge9 -0.00039 -0.00023 0.00042
Ge10 -0.00057 -0.00033 0.00094
Ge11 -0.00019 -0.00011 -0.08994
Ge12 0.00904 0.00522 0.18615
Ge13 -0.00020 -0.00012 0.00142
Ge14 -0.00031 -0.00018 0.00041
Ge15 -0.00022 -0.00013 -0.00970
Ge16 -0.00122 -0.00070 0.00058
Ge17 -0.00057 -0.00033 -0.00055
Ge18 0.00057 0.00033 0.00051
Ge19 0.00062 0.00036 -0.00039
Ge20 0.00024 0.00014 -0.00041

Ge13 moved by 0.00083 0.00048 0.01497; energy -95538.213033
Mg1 0.00015 0.00009 -0.00030
Ga1 -0.00158 -0.00091 0.00150
Ga2 -0.00089 -0.00051 -0.00104
Ge1 0.00872 0.00504 0.07836
Ge2 0.00159 0.00092 -0.00054
Ge3 -0.00051 -0.00030 0.00044
Ge4 0.00040 0.00023 -0.00045
Ge5 0.00171 0.00099 -0.00191
Ge6 -0.00005 -0.00003 0.00016
Ge7 0.00085 0.00049 0.00178
Ge8 0.00028 0.00016 0.00002
Ge9 -0.00041 -0.00024 0.00037
Ge10 -0.00058 -0.00033 0.00065
Ge11 0.00033 0.00019 0.00955
Ge12 -0.00009 -0.00005 -0.00187
Ge13 -0.00950 -0.00549 -0.18973
Ge14 -0.00032 -0.00018 0.00043
Ge15 0.00038 0.00022 0.09060
Ge16 -0.00126 -0.00073 0.00084
Ge17 -0.00064 -0.00037 0.00240
Ge18 0.00054 0.00031 0.00968
Ge19 0.00062 0.00036 -0.00038
Ge20 0.00025 0.00014 -0.00054

Ge13 moved by -0.00083 -0.00048 -0.01497; energy -95538.212974
Mg1 0.00015 0.00009 -0.00042
Ga1 -0.00157 -0.00091 0.00060
Ga2 -0.00092 -0.00053 0.00026
Ge1 -0.00869 -0.00502 -0.07992
Ge2 0.00155 0.00089 0.00050
Ge3 -0.00051 -0.00029 -0.00011
Ge4 0.00038 0.00022 0.00001
Ge5 0.00168 0.00097 -0.00129
Ge6 -0.00003 -0.00002 -0.00109
Ge7 0.00084 0.00048 0.00148
Ge8 0.00029 0.00017 0.00053
Ge9 -0.00039 -0.00023 -0.00005
Ge10 -0.00059 -0.00034 0.00016
Ge11 0.00047 0.00027 -0.00942
Ge12 -0.00040 -0.00023 0.00068
Ge13 0.00903 0.00522 0.19715
Ge14 -0.00031 -0.00018 -0.00006
Ge15 -0.00086 -0.00050 -0.09676
Ge16 -0.00117 -0.00068 -0.00034
Ge17 -0.00050 -0.00029 -0.00279
Ge18 0.00068 0.00039 -0.00939
Ge19 0.00062 0.00036 0.00011
Ge20 0.00025 0.00014 0.00018

Ge14 moved by 0.00083 0.00048 0.01497; energy -95538.213025
Mg1 0.00015 0.00008 -0.00034
Ga1 -0.00157 -0.00090 0.00150
Ga2 -0.00087 -0.00050 -0.00074
Ge1 -0.00012 -0.00007 -0.00054
Ge2 0.00221 0.00128 0.09204
Ge3 -0.00057 -0.00033 0.00948
Ge4 0.00038 0.00022 -0.00074
Ge5 0.00169 0.00098 -0.00175
Ge6 -0.00004 -0.00002 -0.00028
Ge7 0.00081 0.00047 0.00173
Ge8 0.00028 0.00016 -0.00002
Ge9 -0.00042 -0.00024 0.00064
Ge10 -0.00058 -0.00033 0.00067
Ge11 0.00040 0.00023 0.00046
Ge12 -0.00024 -0.00014 -0.00080
Ge13 -0.00005 -0.00003 0.00035
Ge14 -0.00982 -0.00567 -0.19086
Ge15 -0.00027 -0.00015 -0.00039
Ge16 -0.00127 -0.00073 0.00955
Ge17 -0.00041 -0.00024 -0.00170
Ge18 0.00059 0.00034 0.00066
Ge19 0.00055 0.00032 0.00256
Ge20 0.00916 0.00529 0.07852

Ge14 moved by -0.00083 -0.00048 -0.01497; energy -95538.212963
Mg1 0.00016 0.00009 -0.00038
Ga1 -0.00158 -0.00091 0.00062
Ga2 -0.00094 -0.00054 -0.00005
Ge1 -0.00017 -0.00010 0.00025
Ge2 0.00100 0.00058 -0.09801
Ge3 -0.00044 -0.00025 -0.00893
Ge4 0.00040 0.00023 0.00032
Ge5 0.00170 0.00098 -0.00146
Ge6 -0.00004 -0.00002 -0.00064
Ge7 0.00088 0.00051 0.00153
Ge8 0.00029 0.00017 0.00057
Ge9 -0.00038 -0.00022 -0.00030
Ge10 -0.00059 -0.00034 0.00014
Ge11 0.00041 0.00024 0.00000
Ge12 -0.00025 -0.00014 -0.00035
Ge13 -0.00003 -0.00002 -0.00014
Ge14 0.00877 0.00506 0.19852
Ge15 -0.00028 -0.00016 0.00008
Ge16 -0.00118 -0.00068 -0.00944
Ge17 -0.00074 -0.00043 0.00122
Ge18 0.00062 0.00036 -0.00063
Ge19 0.00069 0.00040 -0.00276
Ge20 -0.00830 -0.00479 -0.08014

Ge15 moved by 0.00083 0.00048 0.01497; energy -95538.212977
Mg1 0.00015 0.00009 -0.00062
Ga1 -0.00157 -0.00091 0.00062
Ga2 -0.00091 -0.00053 0.00017
Ge1 -0.00021 -0.00012 0.00932
Ge2 0.00155 0.00090 0.00016
Ge3 -0.00051 -0.00029 -0.00008
Ge4 0.00038 0.00022 0.00001
Ge5 0.00168 0.00097 -0.00122
Ge6 -0.00012 -0.00007 0.00165
Ge7 0.00083 0.00048 0.00139
Ge8 0.00029 0.00017 0.00050
Ge9 -0.00039 -0.00023 -0.00004
Ge10 -0.00059 -0.00034 0.00015
Ge11 0.00892 0.00515 0.07963
Ge12 -0.00030 -0.00017 0.00905
Ge13 0.00054 0.00031 0.09673
Ge14 -0.00032 -0.00018 -0.00005
Ge15 -0.00933 -0.00539 -0.19655
Ge16 -0.00117 -0.00068 -0.00028
Ge17 -0.00058 -0.00034 0.00030
Ge18 0.00077 0.00045 -0.00101
Ge19 0.00062 0.00036 0.00007
Ge20 0.00025 0.00015 0.00009

Ge15 moved by -0.00083 -0.00048 -0.01497; energy -95538.213043
Mg1 0.00015 0.00009 -0.00014
Ga1 -0.00158 -0.00091 0.00151
Ga2 -0.00089 -0.00052 -0.00101
Ge1 -0.00006 -0.00004 -0.00928
Ge2 0.00159 0.00092 -0.00017
Ge3 -0.00051 -0.00029 0.00041
Ge4 0.00039 0.00023 -0.00045
Ge5 0.00171 0.00099 -0.00195
Ge6 0.00004 0.00002 -0.00266
Ge7 0.00086 0.00049 0.00190
Ge8 0.00028 0.00016 0.00004
Ge9 -0.00041 -0.00023 0.00036
Ge10 -0.00058 -0.00033 0.00066
Ge11 -0.00843 -0.00487 -0.07799
Ge12 -0.00020 -0.00011 -0.01042
Ge13 -0.00069 -0.00040 -0.09063
Ge14 -0.00031 -0.00018 0.00042
Ge15 0.00916 0.00529 0.18910
Ge16 -0.00126 -0.00073 0.00075
Ge17 -0.00056 -0.00032 -0.00074
Ge18 0.00044 0.00025 0.00108
Ge19 0.00062 0.00036 -0.00034
Ge20 0.00024 0.00014 -0.00045

Ge16 moved by 0.00083 0.00048 0.01497; energy -95538.213065
Mg1 0.00016 0.00009 -0.00034
Ga1 -0.00163 -0.00094 0.00146
Ga2 -0.00093 -0.00054 -0.00083
Ge1 0.00001 0.00001 -0.00164
Ge2 0.01041 0.00601 0.07736
Ge3 -0.00054 -0.00031 0.00068
Ge4 0.00040 0.00023 -0.00053
Ge5 0.00176 0.00102 -0.00173
Ge6 -0.00004 -0.00002 -0.00017
Ge7 0.00087 0.00050 0.00173
Ge8 0.00028 0.00016 0.00003
Ge9 -0.00041 -0.00024 0.00043
Ge10 -0.00059 -0.00034 0.00070
Ge11 0.00041 0.00024 0.00057
Ge12 -0.00025 -0.00014 -0.00092
Ge13 -0.00006 -0.00004 0.00071
Ge14 -0.00037 -0.00021 0.00979
Ge15 -0.00025 -0.00014 -0.00067
Ge16 -0.01061 -0.00612 -0.18456
Ge17 0.00008 0.00004 0.08595
Ge18 0.00050 0.00029 0.01025
Ge19 0.00063 0.00036 -0.00075
Ge20 0.00019 0.00011 0.00248

Ge16 moved by -0.00083 -0.00048 -0.01497; energy -95538.213011
Mg1 0.00015 0.00009 -0.00037
Ga1 -0.00151 -0.00087 0.00068
Ga2 -0.00088 -0.00051 0.00001
Ge1 -0.00030 -0.00017 0.00132
Ge2 -0.00689 -0.00398 -0.07867
Ge3 -0.00048 -0.00028 -0.00035
Ge4 0.00038 0.00022 0.00010
Ge5 0.00163 0.00094 -0.00148
Ge6 -0.00004 -0.00002 -0.00074
Ge7 0.00082 0.00047 0.00154
Ge8 0.00029 0.00017 0.00051
Ge9 -0.00039 -0.00022 -0.00012
Ge10 -0.00057 -0.00033 0.00012
Ge11 0.00041 0.00024 -0.00012
Ge12 -0.00024 -0.00014 -0.00023
Ge13 -0.00002 -0.00001 -0.00048
Ge14 -0.00027 -0.00015 -0.00921
Ge15 -0.00030 -0.00017 0.00036
Ge16 0.00775 0.00447 0.19187
Ge17 -0.00118 -0.00068 -0.09195
Ge18 0.00072 0.00042 -0.01053
Ge19 0.00062 0.00036 0.00050
Ge20 0.00032 0.00018 -0.00276

Ge17 moved by 0.00083 0.00048 0.01497; energy -95538.213008
Mg1 0.00015 0.00009 -0.00038
Ga1 -0.00152 -0.00088 0.00067
Ga2 -0.00089 -0.00051 0.00001
Ge1 -0.00017 -0.00010 0.00924
Ge2 0.00144 0.00083 0.01051
Ge3 -0.00046 -0.00027 -0.00036
Ge4 0.00037 0.00022 0.00008
Ge5 0.00164 0.00095 -0.00145
Ge6 -0.00005 -0.00003 -0.00079
Ge7 0.00083 0.00048 0.00155
Ge8 0.00029 0.00016 0.00049
Ge9 -0.00038 -0.00022 -0.00015
Ge10 -0.00057 -0.00033 0.00012
Ge11 0.00039 0.00023 -0.00040
Ge12 -0.00023 -0.00014 -0.00026
Ge13 -0.00013 -0.00007 0.00267
Ge14 -0.00013 -0.00007 -0.00128
Ge15 -0.00028 -0.00016 0.00037
Ge16 -0.00060 -0.00035 0.09195
Ge17 -0.00955 -0.00551 -0.19186
Ge18 0.00907 0.00524 0.07866
Ge19 0.00060 0.00035 0.00020
Ge20 0.00020 0.00011 0.00041

Ge17 moved by -0.00083 -0.00048 -0.01497; energy -95538.213069
Mg1 0.00015 0.00009 -0.00036
Ga1 -0.00163 -0.00094 0.00147
Ga2 -0.00092 -0.00053 -0.00085
Ge1 -0.00012 -0.00007 -0.00977
Ge2 0.00169 0.00098 -0.01022
Ge3 -0.00056 -0.00032 0.00067
Ge4 0.00040 0.00023 -0.00051
Ge5 0.00175 0.00101 -0.00174
Ge6 -0.00004 -0.00002 -0.00012
Ge7 0.00086 0.00050 0.00175
Ge8 0.00028 0.00016 0.00005
Ge9 -0.00042 -0.00024 0.00047
Ge10 -0.00059 -0.00034 0.00069
Ge11 0.00042 0.00024 0.00085
Ge12 -0.00025 -0.00015 -0.00089
Ge13 0.00003 0.00002 -0.00251
Ge14 -0.00049 -0.00028 0.00165
Ge15 -0.00026 -0.00015 -0.00068
Ge16 -0.00187 -0.00108 -0.08595
Ge17 0.00880 0.00508 0.18456
Ge18 -0.00819 -0.00473 -0.07736
Ge19 0.00064 0.00037 -0.00045
Ge20 0.00029 0.00017 -0.00076

Ge18 moved by 0.00083 0.00048 0.01497; energy -95538.213000
Mg1 0.00015 0.00009 -0.00036
Ga1 -0.00156 -0.00090 0.00116
Ga2 -0.00089 -0.00051 -0.00063
Ge1 0.00048 0.00028 0.09176
Ge2 0.00151 0.00087 0.00399
Ge3 -0.00050 -0.00029 0.00036
Ge4 0.00038 0.00022 -0.00042
Ge5 0.00169 0.00097 -0.00166
Ge6 -0.00004 -0.00002 -0.00023
Ge7 0.00083 0.00048 0.00170
Ge8 0.00029 0.00017 0.00013
Ge9 -0.00039 -0.00023 0.00039
Ge10 -0.00058 -0.00034 0.00060
Ge11 0.00038 0.00022 0.00079
Ge12 -0.00021 -0.00012 -0.00106
Ge13 -0.00012 -0.00007 0.00950
Ge14 -0.00032 -0.00018 0.00086
Ge15 -0.00010 -0.00006 -0.00121
Ge16 -0.00133 -0.00077 0.01079
Ge17 0.00823 0.00475 0.07707
Ge18 -0.00875 -0.00505 -0.19236
Ge19 0.00061 0.00035 -0.00046
Ge20 0.00024 0.00014 -0.00072

Ge18 moved by -0.00083 -0.00048 -0.01497; energy -95538.212960
Mg1 0.00016 0.00009 -0.00035
Ga1 -0.00159 -0.00092 0.00087
Ga2 -0.00092 -0.00053 -0.00008
Ge1 -0.00070 -0.00040 -0.09803
Ge2 0.00161 0.00093 -0.00414
Ge3 -0.00051 -0.00030 -0.00005
Ge4 0.00040 0.00023 -0.00002
Ge5 0.00170 0.00098 -0.00153
Ge6 -0.00004 -0.00002 -0.00071
Ge7 0.00086 0.00050 0.00154
Ge8 0.00028 0.00016 0.00043
Ge9 -0.00040 -0.00023 -0.00007
Ge10 -0.00058 -0.00034 0.00021
Ge11 0.00043 0.00025 -0.00034
Ge12 -0.00028 -0.00016 -0.00008
Ge13 0.00001 0.00001 -0.00959
Ge14 -0.00031 -0.00018 -0.00043
Ge15 -0.00045 -0.00026 0.00088
Ge16 -0.00108 -0.00062 -0.00998
Ge17 -0.00904 -0.00522 -0.07893
Ge18 0.00957 0.00553 0.19988
Ge19 0.00063 0.00036 0.00018
Ge20 0.00025 0.00014 0.00035

Ge19 moved by 0.00083 0.00048 0.01497; energy -95538.212974
Mg1 0.00016 0.00009 -0.00031
Ga1 -0.00156 -0.00090 0.00039
Ga2 -0.00091 -0.00053 0.00007
Ge1 -0.00015 -0.00008 0.00009
Ge2 0.00154 0.00089 0.00051
Ge3 0.00802 0.00463 0.08036
Ge4 0.00032 0.00018 0.00935
Ge5 0.00170 0.00098 -0.00144
Ge6 -0.00005 -0.00003 -0.00071
Ge7 0.00086 0.00050 0.00134
Ge8 0.00028 0.00016 0.00089
Ge9 0.00019 0.00011 0.09667
Ge10 -0.00042 -0.00024 -0.00083
Ge11 0.00041 0.00024 0.00000
Ge12 -0.00024 -0.00014 -0.00033
Ge13 -0.00004 -0.00002 -0.00013
Ge14 -0.00038 -0.00022 0.00281
Ge15 -0.00028 -0.00016 0.00005
Ge16 -0.00122 -0.00070 -0.00039
Ge17 -0.00058 -0.00033 0.00010
Ge18 0.00060 0.00035 -0.00030
Ge19 -0.00844 -0.00487 -0.19722
Ge20 0.00017 0.00010 0.00903

Ge19 moved by -0.00083 -0.00048 -0.01497; energy -95538.213035
Mg1 0.00015 0.00009 -0.00042
Ga1 -0.00159 -0.00092 0.00171
Ga2 -0.00090 -0.00052 -0.00084
Ge1 -0.00014 -0.00008 -0.00041
Ge2 0.00160 0.00093 -0.00056
Ge3 -0.00940 -0.00542 -0.07879
Ge4 0.00047 0.00027 -0.00944
Ge5 0.00169 0.00098 -0.00174
Ge6 -0.00003 -0.00002 -0.00021
Ge7 0.00083 0.00048 0.00193
Ge8 0.00029 0.00017 -0.00032
Ge9 -0.00105 -0.00061 -0.09049
Ge10 -0.00074 -0.00043 0.00166
Ge11 0.00040 0.00023 0.00046
Ge12 -0.00025 -0.00015 -0.00082
Ge13 -0.00004 -0.00003 0.00036
Ge14 -0.00026 -0.00015 -0.00250
Ge15 -0.00027 -0.00016 -0.00036
Ge16 -0.00122 -0.00070 0.00084
Ge17 -0.00057 -0.00033 -0.00055
Ge18 0.00061 0.00035 0.00034
Ge19 0.01009 0.00583 0.18978
Ge20 0.00032 0.00019 -0.00963

Ge20 moved by 0.00083 0.00048 0.01497; energy -95538.212976
Mg1 0.00015 0.00009 -0.00035
Ga1 -0.00155 -0.00090 0.00050
Ga2 -0.00088 -0.00051 0.00009
Ge1 -0.00014 -0.00008 0.00011
Ge2 0.00150 0.00086 0.00937
Ge3 0.00008 0.00005 0.09719
Ge4 0.00036 0.00021 0.00028
Ge5 0.00168 0.00097 -0.00144
Ge6 -0.00004 -0.00002 -0.00071
Ge7 0.00083 0.00048 0.00146
Ge8 0.00029 0.00017 0.00058
Ge9 -0.00022 -0.00013 -0.00094
Ge10 -0.00055 -0.00032 -0.00010
Ge11 0.00040 0.00023 -0.00002
Ge12 -0.00024 -0.00014 -0.00035
Ge13 -0.00005 -0.00003 -0.00025
Ge14 0.00823 0.00475 0.08014
Ge15 -0.00026 -0.00015 0.00011
Ge16 -0.00129 -0.00075 0.00282
Ge17 -0.00061 -0.00035 0.00034
Ge18 0.00061 0.00035 -0.00051
Ge19 0.00054 0.00031 0.00937
Ge20 -0.00883 -0.00510 -0.19770

Ge20 moved by -0.00083 -0.00048 -0.01497; energy -95538.213023
Mg1 0.00016 0.00009 -0.00038
Ga1 -0.00160 -0.00092 0.00161
Ga2 -0.00093 -0.00054 -0.00089
Ge1 -0.00015 -0.00009 -0.00041
Ge2 0.00164 0.00095 -0.00964
Ge3 -0.00117 -0.00067 -0.09100
Ge4 0.00042 0.00024 -0.00070
Ge5 0.00172 0.00099 -0.00174
Ge6 -0.00005 -0.00003 -0.00021
Ge7 0.00086 0.00050 0.00182
Ge8 0.00029 0.00016 -0.00002
Ge9 -0.00058 -0.00033 0.00130
Ge10 -0.00062 -0.00036 0.00091
Ge11 0.00042 0.00024 0.00048
Ge12 -0.00025 -0.00014 -0.00080
Ge13 -0.00003 -0.00002 0.00048
Ge14 -0.00922 -0.00532 -0.07852
Ge15 -0.00028 -0.00016 -0.00042
Ge16 -0.00115 -0.00066 -0.00243
Ge17 -0.00054 -0.00031 -0.00081
Ge18 0.00060 0.00035 0.00055
Ge19 0.00071 0.00041 -0.00930
Ge20 0.00974 0.00563 0.19014
```

The force constants are Φ(iα, jβ) = −ΔF(jβ)/Δu(iα), with the forces at rest taken off. In the first cell the force on Mg1 changes by -0.07225 eV/Å along its shift, so its spring that way is 0.07225/0.015 = 4.817 eV/Å² from this one sense. The two senses are averaged, and symmetry supplies the other atoms.

An exact Φ is symmetric, and each row sums to zero over the atoms, since moving the whole crystal costs nothing. The raw one is asymmetric by 0.0086 eV/Å² in root mean square and 0.088 at most, and its sums miss zero by up to 0.00051. Both faults were taken out. That repair, weighted by the masses and applied to a mode's eigenvector, measures the mode's noise, which is taken as no less than the root-mean-square asymmetry divided by the mode's mean mass, weighted by the squared displacements. For the lowest mode its size is 0.000166 eV/Å²/amu, which is worth 521.47 × √0.000166 = 6.7 cm⁻¹. A mode whose frequency is under its own noise can't be told from zero.

Each site's own block of Φ gives the springs that hold it when all other atoms stand still, and the frequencies at which it would rattle alone:

| Site | Atoms | Principal springs (eV/Å²) | Lone frequencies (cm⁻¹) |
| --- | --- | --- | --- |
| Mg1 | 1 | 4.79 4.79 4.82 | 232 232 232 |
| Ga1 | 1 | 7.19 7.19 11.22 | 167 167 209 |
| Ga2 | 1 | 7.09 7.09 11.22 | 166 166 209 |
| Ge1 | 1 | 11.14 11.14 12.99 | 204 204 221 |
| Ge2 | 1 | 11.05 11.05 13.11 | 203 203 222 |
| Ge3 | 1 | 11.16 11.16 12.96 | 204 204 220 |
| Ge4 | 1 | 11.11 11.11 12.86 | 204 204 219 |
| Ge5 | 1 | 5.34 9.55 9.55 | 141 189 189 |
| Ge6 | 1 | 10.68 10.68 12.24 | 200 200 214 |
| Ge7 | 1 | 5.34 9.54 9.54 | 141 189 189 |
| Ge8 | 1 | 10.67 10.67 12.24 | 200 200 214 |
| Ge9 | 1 | 11.14 11.14 12.88 | 204 204 220 |
| Ge10 | 1 | 10.93 10.93 12.71 | 202 202 218 |
| Ge11 | 1 | 11.09 11.09 12.86 | 204 204 219 |
| Ge12 | 1 | 10.93 10.93 12.71 | 202 202 218 |
| Ge13 | 1 | 11.15 11.15 12.92 | 204 204 220 |
| Ge14 | 1 | 11.18 11.18 13.01 | 205 205 221 |
| Ge15 | 1 | 11.12 11.12 12.88 | 204 204 220 |
| Ge16 | 1 | 11.04 11.04 12.57 | 203 203 217 |
| Ge17 | 1 | 11.03 11.03 12.57 | 203 203 217 |
| Ge18 | 1 | 11.02 11.02 13.10 | 203 203 221 |
| Ge19 | 1 | 11.15 11.15 12.93 | 204 204 220 |
| Ge20 | 1 | 11.17 11.17 12.95 | 205 205 220 |

### The modes

Dividing Φ by the square roots of the two masses gives the dynamical matrix, whose eigenvalues are the squared frequencies. Three are the crystal's rigid translations, which leaves 66 optical modes. The matrix was first split by the point group's representations, so that each mode has a label however close two frequencies lie. By symmetry the optical modes are 22A1 + 22E, allowed in both Raman and infrared spectra.

For the highest mode the eigenvalue is 0.3170 eV/Å²/amu, and 521.47 × √0.3170 = 293.6 cm⁻¹. The number of atoms that take part is the inverse of the sum of the squares of their shares of the kinetic energy.

| Mode | cm⁻¹ | THz | Symmetry | Allowed in | Atoms taking part | Kinetic energy and motion |
| --- | --- | --- | --- | --- | --- | --- |
| 1 | 25.6 | 0.77 | E | Raman and infrared | 14.7 | Ge 98% |
| 2 | 26.0 | 0.78 | E | Raman and infrared | 15.1 | Ge 81%, Ga 16% |
| 3 | 43.1 | 1.29 | E | Raman and infrared | 16.0 | Ge 84% |
| 4 | 45.4 | 1.36 | E | Raman and infrared | 12.3 | Ge 99% |
| 5 | 48.8 | 1.46 | A1 | Raman and infrared | 15.1 | Ge 96% |
| 6 | 49.9 | 1.49 | A1 | Raman and infrared | 15.0 | Ge 83% |
| 7 | 54.1 | 1.62 | E | Raman and infrared | 11.5 | Ge 95% |
| 8 | 57.1 | 1.71 | E | Raman and infrared | 11.0 | Ge 99% |
| 9 | 59.0 | 1.77 | E | Raman and infrared | 9.7 | Ge 100% |
| 10 | 61.5 | 1.84 | E | Raman and infrared | 12.5 | Ge 100% |
| 11 | 61.8 | 1.85 | E | Raman and infrared | 14.7 | Ge 100% |
| 12 | 75.7 | 2.27 | E | Raman and infrared | 4.2 | Ga 56%, Ge 44% |
| 13 | 96.3 | 2.89 | A1 | Raman and infrared | 14.0 | Ge 94% |
| 14 | 97.0 | 2.91 | A1 | Raman and infrared | 15.2 | Ge 88% |
| 15 | 137.1 | 4.11 | A1 | Raman and infrared | 12.6 | Ge 98% |
| 16 | 137.6 | 4.13 | A1 | Raman and infrared | 11.7 | Ge 89% |
| 17 | 161.6 | 4.85 | A1 | Raman and infrared | 6.5 | Ge 99% |
| 18 | 170.4 | 5.11 | A1 | Raman and infrared | 16.1 | Ge 84% |
| 19 | 188.2 | 5.64 | A1 | Raman and infrared | 15.9 | Ge 83%, Ga 17% |
| 20 | 198.5 | 5.95 | A1 | Raman and infrared | 15.9 | Ge 78% |
| 21 | 206.2 | 6.18 | E | Raman and infrared | 3.7 | Ga 45%, Mg 40%; stretches Ga–Ge |
| 22 | 214.2 | 6.42 | A1 | Raman and infrared | 15.7 | Ge 90% |
| 23 | 228.7 | 6.86 | A1 | Raman and infrared | 4.3 | Ge 54%, Mg 44% |
| 24 | 246.0 | 7.37 | E | Raman and infrared | 3.9 | Ge 58%, Ga 42%; stretches Ga–Ge |
| 25 | 246.7 | 7.40 | A1 | Raman and infrared | 12.8 | Ge 85%; stretches Ge–Ge |
| 26 | 249.2 | 7.47 | A1 | Raman and infrared | 13.9 | Ge 78%, Ga 22% |
| 27 | 263.3 | 7.89 | A1 | Raman and infrared | 13.1 | Ge 71%; stretches Ge–Ge |
| 28 | 266.0 | 7.98 | A1 | Raman and infrared | 13.4 | Ge 85%, Ga 15%; stretches Ge–Ge |
| 29 | 266.3 | 7.98 | E | Raman and infrared | 3.0 | Mg 51%, Ge 39%; stretches Ga–Ge |
| 30 | 276.1 | 8.28 | A1 | Raman and infrared | 13.6 | Ge 73%, Ga 19% |
| 31 | 279.3 | 8.37 | E | Raman and infrared | 5.1 | Ge 100%; stretches Ge–Ge |
| 32 | 279.4 | 8.38 | E | Raman and infrared | 7.8 | Ge 100%; stretches Ge–Ge |
| 33 | 279.6 | 8.38 | E | Raman and infrared | 9.9 | Ge 100%; stretches Ge–Ge |
| 34 | 279.7 | 8.38 | A1 | Raman and infrared | 13.1 | Ge 94%; stretches Ge–Ge |
| 35 | 281.1 | 8.43 | E | Raman and infrared | 8.3 | Ge 100%; stretches Ge–Ge |
| 36 | 281.7 | 8.44 | E | Raman and infrared | 9.8 | Ge 100%; stretches Ge–Ge |
| 37 | 283.7 | 8.51 | E | Raman and infrared | 12.3 | Ge 100%; stretches Ge–Ge |
| 38 | 285.9 | 8.57 | E | Raman and infrared | 12.3 | Ge 100%; stretches Ge–Ge |
| 39 | 286.3 | 8.58 | A1 | Raman and infrared | 12.8 | Ge 91%; stretches Ge–Ge |
| 40 | 288.8 | 8.66 | E | Raman and infrared | 11.1 | Ge 100%; stretches Ge–Ge |
| 41 | 289.0 | 8.66 | A1 | Raman and infrared | 11.6 | Ge 99%; stretches Ge–Ge |
| 42 | 290.8 | 8.72 | E | Raman and infrared | 11.5 | Ge 100%; stretches Ge–Ge |
| 43 | 292.7 | 8.78 | A1 | Raman and infrared | 8.2 | Ge 100%; stretches Ge–Ge |
| 44 | 293.6 | 8.80 | A1 | Raman and infrared | 8.1 | Ge 100%; stretches Ge–Ge |

The eigenvectors of the lowest and highest modes follow, weighted by mass and of unit length, with one partner of any degenerate set:

| Atom | 26 cm⁻¹ (E) | 26 cm⁻¹ (E) | 43 cm⁻¹ (E) | 293 cm⁻¹ (A1) | 294 cm⁻¹ (A1) |
| --- | --- | --- | --- | --- | --- |
| Mg1 | -0.027 0.036 0.000 | -0.159 0.069 0.000 | -0.159 -0.038 0.000 | 0.000 0.000 0.023 | 0.000 0.000 -0.021 |
| Ga1 | -0.016 0.022 0.000 | -0.276 0.119 0.000 | -0.239 -0.057 0.000 | 0.000 0.000 -0.045 | 0.000 0.000 0.029 |
| Ga2 | -0.074 0.100 0.000 | -0.250 0.108 0.000 | -0.258 -0.062 0.000 | 0.000 0.000 -0.036 | 0.000 0.000 0.045 |
| Ge1 | -0.135 0.181 0.000 | 0.189 -0.081 0.000 | 0.156 0.037 0.000 | 0.000 0.000 -0.430 | 0.000 0.000 0.073 |
| Ge2 | 0.058 -0.078 0.000 | 0.255 -0.110 0.000 | -0.288 -0.069 0.000 | 0.000 0.000 -0.215 | 0.000 0.000 -0.285 |
| Ge3 | 0.174 -0.233 0.000 | 0.061 -0.026 0.000 | 0.101 0.024 0.000 | 0.000 0.000 0.048 | 0.000 0.000 0.422 |
| Ge4 | 0.164 -0.220 0.000 | -0.104 0.045 0.000 | 0.282 0.068 0.000 | 0.000 0.000 0.075 | 0.000 0.000 -0.234 |
| Ge5 | -0.024 0.032 0.000 | -0.280 0.121 0.000 | -0.253 -0.060 0.000 | 0.000 0.000 0.009 | 0.000 0.000 -0.002 |
| Ge6 | -0.164 0.220 0.000 | -0.102 0.044 0.000 | 0.076 0.018 0.000 | 0.000 0.000 0.089 | 0.000 0.000 -0.073 |
| Ge7 | -0.068 0.091 0.000 | -0.260 0.112 0.000 | -0.266 -0.064 0.000 | 0.000 0.000 0.002 | 0.000 0.000 -0.008 |
| Ge8 | 0.108 -0.145 0.000 | -0.217 0.094 0.000 | 0.175 0.042 0.000 | 0.000 0.000 0.064 | 0.000 0.000 -0.075 |
| Ge9 | 0.168 -0.225 0.000 | -0.089 0.038 0.000 | 0.280 0.067 0.000 | 0.000 0.000 -0.051 | 0.000 0.000 0.319 |
| Ge10 | 0.116 -0.156 0.000 | -0.208 0.090 0.000 | 0.193 0.046 0.000 | 0.000 0.000 -0.078 | 0.000 0.000 0.150 |
| Ge11 | -0.178 0.239 0.000 | 0.041 -0.017 0.000 | 0.238 0.057 0.000 | 0.000 0.000 0.267 | 0.000 0.000 -0.124 |
| Ge12 | -0.168 0.225 0.000 | -0.088 0.038 0.000 | 0.094 0.022 0.000 | 0.000 0.000 -0.176 | 0.000 0.000 0.104 |
| Ge13 | -0.141 0.190 0.000 | 0.177 -0.076 0.000 | 0.170 0.041 0.000 | 0.000 0.000 0.410 | 0.000 0.000 -0.112 |
| Ge14 | 0.129 -0.173 0.000 | 0.188 -0.081 0.000 | -0.175 -0.042 0.000 | 0.000 0.000 0.171 | 0.000 0.000 0.370 |
| Ge15 | -0.177 0.237 0.000 | 0.056 -0.024 0.000 | 0.242 0.058 0.000 | 0.000 0.000 -0.355 | 0.000 0.000 0.128 |
| Ge16 | 0.048 -0.064 0.000 | 0.260 -0.112 0.000 | -0.285 -0.068 0.000 | 0.000 0.000 0.237 | 0.000 0.000 0.159 |
| Ge17 | -0.054 0.073 0.000 | 0.256 -0.111 0.000 | -0.075 -0.018 0.000 | 0.000 0.000 -0.297 | 0.000 0.000 -0.059 |
| Ge18 | -0.064 0.086 0.000 | 0.252 -0.109 0.000 | -0.055 -0.013 0.000 | 0.000 0.000 0.394 | 0.000 0.000 -0.015 |
| Ge19 | 0.176 -0.236 0.000 | 0.045 -0.019 0.000 | 0.123 0.029 0.000 | 0.000 0.000 0.010 | 0.000 0.000 -0.384 |
| Ge20 | 0.136 -0.182 0.000 | 0.177 -0.076 0.000 | -0.156 -0.037 0.000 | 0.000 0.000 -0.107 | 0.000 0.000 -0.417 |

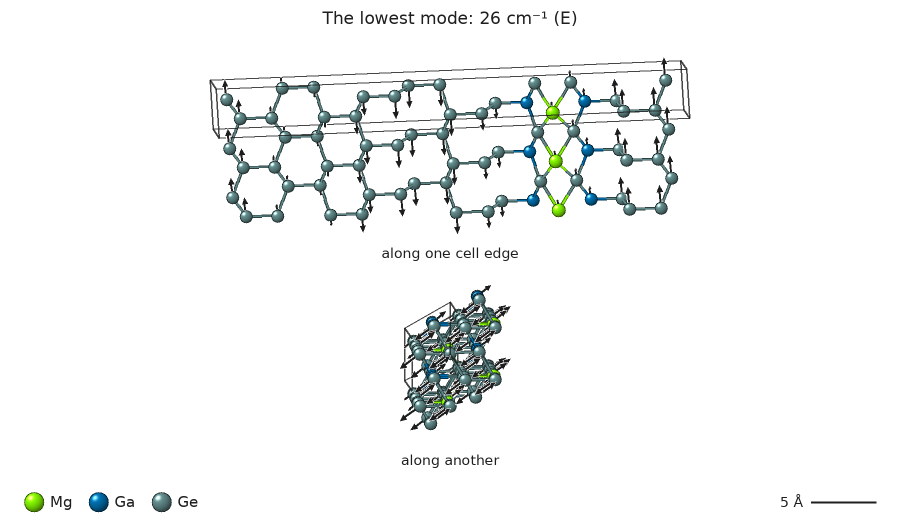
The lowest mode of polymorph F1 of MgGa2Ge20, at 26 cm⁻¹ (E). Its kinetic energy and motion: Ge 98%. One of its partners is drawn. The arrows give the atoms' displacements, much enlarged and seen along two edges of the cell. Those under 15% of the largest are left out.

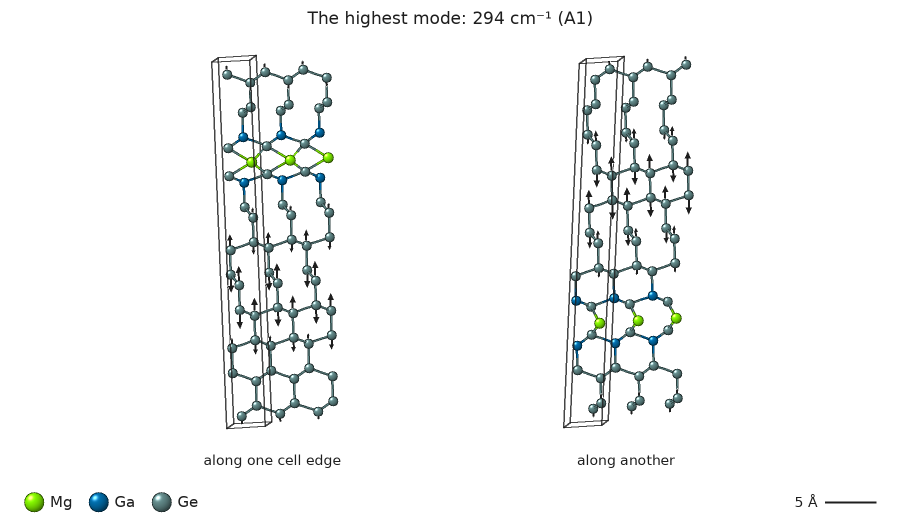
The highest mode of polymorph F1 of MgGa2Ge20, at 294 cm⁻¹ (A1). Its kinetic energy and motion: Ge 100%; stretches Ge–Ge. The arrows give the atoms' displacements, much enlarged and seen along two edges of the cell. Those under 15% of the largest are left out.

### Convergence and error bars

To test the settings, a mode was frozen in, by 0.03 Å for the atom that moves most, in both senses. The table has its normal coordinate Q in Å √amu, and the returned forces projected on it, in eV/(Å √amu). The frequency is 521.47 times the root of (F₋ − F₊)/2Q.

| Mode | k-mesh | Cutoff (eV) | Q | F₊ | F₋ | cm⁻¹ |
| --- | --- | --- | --- | --- | --- | --- |
| 26 cm⁻¹ (E) | 10×10×1 | 500 | 0.85742 | -0.002049 | 0.002058 | 25.52 |
| 26 cm⁻¹ (E) | 15×15×2 | 500 | 0.85742 | -0.002064 | 0.002067 | 25.60 |
| 26 cm⁻¹ (E) | 10×10×1 | 650 | 0.85742 | -0.002049 | 0.002058 | 25.52 |
| 294 cm⁻¹ (A1) | 10×10×1 | 500 | 0.60576 | -0.202480 | 0.178892 | 292.58 |
| 294 cm⁻¹ (A1) | 15×15×2 | 500 | 0.60576 | -0.203131 | 0.179809 | 293.18 |
| 294 cm⁻¹ (A1) | 10×10×1 | 650 | 0.60576 | -0.202579 | 0.178966 | 292.64 |

So the mode at 26 cm⁻¹ (E) moves by 0.08 for the finer mesh, 0.00 for the higher cutoff, 0.11 for freezing the mode in place of single atoms and 0.86 for the noise in the force constants, which add in quadrature to ±0.9 cm⁻¹.

So the mode at 294 cm⁻¹ (A1) moves by 0.60 for the finer mesh, 0.07 for the higher cutoff, 1.01 for freezing the mode in place of single atoms and 0.05 for the noise in the force constants, which add in quadrature to ±1.2 cm⁻¹.

The error bars are numerical, and rounded up. They leave out the functional's own error, which is usually the larger, and all effects of temperature.

### Against the learned potential

The search for structures calculated the same modes in its learned interatomic potential, which is neither PET-MAD nor PET-OMat, and returned the frequencies in the last column.

| Place | DFT (cm⁻¹) | Potential (cm⁻¹) |
| --- | --- | --- |
| 1 | 26 | 25 |
| 2 | 26 | 25 |
| 3 | 26 | 26 |
| 4 | 26 | 26 |
| 5 | 43 | 43 |
| 6 | 43 | 43 |
| 7 | 45 | 45 |
| 8 | 45 | 45 |
| 9 | 49 | 48 |
| 10 | 50 | 50 |
| 11 | 54 | 53 |
| 12 | 54 | 53 |
| 13 | 57 | 57 |
| 14 | 57 | 57 |
| 15 | 59 | 59 |
| 16 | 59 | 59 |
| 17 | 62 | 61 |
| 18 | 62 | 61 |
| 19 | 62 | 61 |
| 20 | 62 | 61 |
| 21 | 76 | 72 |
| 22 | 76 | 72 |
| 23 | 96 | 95 |
| 24 | 97 | 96 |
| 25 | 137 | 136 |
| 26 | 138 | 137 |
| 27 | 162 | 163 |
| 28 | 170 | 170 |
| 29 | 188 | 188 |
| 30 | 198 | 198 |
| 31 | 206 | 207 |
| 32 | 206 | 207 |
| 33 | 214 | 213 |
| 34 | 229 | 228 |
| 35 | 246 | 242 |
| 36 | 246 | 242 |
| 37 | 247 | 248 |
| 38 | 249 | 250 |
| 39 | 263 | 265 |
| 40 | 266 | 265 |
| 41 | 266 | 265 |
| 42 | 266 | 267 |
| 43 | 276 | 278 |
| 44 | 279 | 283 |
| 45 | 279 | 283 |
| 46 | 279 | 283 |
| 47 | 279 | 283 |
| 48 | 280 | 283 |
| 49 | 280 | 284 |
| 50 | 280 | 284 |
| 51 | 281 | 284 |
| 52 | 281 | 284 |
| 53 | 282 | 286 |
| 54 | 282 | 286 |
| 55 | 284 | 288 |
| 56 | 284 | 288 |
| 57 | 286 | 290 |
| 58 | 286 | 291 |
| 59 | 286 | 291 |
| 60 | 289 | 293 |
| 61 | 289 | 294 |
| 62 | 289 | 294 |
| 63 | 291 | 297 |
| 64 | 291 | 297 |
| 65 | 293 | 298 |
| 66 | 294 | 300 |

Paired in order of frequency, the learned potential's 66 optical modes differ from DFT's by 3 cm⁻¹ in root mean square, and by 6 at most. Above 100 cm⁻¹ the potential is 1.1% higher at the median. Its lowest is 25 cm⁻¹ and its highest 300. Each method is on its own relaxed cell.

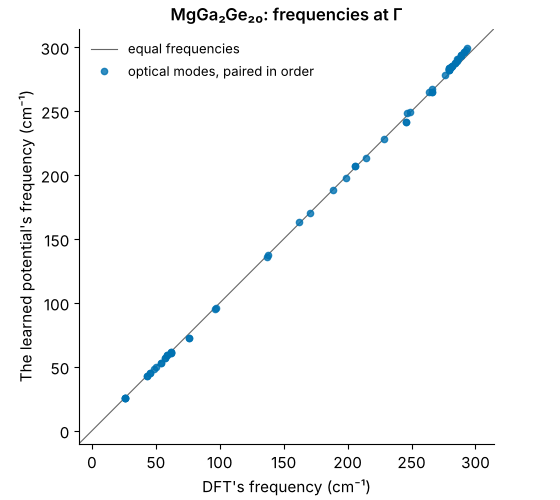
The optical frequencies at Γ of polymorph F1 of MgGa2Ge20, in the learned potential against DFT, paired in order of frequency and not by symmetry. An imaginary frequency is drawn as negative.

```
Our DFT code, r²SCAN+rVV10, a relaxation of the cell and the atoms: 23 atoms (R3m at rest), 10×10×1 k-points, 500 eV, 8 s on one NVIDIA H100 GPU
Our DFT code, r²SCAN+rVV10, the forces and stress at rest: 23 atoms (R3m at rest), 10×10×1 k-points, 500 eV, 4 s on one NVIDIA H100 GPU
Our DFT code, r²SCAN+rVV10, the forces of a displaced cell: 23 atoms (R3m at rest), 10×10×1 k-points, 500 eV, 4 s (median of 46 runs) on one NVIDIA H100 GPU
Our DFT code, r²SCAN+rVV10, the forces of a frozen mode: 23 atoms (R3m at rest), 10×10×1 k-points, 500 eV, 4 s (median of 4 runs) on one NVIDIA H100 GPU
Our DFT code, r²SCAN+rVV10, the forces of a frozen mode: 23 atoms (R3m at rest), 15×15×2 k-points, 500 eV, 10 s (median of 4 runs) on one NVIDIA H100 GPU
Our DFT code, r²SCAN+rVV10, the forces of a frozen mode: 23 atoms (R3m at rest), 10×10×1 k-points, 650 eV, 5 s (median of 4 runs) on one NVIDIA H100 GPU
```

### Limits

Only Γ was calculated, so these modes say nothing of distortions that enlarge the cell. They are harmonic, at 0 K.

## The vibrations under pressure: polymorph F1 of MgGa2Ge20

The state of this polymorph that was run is F1-1.

The modes are from r²SCAN+rVV10, in our DFT code. The log of the vibrations tells of the occupations.

Pressure shortens bonds and usually raises their frequencies, and a mode that falls instead may point to a coming distortion. The elastic constants and the atoms' shifts under strain, from strained cells, gave the cell and the atoms for a small pressure of each sign. Each of those cells then had its force constants calculated as the relaxed one had, by displacements of 0.015 Å in r²SCAN+rVV10, in our DFT code.

The relaxed cell was strained in each of the six ways, in both senses, with the atoms held at their fractional places. The stress in GPa, positive in tension, and the forces in eV/Å are from r²SCAN+rVV10 on a mesh of 11×11×1 k-points. Shears are engineering strains, and tensors are listed as xx, yy, zz, yz, xz and xy. Our DFT code returned:

```
strain xx +1%
stress 1.5713 0.3268 0.1339 0.0177 -0.0007 0.0051
Mg1 0.00014 -0.04816 -0.00042
Ga1 -0.00137 0.05389 0.03155
Ga2 -0.00084 0.05423 -0.03074
Ge1 -0.00016 0.06252 -0.04341
Ge2 0.00125 -0.06108 -0.04244
Ge3 -0.00041 0.06157 0.04271
Ge4 0.00028 -0.06205 -0.04167
Ge5 0.00141 -0.03704 0.00359
Ge6 0.00000 -0.05707 0.03903
Ge7 0.00081 -0.03734 -0.00354
Ge8 0.00023 -0.05701 -0.03924
Ge9 -0.00029 0.06255 0.04219
Ge10 -0.00048 0.06109 0.04081
Ge11 0.00041 -0.06206 0.04169
Ge12 -0.00024 0.06119 -0.04095
Ge13 0.00000 -0.06237 0.04299
Ge14 -0.00027 0.06235 0.04380
Ge15 -0.00027 0.06276 -0.04210
Ge16 -0.00096 0.06335 0.04655
Ge17 -0.00052 0.06388 -0.04635
Ge18 0.00052 -0.06161 0.04203
Ge19 0.00050 -0.06149 -0.04283
Ge20 0.00024 -0.06211 -0.04325

strain xx -1%
stress -1.7399 -0.3907 -0.1753 -0.0206 -0.0011 0.0046
Mg1 0.00004 0.05105 -0.00040
Ga1 -0.00113 -0.05880 -0.04065
Ga2 -0.00059 -0.05849 0.04138
Ge1 -0.00017 -0.06867 0.05111
Ge2 0.00168 0.06862 0.04878
Ge3 -0.00051 -0.06809 -0.05053
Ge4 0.00026 0.06852 0.05025
Ge5 0.00124 0.04076 0.00054
Ge6 0.00006 0.06301 -0.05085
Ge7 0.00066 0.04035 -0.00047
Ge8 0.00030 0.06311 0.05064
Ge9 -0.00030 -0.06888 -0.05073
Ge10 -0.00058 -0.06782 -0.04944
Ge11 0.00048 0.06861 -0.05035
Ge12 -0.00033 -0.06774 0.04936
Ge13 -0.00005 0.06827 -0.05026
Ge14 -0.00025 -0.06864 -0.05092
Ge15 -0.00035 -0.06899 0.05072
Ge16 -0.00129 -0.07047 -0.05147
Ge17 -0.00074 -0.07041 0.05134
Ge18 0.00079 0.06827 -0.04879
Ge19 0.00063 0.06802 0.05054
Ge20 0.00014 0.06841 0.05020

strain yy +1%
stress 0.3317 1.5654 0.1332 -0.0179 -0.0009 0.0046
Mg1 0.00004 0.04729 -0.00039
Ga1 -0.00110 -0.05307 0.03150
Ga2 -0.00063 -0.05280 -0.03072
Ge1 -0.00022 -0.06001 -0.04334
Ge2 0.00173 0.06008 -0.04205
Ge3 -0.00055 -0.05934 0.04283
Ge4 0.00029 0.05977 -0.04169
Ge5 0.00119 0.03676 0.00390
Ge6 0.00014 0.05462 0.03899
Ge7 0.00068 0.03639 -0.00385
Ge8 0.00031 0.05470 -0.03929
Ge9 -0.00035 -0.06016 0.04225
Ge10 -0.00059 -0.05920 0.04074
Ge11 0.00053 0.05991 0.04171
Ge12 -0.00040 -0.05913 -0.04091
Ge13 0.00000 0.05959 0.04312
Ge14 -0.00025 -0.05992 0.04364
Ge15 -0.00040 -0.06032 -0.04215
Ge16 -0.00132 -0.06194 0.04690
Ge17 -0.00085 -0.06195 -0.04666
Ge18 0.00095 0.05979 0.04173
Ge19 0.00067 0.05931 -0.04280
Ge20 0.00012 0.05963 -0.04349

strain yy -1%
stress -0.3875 -1.7415 -0.1745 0.0202 -0.0009 0.0046
Mg1 0.00011 -0.05203 -0.00044
Ga1 -0.00131 0.05994 -0.04045
Ga2 -0.00071 0.06031 0.04121
Ge1 -0.00012 0.07139 0.05103
Ge2 0.00122 -0.06978 0.04846
Ge3 -0.00036 0.07051 -0.05066
Ge4 0.00026 -0.07103 0.05022
Ge5 0.00140 -0.04131 -0.00016
Ge6 -0.00004 -0.06555 -0.05085
Ge7 0.00070 -0.04166 0.00024
Ge8 0.00021 -0.06543 0.05072
Ge9 -0.00026 0.07148 -0.05082
Ge10 -0.00045 0.06982 -0.04929
Ge11 0.00033 -0.07102 -0.05029
Ge12 -0.00018 0.06996 0.04921
Ge13 -0.00003 -0.07125 -0.05047
Ge14 -0.00027 0.07122 -0.05082
Ge15 -0.00020 0.07166 0.05081
Ge16 -0.00095 0.07202 -0.05186
Ge17 -0.00040 0.07260 0.05171
Ge18 0.00035 -0.07042 -0.04853
Ge19 0.00043 -0.07041 0.05055
Ge20 0.00027 -0.07103 0.05047

strain zz +1%
stress 0.1355 0.1288 1.7049 -0.0008 -0.0013 0.0057
Mg1 0.00008 0.00004 -0.00049
Ga1 -0.00134 -0.00078 -0.07556
Ga2 -0.00073 -0.00042 0.07618
Ge1 -0.00021 -0.00012 0.09676
Ge2 0.00179 0.00104 0.09089
Ge3 -0.00060 -0.00035 -0.09491
Ge4 0.00034 0.00019 0.09430
Ge5 0.00149 0.00086 0.01785
Ge6 0.00006 0.00003 -0.08074
Ge7 0.00078 0.00045 -0.01766
Ge8 0.00031 0.00018 0.08065
Ge9 -0.00035 -0.00020 -0.09445
Ge10 -0.00069 -0.00040 -0.09576
Ge11 0.00056 0.00033 -0.09435
Ge12 -0.00039 -0.00023 0.09561
Ge13 -0.00002 -0.00001 -0.09390
Ge14 -0.00030 -0.00017 -0.09664
Ge15 -0.00040 -0.00023 0.09476
Ge16 -0.00135 -0.00078 -0.08926
Ge17 -0.00080 -0.00046 0.08914
Ge18 0.00084 0.00049 -0.09076
Ge19 0.00071 0.00041 0.09371
Ge20 0.00023 0.00013 0.09462

strain zz -1%
stress -0.1733 -0.1782 -1.9101 -0.0003 -0.0006 0.0043
Mg1 0.00011 0.00006 -0.00037
Ga1 -0.00116 -0.00067 0.08339
Ga2 -0.00072 -0.00042 -0.08250
Ge1 -0.00014 -0.00008 -0.11010
Ge2 0.00122 0.00071 -0.10440
Ge3 -0.00037 -0.00022 0.10804
Ge4 0.00021 0.00012 -0.10641
Ge5 0.00118 0.00068 -0.02186
Ge6 0.00003 0.00002 0.08947
Ge7 0.00072 0.00042 0.02186
Ge8 0.00024 0.00014 -0.08985
Ge9 -0.00024 -0.00014 0.10738
Ge10 -0.00043 -0.00025 0.10832
Ge11 0.00039 0.00022 0.10646
Ge12 -0.00022 -0.00013 -0.10842
Ge13 -0.00003 -0.00002 0.10777
Ge14 -0.00023 -0.00013 0.11089
Ge15 -0.00026 -0.00015 -0.10758
Ge16 -0.00094 -0.00054 0.10466
Ge17 -0.00052 -0.00030 -0.10466
Ge18 0.00055 0.00032 0.10392
Ge19 0.00047 0.00027 -0.10742
Ge20 0.00016 0.00009 -0.10858

strain yz +2%
stress 0.0077 -0.0757 -0.0394 1.0834 -0.0012 0.0053
Mg1 0.00010 -0.00320 -0.00050
Ga1 -0.00122 0.08451 -0.00448
Ga2 -0.00076 -0.08139 0.00532
Ge1 -0.00017 -0.09114 0.00418
Ge2 0.00148 -0.09538 0.00372
Ge3 -0.00046 0.09413 -0.00394
Ge4 0.00019 -0.09624 0.00428
Ge5 0.00117 -0.04159 0.00015
Ge6 0.00006 0.10445 -0.00522
Ge7 0.00092 0.03860 0.00015
Ge8 0.00017 -0.10905 0.00497
Ge9 -0.00023 0.09447 -0.00390
Ge10 -0.00048 0.09978 -0.00419
Ge11 0.00048 0.09198 -0.00442
Ge12 -0.00029 -0.09578 0.00404
Ge13 -0.00001 0.09057 -0.00378
Ge14 -0.00019 0.09588 -0.00377
Ge15 -0.00033 -0.09051 0.00404
Ge16 -0.00111 0.10260 -0.00344
Ge17 -0.00065 -0.09499 0.00340
Ge18 0.00066 0.09142 -0.00392
Ge19 0.00056 -0.09438 0.00371
Ge20 0.00012 -0.09472 0.00360

strain yz -2%
stress -0.0687 0.0002 -0.0384 -1.0803 -0.0006 0.0048
Mg1 0.00010 -0.00323 -0.00038
Ga1 -0.00131 -0.08164 -0.00443
Ga2 -0.00076 0.08488 0.00504
Ge1 -0.00016 0.09636 0.00417
Ge2 0.00151 0.09155 0.00386
Ge3 -0.00051 -0.08968 -0.00410
Ge4 0.00035 0.09155 0.00444
Ge5 0.00149 0.03893 -0.00001
Ge6 0.00003 -0.10932 -0.00521
Ge7 0.00065 -0.04189 -0.00001
Ge8 0.00036 0.10445 0.00503
Ge9 -0.00037 -0.08991 -0.00406
Ge10 -0.00062 -0.09570 -0.00420
Ge11 0.00046 -0.09647 -0.00443
Ge12 -0.00032 0.10017 0.00415
Ge13 -0.00005 -0.09575 -0.00368
Ge14 -0.00035 -0.09074 -0.00391
Ge15 -0.00031 0.09515 0.00401
Ge16 -0.00117 -0.09530 -0.00352
Ge17 -0.00064 0.10294 0.00335
Ge18 0.00071 -0.09623 -0.00384
Ge19 0.00061 0.09006 0.00388
Ge20 0.00027 0.08981 0.00385

strain xz +2%
stress -0.0315 -0.0363 -0.0397 -0.0029 1.0806 0.0432
Mg1 0.00009 0.00334 -0.00055
Ga1 0.08190 -0.00286 -0.00442
Ga2 -0.08382 -0.00260 0.00540
Ge1 -0.09392 -0.00281 0.00411
Ge2 -0.09198 0.00364 0.00385
Ge3 0.09145 -0.00276 -0.00398
Ge4 -0.09372 0.00258 0.00430
Ge5 -0.03913 0.00273 -0.00006
Ge6 0.10691 0.00248 -0.00518
Ge7 0.04113 0.00266 0.00001
Ge8 -0.10657 0.00253 0.00497
Ge9 0.09199 -0.00255 -0.00388
Ge10 0.09725 -0.00261 -0.00418
Ge11 0.09469 0.00279 -0.00433
Ge12 -0.09824 -0.00252 0.00400
Ge13 0.09315 0.00257 -0.00372
Ge14 0.09314 -0.00279 -0.00382
Ge15 -0.09316 -0.00270 0.00400
Ge16 0.09783 -0.00494 -0.00347
Ge17 -0.09964 -0.00474 0.00336
Ge18 0.09449 0.00318 -0.00379
Ge19 -0.09166 0.00281 0.00376
Ge20 -0.09218 0.00260 0.00363

strain xz -2%
stress -0.0324 -0.0363 -0.0381 -0.0023 -1.0824 -0.0335
Mg1 0.00007 0.00333 -0.00034
Ga1 -0.08436 -0.00294 -0.00441
Ga2 0.08246 -0.00259 0.00488
Ge1 0.09359 -0.00280 0.00421
Ge2 0.09498 0.00366 0.00374
Ge3 -0.09241 -0.00280 -0.00407
Ge4 0.09425 0.00273 0.00443
Ge5 0.04175 0.00301 0.00010
Ge6 -0.10686 0.00247 -0.00523
Ge7 -0.03967 0.00241 0.00019
Ge8 0.10714 0.00270 0.00500
Ge9 -0.09255 -0.00269 -0.00406
Ge10 -0.09838 -0.00275 -0.00421
Ge11 -0.09378 0.00278 -0.00447
Ge12 0.09765 -0.00256 0.00416
Ge13 -0.09321 0.00253 -0.00373
Ge14 -0.09365 -0.00294 -0.00386
Ge15 0.09253 -0.00268 0.00404
Ge16 -0.10013 -0.00499 -0.00345
Ge17 0.09831 -0.00473 0.00337
Ge18 -0.09309 0.00323 -0.00395
Ge19 0.09282 0.00285 0.00383
Ge20 0.09253 0.00275 0.00381

strain xy +2%
stress -0.0557 -0.0667 -0.0121 -0.0018 0.0375 1.3106
Mg1 -0.09847 0.00217 -0.00046
Ga1 0.10942 -0.00571 -0.00314
Ga2 0.11013 -0.00537 0.00391
Ge1 0.13102 -0.00570 0.00511
Ge2 -0.12871 0.00602 0.00457
Ge3 0.12945 -0.00579 -0.00524
Ge4 -0.12989 0.00566 0.00511
Ge5 -0.07466 0.00481 0.00464
Ge6 -0.12031 0.00504 -0.00813
Ge7 -0.07542 0.00439 -0.00452
Ge8 -0.12021 0.00529 0.00801
Ge9 0.13095 -0.00587 -0.00570
Ge10 0.12848 -0.00532 -0.00592
Ge11 -0.13017 0.00569 -0.00518
Ge12 0.12865 -0.00506 0.00583
Ge13 -0.13053 0.00576 -0.00570
Ge14 0.13065 -0.00580 -0.00491
Ge15 0.13153 -0.00585 0.00575
Ge16 0.13309 -0.00594 -0.00461
Ge17 0.13408 -0.00566 0.00462
Ge18 -0.12977 0.00548 -0.00469
Ge19 -0.12925 0.00596 0.00547
Ge20 -0.13007 0.00579 0.00517

strain xy -2%
stress -0.0553 -0.0690 -0.0148 -0.0022 -0.0394 -1.3057
Mg1 0.09835 0.00214 -0.00036
Ga1 -0.11110 -0.00567 -0.00383
Ga2 -0.11066 -0.00542 0.00451
Ge1 -0.13148 -0.00584 0.00526
Ge2 0.13177 0.00681 0.00569
Ge3 -0.13017 -0.00599 -0.00490
Ge4 0.13055 0.00579 0.00502
Ge5 0.07667 0.00481 0.00492
Ge6 0.12065 0.00522 -0.00832
Ge7 0.07603 0.00453 -0.00476
Ge8 0.12069 0.00533 0.00791
Ge9 -0.13171 -0.00603 -0.00560
Ge10 -0.12933 -0.00549 -0.00604
Ge11 0.13075 0.00593 -0.00499
Ge12 -0.12930 -0.00537 0.00580
Ge13 0.13069 0.00580 -0.00540
Ge14 -0.13122 -0.00579 -0.00543
Ge15 -0.13198 -0.00608 0.00571
Ge16 -0.13552 -0.00654 -0.00353
Ge17 -0.13530 -0.00618 0.00369
Ge18 0.13098 0.00619 -0.00552
Ge19 0.13015 0.00622 0.00569
Ge20 0.13050 0.00561 0.00447
```

### The squeezed cell

Its vectors, as rows in Å, are:

```
-4.0126   0.0000   0.0000
 2.0063  -3.4750   0.0000
 2.0063   1.1583  36.1140
```

It returned this stress in GPa, positive in tension:

```
-0.8836   0.0055  -0.0005
 0.0055  -0.8899  -0.0003
-0.0005  -0.0003  -0.8836
```

So its pressure is +0.8855 GPa from the relaxed cell's 0.0002, at a volume -1.20% from it. The largest force left on an atom is 2.2 meV/Å. Its displaced cells returned these forces in eV/Å, with the shifts in Å:

```
at rest
Mg1 0.00015 0.00008 -0.00037
Ga1 -0.00151 -0.00087 0.00023
Ga2 -0.00085 -0.00049 0.00044
Ge1 -0.00011 -0.00006 -0.00031
Ge2 0.00143 0.00083 -0.00027
Ge3 -0.00045 -0.00026 0.00025
Ge4 0.00034 0.00020 -0.00021
Ge5 0.00162 0.00093 -0.00107
Ge6 -0.00006 -0.00004 -0.00010
Ge7 0.00078 0.00045 0.00110
Ge8 0.00027 0.00016 -0.00007
Ge9 -0.00036 -0.00021 0.00015
Ge10 -0.00052 -0.00030 0.00059
Ge11 0.00034 0.00020 0.00023
Ge12 -0.00018 -0.00010 -0.00077
Ge13 -0.00006 -0.00004 0.00035
Ge14 -0.00030 -0.00017 0.00028
Ge15 -0.00022 -0.00013 -0.00016
Ge16 -0.00112 -0.00065 0.00057
Ge17 -0.00047 -0.00027 -0.00051
Ge18 0.00048 0.00028 0.00021
Ge19 0.00055 0.00032 -0.00026
Ge20 0.00024 0.00014 -0.00032

Mg1 moved by 0.00083 0.00048 0.01497
Mg1 -0.00400 -0.00231 -0.07537
Ga1 -0.00135 -0.00078 0.02625
Ga2 -0.00074 -0.00043 0.02693
Ge1 -0.00011 -0.00006 -0.00032
Ge2 0.00143 0.00083 -0.00031
Ge3 -0.00045 -0.00026 0.00023
Ge4 0.00034 0.00020 -0.00009
Ge5 0.00349 0.00201 0.01020
Ge6 -0.00009 -0.00005 0.00021
Ge7 0.00284 0.00164 0.01222
Ge8 0.00025 0.00015 0.00029
Ge9 -0.00036 -0.00021 -0.00008
Ge10 -0.00053 -0.00030 0.00035
Ge11 0.00035 0.00020 0.00036
Ge12 -0.00019 -0.00011 -0.00093
Ge13 -0.00006 -0.00004 0.00039
Ge14 -0.00029 -0.00017 0.00030
Ge15 -0.00023 -0.00013 -0.00038
Ge16 -0.00112 -0.00065 0.00058
Ge17 -0.00047 -0.00027 -0.00052
Ge18 0.00048 0.00028 0.00019
Ge19 0.00054 0.00031 -0.00021
Ge20 0.00024 0.00014 -0.00030

Mg1 moved by -0.00083 -0.00048 -0.01497
Mg1 0.00430 0.00248 0.07463
Ga1 -0.00168 -0.00097 -0.02623
Ga2 -0.00094 -0.00054 -0.02560
Ge1 -0.00011 -0.00006 -0.00031
Ge2 0.00143 0.00083 -0.00023
Ge3 -0.00045 -0.00026 0.00027
Ge4 0.00034 0.00020 -0.00033
Ge5 -0.00041 -0.00024 -0.01220
Ge6 -0.00004 -0.00002 -0.00045
Ge7 -0.00114 -0.00066 -0.01015
Ge8 0.00028 0.00016 -0.00038
Ge9 -0.00036 -0.00020 0.00038
Ge10 -0.00051 -0.00029 0.00076
Ge11 0.00034 0.00020 0.00010
Ge12 -0.00018 -0.00010 -0.00053
Ge13 -0.00006 -0.00003 0.00030
Ge14 -0.00030 -0.00017 0.00026
Ge15 -0.00021 -0.00012 0.00007
Ge16 -0.00112 -0.00065 0.00056
Ge17 -0.00047 -0.00027 -0.00050
Ge18 0.00048 0.00028 0.00022
Ge19 0.00055 0.00032 -0.00030
Ge20 0.00024 0.00014 -0.00033

Ga1 moved by 0.00083 0.00048 0.01497
Mg1 0.00030 0.00017 0.02609
Ga1 -0.00794 -0.00458 -0.16995
Ga2 -0.00071 -0.00041 0.00161
Ge1 -0.00011 -0.00006 -0.00075
Ge2 0.00142 0.00082 -0.00061
Ge3 -0.00044 -0.00026 0.00089
Ge4 0.00043 0.00025 -0.00178
Ge5 0.00767 0.00443 0.03522
Ge6 -0.00006 -0.00003 0.00036
Ge7 0.00052 0.00030 0.00920
Ge8 0.00048 0.00028 0.08955
Ge9 -0.00036 -0.00021 0.00075
Ge10 -0.00048 -0.00028 0.01060
Ge11 0.00033 0.00019 0.00080
Ge12 -0.00018 -0.00010 -0.00163
Ge13 -0.00006 -0.00003 0.00088
Ge14 -0.00030 -0.00017 0.00078
Ge15 -0.00021 -0.00012 -0.00065
Ge16 -0.00111 -0.00064 0.00107
Ge17 -0.00044 -0.00026 -0.00101
Ge18 0.00045 0.00026 0.00047
Ge19 0.00056 0.00032 -0.00097
Ge20 0.00024 0.00014 -0.00094

Ga1 moved by -0.00083 -0.00048 -0.01497
Mg1 0.00002 0.00001 -0.02639
Ga1 0.00451 0.00261 0.17693
Ga2 -0.00099 -0.00057 -0.00086
Ge1 -0.00011 -0.00006 0.00013
Ge2 0.00144 0.00083 0.00008
Ge3 -0.00045 -0.00026 -0.00038
Ge4 0.00026 0.00015 0.00128
Ge5 -0.00410 -0.00237 -0.03816
Ge6 -0.00007 -0.00004 -0.00050
Ge7 0.00104 0.00060 -0.00700
Ge8 0.00014 0.00008 -0.09541
Ge9 -0.00035 -0.00020 -0.00045
Ge10 -0.00056 -0.00033 -0.00972
Ge11 0.00036 0.00021 -0.00033
Ge12 -0.00019 -0.00011 0.00013
Ge13 -0.00006 -0.00004 -0.00017
Ge14 -0.00030 -0.00017 -0.00024
Ge15 -0.00023 -0.00013 0.00032
Ge16 -0.00113 -0.00065 0.00006
Ge17 -0.00050 -0.00029 -0.00001
Ge18 0.00052 0.00030 -0.00006
Ge19 0.00054 0.00031 0.00045
Ge20 0.00024 0.00014 0.00030

Ga2 moved by 0.00083 0.00048 0.01497
Mg1 0.00027 0.00016 0.02567
Ga1 -0.00139 -0.00080 0.00154
Ga2 -0.00681 -0.00393 -0.17620
Ge1 -0.00011 -0.00007 0.00023
Ge2 0.00145 0.00084 -0.00004
Ge3 -0.00046 -0.00027 -0.00031
Ge4 0.00035 0.00020 0.00038
Ge5 0.00136 0.00079 0.00702
Ge6 0.00006 0.00004 0.09521
Ge7 0.00650 0.00375 0.03818
Ge8 0.00026 0.00015 0.00034
Ge9 -0.00036 -0.00021 -0.00033
Ge10 -0.00052 -0.00030 -0.00032
Ge11 0.00044 0.00025 -0.00123
Ge12 -0.00015 -0.00009 0.00953
Ge13 -0.00004 -0.00003 -0.00037
Ge14 -0.00029 -0.00017 -0.00013
Ge15 -0.00023 -0.00013 0.00046
Ge16 -0.00113 -0.00065 0.00002
Ge17 -0.00048 -0.00027 0.00004
Ge18 0.00049 0.00029 -0.00019
Ge19 0.00056 0.00032 0.00025
Ge20 0.00023 0.00013 0.00025

Ga2 moved by -0.00083 -0.00048 -0.01497
Mg1 0.00000 0.00000 -0.02684
Ga1 -0.00161 -0.00093 -0.00094
Ga2 0.00550 0.00318 0.17057
Ge1 -0.00010 -0.00006 -0.00085
Ge2 0.00142 0.00082 -0.00049
Ge3 -0.00043 -0.00025 0.00082
Ge4 0.00034 0.00020 -0.00082
Ge5 0.00186 0.00107 -0.00916
Ge6 -0.00027 -0.00016 -0.08968
Ge7 -0.00524 -0.00303 -0.03517
Ge8 0.00028 0.00016 -0.00053
Ge9 -0.00035 -0.00020 0.00064
Ge10 -0.00051 -0.00030 0.00147
Ge11 0.00025 0.00014 0.00175
Ge12 -0.00020 -0.00012 -0.01077
Ge13 -0.00008 -0.00005 0.00108
Ge14 -0.00031 -0.00018 0.00068
Ge15 -0.00021 -0.00012 -0.00078
Ge16 -0.00111 -0.00064 0.00111
Ge17 -0.00046 -0.00027 -0.00105
Ge18 0.00047 0.00027 0.00060
Ge19 0.00054 0.00031 -0.00077
Ge20 0.00025 0.00015 -0.00088

Ge1 moved by 0.00083 0.00048 0.01497
Mg1 0.00015 0.00009 -0.00038
Ga1 -0.00151 -0.00087 -0.00019
Ga2 -0.00086 -0.00049 0.00096
Ge1 -0.00943 -0.00545 -0.20368
Ge2 0.00141 0.00082 0.00030
Ge3 -0.00045 -0.00026 0.00000
Ge4 0.00035 0.00020 -0.00001
Ge5 0.00161 0.00093 -0.00088
Ge6 -0.00007 -0.00004 -0.00071
Ge7 0.00078 0.00045 0.00088
Ge8 0.00026 0.00015 0.00014
Ge9 -0.00036 -0.00021 -0.00007
Ge10 -0.00051 -0.00030 0.00037
Ge11 0.00028 0.00016 0.00289
Ge12 -0.00020 -0.00012 -0.00020
Ge13 0.00874 0.00505 0.08065
Ge14 -0.00028 -0.00016 -0.00010
Ge15 -0.00029 -0.00017 0.00939
Ge16 -0.00094 -0.00054 -0.00083
Ge17 -0.00049 -0.00028 0.00947
Ge18 0.00102 0.00059 0.10206
Ge19 0.00055 0.00032 -0.00002
Ge20 0.00025 0.00014 -0.00005

Ge1 moved by -0.00083 -0.00048 -0.01497
Mg1 0.00014 0.00008 -0.00037
Ga1 -0.00151 -0.00087 0.00069
Ga2 -0.00084 -0.00049 -0.00013
Ge1 0.00961 0.00555 0.19554
Ge2 0.00145 0.00084 -0.00082
Ge3 -0.00044 -0.00026 0.00049
Ge4 0.00034 0.00019 -0.00041
Ge5 0.00163 0.00094 -0.00124
Ge6 -0.00006 -0.00003 0.00049
Ge7 0.00078 0.00045 0.00133
Ge8 0.00028 0.00016 -0.00028
Ge9 -0.00036 -0.00021 0.00037
Ge10 -0.00052 -0.00030 0.00080
Ge11 0.00040 0.00023 -0.00251
Ge12 -0.00016 -0.00009 -0.00134
Ge13 -0.00920 -0.00531 -0.07866
Ge14 -0.00031 -0.00018 0.00064
Ge15 -0.00015 -0.00009 -0.00993
Ge16 -0.00129 -0.00075 0.00199
Ge17 -0.00043 -0.00025 -0.01012
Ge18 -0.00013 -0.00008 -0.09551
Ge19 0.00054 0.00031 -0.00048
Ge20 0.00023 0.00014 -0.00055

Ge2 moved by 0.00083 0.00048 0.01497
Mg1 0.00015 0.00009 -0.00041
Ga1 -0.00153 -0.00088 -0.00011
Ga2 -0.00090 -0.00052 0.00066
Ge1 -0.00014 -0.00008 0.00024
Ge2 -0.00779 -0.00450 -0.20579
Ge3 -0.00028 -0.00016 -0.00074
Ge4 0.00035 0.00020 0.00002
Ge5 0.00164 0.00095 -0.00095
Ge6 -0.00006 -0.00004 -0.00026
Ge7 0.00083 0.00048 0.00107
Ge8 0.00027 0.00016 0.00016
Ge9 -0.00033 -0.00019 -0.00027
Ge10 -0.00052 -0.00030 0.00032
Ge11 0.00035 0.00020 -0.00004
Ge12 -0.00019 -0.00011 -0.00054
Ge13 -0.00004 -0.00002 -0.00011
Ge14 0.00025 0.00014 0.10226
Ge15 -0.00023 -0.00013 0.00002
Ge16 0.00761 0.00439 0.07987
Ge17 -0.00060 -0.00035 0.00996
Ge18 0.00044 0.00025 0.00471
Ge19 0.00054 0.00031 0.00024
Ge20 0.00019 0.00011 0.00968

Ge2 moved by -0.00083 -0.00048 -0.01497
Mg1 0.00014 0.00008 -0.00033
Ga1 -0.00148 -0.00085 0.00056
Ga2 -0.00080 -0.00046 0.00023
Ge1 -0.00009 -0.00005 -0.00089
Ge2 0.01109 0.00640 0.19764
Ge3 -0.00061 -0.00035 0.00125
Ge4 0.00034 0.00020 -0.00043
Ge5 0.00160 0.00092 -0.00117
Ge6 -0.00007 -0.00004 0.00005
Ge7 0.00072 0.00042 0.00113
Ge8 0.00027 0.00015 -0.00028
Ge9 -0.00038 -0.00022 0.00057
Ge10 -0.00051 -0.00030 0.00084
Ge11 0.00033 0.00019 0.00050
Ge12 -0.00017 -0.00010 -0.00099
Ge13 -0.00008 -0.00005 0.00077
Ge14 -0.00092 -0.00053 -0.09556
Ge15 -0.00021 -0.00012 -0.00030
Ge16 -0.01023 -0.00591 -0.07740
Ge17 -0.00036 -0.00021 -0.01124
Ge18 0.00054 0.00031 -0.00431
Ge19 0.00056 0.00032 -0.00072
Ge20 0.00032 0.00018 -0.00993

Ge3 moved by 0.00083 0.00048 0.01497
Mg1 0.00015 0.00009 -0.00038
Ga1 -0.00152 -0.00088 0.00090
Ga2 -0.00086 -0.00050 -0.00015
Ge1 -0.00011 -0.00007 -0.00055
Ge2 0.00162 0.00093 -0.00128
Ge3 -0.01019 -0.00588 -0.19505
Ge4 0.00028 0.00016 0.00258
Ge5 0.00163 0.00094 -0.00132
Ge6 -0.00007 -0.00004 0.00015
Ge7 0.00079 0.00045 0.00132
Ge8 0.00026 0.00015 -0.00068
Ge9 -0.00043 -0.00025 0.00992
Ge10 -0.00054 -0.00031 0.00114
Ge11 0.00035 0.00020 0.00045
Ge12 -0.00018 -0.00010 -0.00099
Ge13 -0.00005 -0.00003 0.00060
Ge14 -0.00038 -0.00022 0.00966
Ge15 -0.00022 -0.00013 -0.00040
Ge16 -0.00114 -0.00066 0.00101
Ge17 -0.00044 -0.00025 -0.00099
Ge18 0.00048 0.00028 0.00038
Ge19 0.00971 0.00560 0.07915
Ge20 0.00088 0.00051 0.09453

Ge3 moved by -0.00083 -0.00048 -0.01497
Mg1 0.00014 0.00008 -0.00034
Ga1 -0.00149 -0.00086 -0.00038
Ga2 -0.00083 -0.00048 0.00099
Ge1 -0.00010 -0.00006 -0.00006
Ge2 0.00125 0.00072 0.00071
Ge3 0.00887 0.00512 0.20301
Ge4 0.00040 0.00023 -0.00291
Ge5 0.00161 0.00093 -0.00084
Ge6 -0.00006 -0.00003 -0.00034
Ge7 0.00077 0.00045 0.00086
Ge8 0.00028 0.00016 0.00056
Ge9 -0.00028 -0.00016 -0.00938
Ge10 -0.00050 -0.00029 0.00004
Ge11 0.00033 0.00019 0.00001
Ge12 -0.00018 -0.00011 -0.00053
Ge13 -0.00007 -0.00004 0.00009
Ge14 -0.00023 -0.00013 -0.00946
Ge15 -0.00021 -0.00012 0.00009
Ge16 -0.00110 -0.00064 0.00008
Ge17 -0.00050 -0.00029 -0.00002
Ge18 0.00048 0.00028 0.00001
Ge19 -0.00825 -0.00476 -0.08095
Ge20 -0.00033 -0.00019 -0.10123

Ge4 moved by 0.00083 0.00048 0.01497
Mg1 0.00015 0.00008 -0.00023
Ga1 -0.00141 -0.00081 -0.00126
Ga2 -0.00086 -0.00049 0.00104
Ge1 -0.00011 -0.00006 -0.00011
Ge2 0.00143 0.00082 -0.00004
Ge3 -0.00051 -0.00030 0.00295
Ge4 -0.00894 -0.00516 -0.20153
Ge5 0.00165 0.00095 -0.00054
Ge6 -0.00007 -0.00004 -0.00043
Ge7 0.00081 0.00047 0.00041
Ge8 0.00027 0.00016 0.01008
Ge9 0.00842 0.00486 0.08011
Ge10 0.00001 0.00000 0.10050
Ge11 0.00034 0.00020 -0.00004
Ge12 -0.00017 -0.00010 -0.00044
Ge13 -0.00006 -0.00003 0.00012
Ge14 -0.00030 -0.00017 -0.00024
Ge15 -0.00021 -0.00012 0.00008
Ge16 -0.00113 -0.00065 0.00026
Ge17 -0.00047 -0.00027 -0.00023
Ge18 0.00048 0.00027 0.00002
Ge19 0.00047 0.00027 0.00938
Ge20 0.00022 0.00013 0.00015

Ge4 moved by -0.00083 -0.00048 -0.01497
Mg1 0.00015 0.00008 -0.00048
Ga1 -0.00160 -0.00093 0.00180
Ga2 -0.00084 -0.00048 -0.00018
Ge1 -0.00011 -0.00006 -0.00051
Ge2 0.00144 0.00083 -0.00049
Ge3 -0.00038 -0.00022 -0.00255
Ge4 0.01006 0.00581 0.19378
Ge5 0.00159 0.00092 -0.00159
Ge6 -0.00006 -0.00003 0.00024
Ge7 0.00074 0.00043 0.00177
Ge8 0.00028 0.00016 -0.00985
Ge9 -0.00950 -0.00548 -0.07858
Ge10 -0.00111 -0.00064 -0.09331
Ge11 0.00035 0.00020 0.00050
Ge12 -0.00019 -0.00011 -0.00108
Ge13 -0.00007 -0.00004 0.00057
Ge14 -0.00029 -0.00017 0.00077
Ge15 -0.00023 -0.00013 -0.00038
Ge16 -0.00112 -0.00065 0.00086
Ge17 -0.00047 -0.00027 -0.00079
Ge18 0.00048 0.00028 0.00039
Ge19 0.00061 0.00035 -0.01013
Ge20 0.00026 0.00015 -0.00078

Ge5 moved by 0.00083 0.00048 0.01497
Mg1 0.00218 0.00126 0.01100
Ga1 0.00422 0.00244 0.03726
Ga2 -0.00110 -0.00063 0.00879
Ge1 -0.00011 -0.00007 -0.00012
Ge2 0.00144 0.00083 -0.00015
Ge3 -0.00045 -0.00026 0.00000
Ge4 0.00038 0.00022 0.00033
Ge5 -0.00654 -0.00378 -0.08516
Ge6 0.00007 0.00004 -0.00234
Ge7 0.00116 0.00067 0.02062
Ge8 0.00047 0.00027 0.00749
Ge9 -0.00037 -0.00021 -0.00011
Ge10 -0.00060 -0.00035 0.00160
Ge11 0.00038 0.00022 -0.00047
Ge12 -0.00023 -0.00013 0.00094
Ge13 -0.00005 -0.00003 0.00004
Ge14 -0.00029 -0.00017 0.00012
Ge15 -0.00024 -0.00014 0.00021
Ge16 -0.00112 -0.00065 0.00043
Ge17 -0.00049 -0.00029 -0.00036
Ge18 0.00052 0.00030 0.00012
Ge19 0.00056 0.00032 -0.00009
Ge20 0.00023 0.00013 -0.00015

Ge5 moved by -0.00083 -0.00048 -0.01497
Mg1 -0.00173 -0.00100 -0.01140
Ga1 -0.00760 -0.00439 -0.03612
Ga2 -0.00063 -0.00037 -0.00738
Ge1 -0.00010 -0.00006 -0.00048
Ge2 0.00143 0.00083 -0.00038
Ge3 -0.00044 -0.00025 0.00048
Ge4 0.00031 0.00018 -0.00071
Ge5 0.00998 0.00576 0.08091
Ge6 -0.00019 -0.00011 0.00207
Ge7 0.00042 0.00025 -0.01750
Ge8 0.00008 0.00005 -0.00785
Ge9 -0.00035 -0.00020 0.00038
Ge10 -0.00044 -0.00026 -0.00064
Ge11 0.00031 0.00018 0.00088
Ge12 -0.00014 -0.00008 -0.00231
Ge13 -0.00007 -0.00004 0.00063
Ge14 -0.00030 -0.00017 0.00042
Ge15 -0.00020 -0.00012 -0.00047
Ge16 -0.00112 -0.00065 0.00068
Ge17 -0.00045 -0.00026 -0.00063
Ge18 0.00045 0.00026 0.00028
Ge19 0.00054 0.00031 -0.00040
Ge20 0.00025 0.00014 -0.00046

Ge6 moved by 0.00083 0.00048 0.01497
Mg1 0.00013 0.00007 -0.00010
Ga1 -0.00150 -0.00087 0.00066
Ga2 -0.00063 -0.00036 0.09002
Ge1 -0.00012 -0.00007 -0.00090
Ge2 0.00144 0.00083 -0.00043
Ge3 -0.00044 -0.00026 0.00049
Ge4 0.00034 0.00019 -0.00054
Ge5 0.00173 0.00100 -0.00324
Ge6 -0.00941 -0.00543 -0.18510
Ge7 0.00097 0.00056 0.00869
Ge8 0.00029 0.00017 -0.00049
Ge9 -0.00035 -0.00020 0.00040
Ge10 -0.00052 -0.00030 0.00096
Ge11 0.00034 0.00020 0.01032
Ge12 0.00874 0.00504 0.07626
Ge13 -0.00007 -0.00004 0.00095
Ge14 -0.00030 -0.00018 0.00047
Ge15 -0.00030 -0.00017 0.00219
Ge16 -0.00113 -0.00065 0.00085
Ge17 -0.00047 -0.00027 -0.00084
Ge18 0.00048 0.00028 0.00045
Ge19 0.00055 0.00032 -0.00051
Ge20 0.00025 0.00014 -0.00057

Ge6 moved by -0.00083 -0.00048 -0.01497
Mg1 0.00016 0.00009 -0.00077
Ga1 -0.00150 -0.00087 -0.00020
Ga2 -0.00099 -0.00057 -0.09487
Ge1 -0.00010 -0.00006 0.00030
Ge2 0.00143 0.00082 -0.00012
Ge3 -0.00045 -0.00026 0.00000
Ge4 0.00035 0.00020 0.00012
Ge5 0.00149 0.00086 0.00118
Ge6 0.00887 0.00512 0.19165
Ge7 0.00057 0.00033 -0.00666
Ge8 0.00025 0.00014 0.00035
Ge9 -0.00036 -0.00021 -0.00011
Ge10 -0.00052 -0.00030 0.00019
Ge11 0.00035 0.00020 -0.00963
Ge12 -0.00875 -0.00505 -0.07889
Ge13 -0.00005 -0.00003 -0.00026
Ge14 -0.00029 -0.00017 0.00009
Ge15 -0.00014 -0.00008 -0.00239
Ge16 -0.00111 -0.00064 0.00027
Ge17 -0.00047 -0.00027 -0.00017
Ge18 0.00048 0.00028 -0.00005
Ge19 0.00055 0.00032 0.00001
Ge20 0.00023 0.00013 -0.00006

Ge7 moved by 0.00083 0.00048 0.01497
Mg1 0.00204 0.00118 0.01065
Ga1 -0.00174 -0.00101 0.00807
Ga2 0.00518 0.00299 0.03678
Ge1 -0.00010 -0.00006 -0.00052
Ge2 0.00143 0.00083 -0.00029
Ge3 -0.00044 -0.00025 0.00047
Ge4 0.00038 0.00022 -0.00087
Ge5 0.00201 0.00116 0.01753
Ge6 0.00013 0.00007 0.00768
Ge7 -0.00759 -0.00438 -0.08088
Ge8 0.00040 0.00023 -0.00224
Ge9 -0.00037 -0.00021 0.00047
Ge10 -0.00054 -0.00031 0.00213
Ge11 0.00036 0.00021 0.00072
Ge12 -0.00024 -0.00014 0.00046
Ge13 -0.00006 -0.00004 0.00050
Ge14 -0.00030 -0.00017 0.00037
Ge15 -0.00022 -0.00012 -0.00039
Ge16 -0.00112 -0.00065 0.00067
Ge17 -0.00045 -0.00026 -0.00061
Ge18 0.00045 0.00026 0.00031
Ge19 0.00055 0.00032 -0.00052
Ge20 0.00026 0.00015 -0.00049

Ge7 moved by -0.00083 -0.00048 -0.01497
Mg1 -0.00190 -0.00110 -0.01173
Ga1 -0.00122 -0.00070 -0.00813
Ga2 -0.00653 -0.00377 -0.03657
Ge1 -0.00011 -0.00007 -0.00007
Ge2 0.00144 0.00083 -0.00024
Ge3 -0.00045 -0.00026 0.00001
Ge4 0.00030 0.00018 0.00049
Ge5 0.00119 0.00069 -0.02058
Ge6 -0.00027 -0.00015 -0.00766
Ge7 0.00895 0.00517 0.08519
Ge8 0.00013 0.00007 0.00218
Ge9 -0.00034 -0.00020 -0.00022
Ge10 -0.00048 -0.00028 -0.00112
Ge11 0.00032 0.00018 -0.00031
Ge12 -0.00012 -0.00007 -0.00178
Ge13 -0.00006 -0.00004 0.00018
Ge14 -0.00029 -0.00017 0.00017
Ge15 -0.00022 -0.00013 0.00011
Ge16 -0.00112 -0.00065 0.00044
Ge17 -0.00049 -0.00028 -0.00038
Ge18 0.00051 0.00029 0.00009
Ge19 0.00055 0.00032 0.00004
Ge20 0.00022 0.00013 -0.00012

Ge8 moved by 0.00083 0.00048 0.01497
Mg1 0.00013 0.00008 0.00003
Ga1 -0.00136 -0.00079 0.09558
Ga2 -0.00086 -0.00049 0.00088
Ge1 -0.00011 -0.00006 -0.00010
Ge2 0.00143 0.00082 -0.00005
Ge3 -0.00045 -0.00026 -0.00038
Ge4 0.00034 0.00019 0.00964
Ge5 0.00181 0.00105 0.00669
Ge6 -0.00004 -0.00002 -0.00051
Ge7 0.00091 0.00053 -0.00115
Ge8 -0.00864 -0.00499 -0.19185
Ge9 -0.00044 -0.00025 0.00240
Ge10 0.00803 0.00464 0.07873
Ge11 0.00034 0.00020 -0.00010
Ge12 -0.00018 -0.00011 -0.00037
Ge13 -0.00006 -0.00003 0.00008
Ge14 -0.00030 -0.00017 -0.00003
Ge15 -0.00022 -0.00013 0.00009
Ge16 -0.00112 -0.00065 0.00032
Ge17 -0.00048 -0.00028 -0.00027
Ge18 0.00049 0.00028 0.00004
Ge19 0.00054 0.00031 0.00032
Ge20 0.00024 0.00014 -0.00001

Ge8 moved by -0.00083 -0.00048 -0.01497
Mg1 0.00016 0.00009 -0.00063
Ga1 -0.00172 -0.00099 -0.08938
Ga2 -0.00084 -0.00049 0.00001
Ge1 -0.00011 -0.00006 -0.00052
Ge2 0.00144 0.00083 -0.00049
Ge3 -0.00044 -0.00025 0.00086
Ge4 0.00035 0.00020 -0.01029
Ge5 0.00143 0.00083 -0.00866
Ge6 -0.00009 -0.00005 0.00032
Ge7 0.00065 0.00038 0.00328
Ge8 0.00963 0.00556 0.18496
Ge9 -0.00028 -0.00016 -0.00221
Ge10 -0.00945 -0.00546 -0.07645
Ge11 0.00035 0.00020 0.00056
Ge12 -0.00018 -0.00010 -0.00113
Ge13 -0.00006 -0.00004 0.00061
Ge14 -0.00030 -0.00017 0.00057
Ge15 -0.00022 -0.00013 -0.00040
Ge16 -0.00112 -0.00065 0.00081
Ge17 -0.00046 -0.00026 -0.00074
Ge18 0.00047 0.00027 0.00037
Ge19 0.00056 0.00032 -0.00084
Ge20 0.00024 0.00014 -0.00062

Ge9 moved by 0.00083 0.00048 0.01497
Mg1 0.00014 0.00008 -0.00058
Ga1 -0.00152 -0.00088 0.00087
Ga2 -0.00085 -0.00049 -0.00006
Ge1 -0.00011 -0.00006 -0.00053
Ge2 0.00148 0.00085 -0.00069
Ge3 -0.00053 -0.00031 0.00973
Ge4 0.00949 0.00548 0.07850
Ge5 0.00162 0.00093 -0.00132
Ge6 -0.00006 -0.00003 0.00016
Ge7 0.00077 0.00045 0.00143
Ge8 0.00018 0.00011 0.00228
Ge9 -0.01009 -0.00583 -0.19397
Ge10 -0.00056 -0.00032 0.01077
Ge11 0.00034 0.00020 0.00046
Ge12 -0.00019 -0.00011 -0.00102
Ge13 -0.00006 -0.00003 0.00056
Ge14 -0.00032 -0.00019 0.00071
Ge15 -0.00022 -0.00013 -0.00036
Ge16 -0.00113 -0.00065 0.00083
Ge17 -0.00047 -0.00027 -0.00081
Ge18 0.00049 0.00028 0.00042
Ge19 0.00119 0.00068 0.09408
Ge20 0.00042 0.00024 -0.00144

Ge9 moved by -0.00083 -0.00048 -0.01497
Mg1 0.00015 0.00009 -0.00012
Ga1 -0.00149 -0.00086 -0.00034
Ga2 -0.00085 -0.00049 0.00091
Ge1 -0.00011 -0.00006 -0.00009
Ge2 0.00139 0.00080 0.00015
Ge3 -0.00037 -0.00022 -0.00958
Ge4 -0.00843 -0.00487 -0.08020
Ge5 0.00162 0.00094 -0.00083
Ge6 -0.00007 -0.00004 -0.00035
Ge7 0.00078 0.00045 0.00074
Ge8 0.00036 0.00021 -0.00233
Ge9 0.00895 0.00517 0.20171
Ge10 -0.00047 -0.00027 -0.00936
Ge11 0.00034 0.00020 0.00000
Ge12 -0.00017 -0.00010 -0.00050
Ge13 -0.00007 -0.00004 0.00013
Ge14 -0.00027 -0.00016 -0.00018
Ge15 -0.00022 -0.00013 0.00005
Ge16 -0.00111 -0.00064 0.00029
Ge17 -0.00047 -0.00027 -0.00020
Ge18 0.00047 0.00027 -0.00002
Ge19 -0.00003 -0.00001 -0.10067
Ge20 0.00006 0.00004 0.00077

Ge10 moved by 0.00083 0.00048 0.01497
Mg1 0.00014 0.00008 -0.00053
Ga1 -0.00148 -0.00086 0.01056
Ga2 -0.00084 -0.00049 -0.00049
Ge1 -0.00010 -0.00006 -0.00052
Ge2 0.00143 0.00083 -0.00053
Ge3 -0.00046 -0.00027 0.00079
Ge4 0.00094 0.00054 0.09368
Ge5 0.00155 0.00089 0.00007
Ge6 -0.00006 -0.00003 0.00030
Ge7 0.00074 0.00043 0.00269
Ge8 0.00921 0.00532 0.07698
Ge9 -0.00042 -0.00024 0.01003
Ge10 -0.01009 -0.00582 -0.19115
Ge11 0.00035 0.00020 0.00055
Ge12 -0.00019 -0.00011 -0.00127
Ge13 -0.00007 -0.00004 0.00059
Ge14 -0.00030 -0.00017 0.00053
Ge15 -0.00022 -0.00013 -0.00041
Ge16 -0.00112 -0.00064 0.00084
Ge17 -0.00047 -0.00027 -0.00078
Ge18 0.00048 0.00028 0.00039
Ge19 0.00071 0.00041 -0.00150
Ge20 0.00027 0.00016 -0.00081

Ge10 moved by -0.00083 -0.00048 -0.01497
Mg1 0.00016 0.00009 -0.00011
Ga1 -0.00153 -0.00088 -0.00976
Ga2 -0.00086 -0.00049 0.00130
Ge1 -0.00012 -0.00007 -0.00010
Ge2 0.00143 0.00083 -0.00001
Ge3 -0.00043 -0.00025 -0.00032
Ge4 -0.00018 -0.00010 -0.10013
Ge5 0.00169 0.00097 -0.00217
Ge6 -0.00007 -0.00004 -0.00047
Ge7 0.00082 0.00047 -0.00057
Ge8 -0.00829 -0.00479 -0.07821
Ge9 -0.00031 -0.00018 -0.01011
Ge10 0.00861 0.00497 0.19958
Ge11 0.00034 0.00020 -0.00009
Ge12 -0.00018 -0.00010 -0.00025
Ge13 -0.00005 -0.00003 0.00011
Ge14 -0.00029 -0.00017 0.00002
Ge15 -0.00021 -0.00012 0.00010
Ge16 -0.00113 -0.00065 0.00028
Ge17 -0.00047 -0.00027 -0.00023
Ge18 0.00048 0.00028 0.00002
Ge19 0.00038 0.00022 0.00095
Ge20 0.00021 0.00012 0.00017

Ge11 moved by 0.00083 0.00048 0.01497
Mg1 0.00015 0.00009 -0.00025
Ga1 -0.00152 -0.00088 0.00082
Ga2 -0.00076 -0.00044 -0.00109
Ge1 -0.00017 -0.00010 0.00244
Ge2 0.00144 0.00083 -0.00054
Ge3 -0.00045 -0.00026 0.00047
Ge4 0.00034 0.00019 -0.00048
Ge5 0.00166 0.00096 -0.00174
Ge6 -0.00007 -0.00004 0.00969
Ge7 0.00082 0.00047 0.00161
Ge8 0.00026 0.00015 -0.00040
Ge9 -0.00035 -0.00020 0.00038
Ge10 -0.00050 -0.00029 0.00090
Ge11 -0.00934 -0.00539 -0.19371
Ge12 0.00041 0.00024 0.09311
Ge13 -0.00013 -0.00007 0.01030
Ge14 -0.00029 -0.00017 0.00050
Ge15 0.00889 0.00513 0.07850
Ge16 -0.00113 -0.00065 0.00088
Ge17 -0.00048 -0.00028 -0.00109
Ge18 0.00046 0.00027 0.00073
Ge19 0.00055 0.00032 -0.00048
Ge20 0.00023 0.00013 -0.00056

Ge11 moved by -0.00083 -0.00048 -0.01497
Mg1 0.00014 0.00008 -0.00051
Ga1 -0.00149 -0.00086 -0.00032
Ga2 -0.00094 -0.00054 0.00189
Ge1 -0.00005 -0.00003 -0.00296
Ge2 0.00143 0.00083 0.00000
Ge3 -0.00044 -0.00026 0.00003
Ge4 0.00035 0.00020 0.00006
Ge5 0.00157 0.00091 -0.00038
Ge6 -0.00007 -0.00004 -0.01026
Ge7 0.00074 0.00043 0.00058
Ge8 0.00028 0.00016 0.00026
Ge9 -0.00036 -0.00021 -0.00008
Ge10 -0.00053 -0.00031 0.00026
Ge11 0.00963 0.00556 0.20150
Ge12 -0.00070 -0.00040 -0.10066
Ge13 0.00001 0.00001 -0.00936
Ge14 -0.00030 -0.00017 0.00005
Ge15 -0.00899 -0.00519 -0.08004
Ge16 -0.00111 -0.00064 0.00024
Ge17 -0.00046 -0.00026 0.00009
Ge18 0.00050 0.00029 -0.00031
Ge19 0.00054 0.00031 -0.00002
Ge20 0.00025 0.00014 -0.00007

Ge12 moved by 0.00083 0.00048 0.01497
Mg1 0.00013 0.00008 -0.00062
Ga1 -0.00149 -0.00086 -0.00061
Ga2 -0.00082 -0.00047 0.01042
Ge1 -0.00013 -0.00007 0.00027
Ge2 0.00144 0.00083 -0.00005
Ge3 -0.00044 -0.00026 0.00002
Ge4 0.00035 0.00020 0.00011
Ge5 0.00157 0.00091 0.00060
Ge6 0.00850 0.00491 0.07802
Ge7 0.00071 0.00041 0.00221
Ge8 0.00028 0.00016 0.00030
Ge9 -0.00037 -0.00021 -0.00011
Ge10 -0.00053 -0.00031 0.00007
Ge11 0.00086 0.00050 0.10012
Ge12 -0.00932 -0.00538 -0.19974
Ge13 0.00010 0.00006 -0.00088
Ge14 -0.00030 -0.00017 0.00006
Ge15 -0.00026 -0.00015 0.01012
Ge16 -0.00112 -0.00065 0.00023
Ge17 -0.00047 -0.00027 -0.00019
Ge18 0.00051 0.00030 -0.00026
Ge19 0.00054 0.00031 -0.00002
Ge20 0.00025 0.00014 -0.00009

Ge12 moved by -0.00083 -0.00048 -0.01497
Mg1 0.00016 0.00009 -0.00021
Ga1 -0.00152 -0.00088 0.00115
Ga2 -0.00088 -0.00051 -0.00987
Ge1 -0.00009 -0.00005 -0.00086
Ge2 0.00143 0.00082 -0.00049
Ge3 -0.00045 -0.00026 0.00048
Ge4 0.00033 0.00019 -0.00053
Ge5 0.00166 0.00096 -0.00265
Ge6 -0.00898 -0.00518 -0.07713
Ge7 0.00085 0.00049 -0.00004
Ge8 0.00026 0.00015 -0.00046
Ge9 -0.00035 -0.00020 0.00041
Ge10 -0.00050 -0.00029 0.00109
Ge11 -0.00025 -0.00014 -0.09364
Ge12 0.00937 0.00541 0.19095
Ge13 -0.00023 -0.00013 0.00162
Ge14 -0.00029 -0.00017 0.00050
Ge15 -0.00016 -0.00010 -0.01005
Ge16 -0.00112 -0.00065 0.00090
Ge17 -0.00046 -0.00027 -0.00081
Ge18 0.00045 0.00026 0.00068
Ge19 0.00055 0.00032 -0.00049
Ge20 0.00023 0.00014 -0.00054

Ge13 moved by 0.00083 0.00048 0.01497
Mg1 0.00015 0.00008 -0.00032
Ga1 -0.00151 -0.00087 0.00078
Ga2 -0.00083 -0.00048 -0.00030
Ge1 0.00903 0.00521 0.07870
Ge2 0.00145 0.00084 -0.00070
Ge3 -0.00045 -0.00026 0.00050
Ge4 0.00035 0.00020 -0.00044
Ge5 0.00163 0.00094 -0.00136
Ge6 -0.00007 -0.00004 0.00050
Ge7 0.00078 0.00045 0.00126
Ge8 0.00026 0.00015 -0.00033
Ge9 -0.00037 -0.00021 0.00036
Ge10 -0.00051 -0.00029 0.00082
Ge11 0.00027 0.00016 0.00988
Ge12 -0.00002 -0.00001 -0.00203
Ge13 -0.00979 -0.00565 -0.19454
Ge14 -0.00030 -0.00017 0.00050
Ge15 0.00042 0.00024 0.09428
Ge16 -0.00116 -0.00067 0.00107
Ge17 -0.00054 -0.00031 0.00233
Ge18 0.00042 0.00024 0.01016
Ge19 0.00055 0.00031 -0.00048
Ge20 0.00024 0.00014 -0.00064

Ge13 moved by -0.00083 -0.00048 -0.01497
Mg1 0.00015 0.00008 -0.00042
Ga1 -0.00150 -0.00087 -0.00027
Ga2 -0.00087 -0.00050 0.00115
Ge1 -0.00891 -0.00515 -0.08061
Ge2 0.00141 0.00082 0.00018
Ge3 -0.00044 -0.00026 -0.00001
Ge4 0.00033 0.00019 0.00001
Ge5 0.00160 0.00093 -0.00077
Ge6 -0.00006 -0.00003 -0.00071
Ge7 0.00077 0.00045 0.00094
Ge8 0.00028 0.00016 0.00019
Ge9 -0.00035 -0.00020 -0.00007
Ge10 -0.00052 -0.00030 0.00035
Ge11 0.00040 0.00023 -0.00978
Ge12 -0.00034 -0.00020 0.00047
Ge13 0.00927 0.00535 0.20266
Ge14 -0.00030 -0.00017 0.00004
Ge15 -0.00079 -0.00045 -0.10066
Ge16 -0.00108 -0.00062 0.00005
Ge17 -0.00039 -0.00023 -0.00325
Ge18 0.00055 0.00032 -0.00952
Ge19 0.00055 0.00032 -0.00002
Ge20 0.00024 0.00014 0.00003

Ge14 moved by 0.00083 0.00048 0.01497
Mg1 0.00014 0.00008 -0.00034
Ga1 -0.00150 -0.00086 0.00076
Ga2 -0.00082 -0.00047 0.00002
Ge1 -0.00008 -0.00005 -0.00068
Ge2 0.00206 0.00119 0.09558
Ge3 -0.00051 -0.00029 0.00992
Ge4 0.00034 0.00019 -0.00071
Ge5 0.00161 0.00093 -0.00122
Ge6 -0.00007 -0.00004 0.00009
Ge7 0.00075 0.00043 0.00119
Ge8 0.00026 0.00015 -0.00037
Ge9 -0.00038 -0.00022 0.00060
Ge10 -0.00052 -0.00030 0.00084
Ge11 0.00034 0.00020 0.00045
Ge12 -0.00018 -0.00010 -0.00098
Ge13 -0.00007 -0.00004 0.00057
Ge14 -0.01006 -0.00581 -0.19581
Ge15 -0.00021 -0.00012 -0.00038
Ge16 -0.00117 -0.00068 0.01016
Ge17 -0.00031 -0.00018 -0.00191
Ge18 0.00047 0.00027 0.00075
Ge19 0.00048 0.00028 0.00261
Ge20 0.00942 0.00544 0.07887

Ge14 moved by -0.00083 -0.00048 -0.01497
Mg1 0.00015 0.00009 -0.00039
Ga1 -0.00151 -0.00087 -0.00025
Ga2 -0.00088 -0.00051 0.00083
Ge1 -0.00014 -0.00008 0.00007
Ge2 0.00088 0.00051 -0.10225
Ge3 -0.00038 -0.00022 -0.00919
Ge4 0.00035 0.00020 0.00031
Ge5 0.00162 0.00094 -0.00093
Ge6 -0.00006 -0.00004 -0.00029
Ge7 0.00081 0.00047 0.00099
Ge8 0.00028 0.00016 0.00023
Ge9 -0.00034 -0.00019 -0.00029
Ge10 -0.00052 -0.00030 0.00033
Ge11 0.00035 0.00020 0.00000
Ge12 -0.00019 -0.00011 -0.00054
Ge13 -0.00005 -0.00003 0.00010
Ge14 0.00904 0.00522 0.20390
Ge15 -0.00023 -0.00013 0.00008
Ge16 -0.00109 -0.00063 -0.00941
Ge17 -0.00064 -0.00037 0.00088
Ge18 0.00049 0.00029 -0.00037
Ge19 0.00062 0.00036 -0.00303
Ge20 -0.00857 -0.00495 -0.08079

Ge15 moved by 0.00083 0.00048 0.01497
Mg1 0.00014 0.00008 -0.00061
Ga1 -0.00151 -0.00087 -0.00023
Ga2 -0.00086 -0.00050 0.00103
Ge1 -0.00017 -0.00010 0.00953
Ge2 0.00142 0.00082 -0.00010
Ge3 -0.00044 -0.00026 0.00001
Ge4 0.00034 0.00019 0.00002
Ge5 0.00161 0.00093 -0.00071
Ge6 -0.00015 -0.00008 0.00215
Ge7 0.00077 0.00044 0.00085
Ge8 0.00028 0.00016 0.00017
Ge9 -0.00035 -0.00020 -0.00006
Ge10 -0.00052 -0.00030 0.00033
Ge11 0.00912 0.00526 0.08013
Ge12 -0.00023 -0.00013 0.00920
Ge13 0.00051 0.00029 0.10085
Ge14 -0.00030 -0.00017 0.00004
Ge15 -0.00953 -0.00550 -0.20178
Ge16 -0.00108 -0.00062 0.00007
Ge17 -0.00048 -0.00028 0.00000
Ge18 0.00065 0.00037 -0.00081
Ge19 0.00055 0.00032 -0.00005
Ge20 0.00025 0.00014 -0.00005

Ge15 moved by -0.00083 -0.00048 -0.01497
Mg1 0.00015 0.00009 -0.00016
Ga1 -0.00151 -0.00087 0.00074
Ga2 -0.00084 -0.00048 -0.00021
Ge1 -0.00003 -0.00002 -0.00979
Ge2 0.00145 0.00084 -0.00042
Ge3 -0.00045 -0.00026 0.00049
Ge4 0.00035 0.00020 -0.00044
Ge5 0.00163 0.00094 -0.00140
Ge6 0.00001 0.00001 -0.00243
Ge7 0.00079 0.00046 0.00136
Ge8 0.00026 0.00015 -0.00032
Ge9 -0.00036 -0.00021 0.00036
Ge10 -0.00051 -0.00029 0.00084
Ge11 -0.00876 -0.00506 -0.07841
Ge12 -0.00014 -0.00008 -0.01096
Ge13 -0.00070 -0.00040 -0.09408
Ge14 -0.00029 -0.00017 0.00051
Ge15 0.00948 0.00547 0.19405
Ge16 -0.00116 -0.00067 0.00106
Ge17 -0.00045 -0.00026 -0.00099
Ge18 0.00031 0.00018 0.00125
Ge19 0.00054 0.00031 -0.00046
Ge20 0.00023 0.00014 -0.00057

Ge16 moved by 0.00083 0.00048 0.01497
Mg1 0.00015 0.00009 -0.00035
Ga1 -0.00156 -0.00090 0.00078
Ga2 -0.00088 -0.00051 -0.00013
Ge1 0.00005 0.00003 -0.00172
Ge2 0.01054 0.00608 0.07775
Ge3 -0.00047 -0.00027 0.00071
Ge4 0.00035 0.00020 -0.00051
Ge5 0.00168 0.00097 -0.00120
Ge6 -0.00007 -0.00004 0.00019
Ge7 0.00081 0.00047 0.00121
Ge8 0.00027 0.00015 -0.00032
Ge9 -0.00037 -0.00021 0.00042
Ge10 -0.00053 -0.00030 0.00087
Ge11 0.00034 0.00020 0.00054
Ge12 -0.00019 -0.00011 -0.00109
Ge13 -0.00008 -0.00005 0.00084
Ge14 -0.00034 -0.00020 0.01016
Ge15 -0.00019 -0.00011 -0.00064
Ge16 -0.01077 -0.00622 -0.18930
Ge17 0.00016 0.00009 0.08940
Ge18 0.00038 0.00022 0.01063
Ge19 0.00055 0.00032 -0.00081
Ge20 0.00018 0.00010 0.00257

Ge16 moved by -0.00083 -0.00048 -0.01497
Mg1 0.00014 0.00008 -0.00038
Ga1 -0.00145 -0.00084 -0.00023
Ga2 -0.00082 -0.00048 0.00094
Ge1 -0.00027 -0.00016 0.00111
Ge2 -0.00729 -0.00421 -0.07953
Ge3 -0.00042 -0.00024 -0.00022
Ge4 0.00034 0.00019 0.00009
Ge5 0.00155 0.00090 -0.00095
Ge6 -0.00006 -0.00004 -0.00038
Ge7 0.00075 0.00043 0.00099
Ge8 0.00027 0.00016 0.00017
Ge9 -0.00035 -0.00020 -0.00013
Ge10 -0.00051 -0.00029 0.00030
Ge11 0.00034 0.00020 -0.00010
Ge12 -0.00018 -0.00010 -0.00043
Ge13 -0.00003 -0.00002 -0.00018
Ge14 -0.00025 -0.00015 -0.00941
Ge15 -0.00025 -0.00014 0.00034
Ge16 0.00809 0.00467 0.19745
Ge17 -0.00105 -0.00061 -0.09611
Ge18 0.00059 0.00034 -0.01062
Ge19 0.00055 0.00031 0.00034
Ge20 0.00031 0.00018 -0.00307

Ge17 moved by 0.00083 0.00048 0.01497
Mg1 0.00014 0.00008 -0.00038
Ga1 -0.00146 -0.00084 -0.00023
Ga2 -0.00083 -0.00048 0.00093
Ge1 -0.00013 -0.00008 0.00938
Ge2 0.00131 0.00075 0.01054
Ge3 -0.00040 -0.00023 -0.00024
Ge4 0.00033 0.00019 0.00007
Ge5 0.00156 0.00090 -0.00093
Ge6 -0.00007 -0.00004 -0.00043
Ge7 0.00076 0.00044 0.00100
Ge8 0.00027 0.00016 0.00016
Ge9 -0.00034 -0.00020 -0.00016
Ge10 -0.00051 -0.00029 0.00031
Ge11 0.00033 0.00019 -0.00038
Ge12 -0.00017 -0.00010 -0.00045
Ge13 -0.00014 -0.00008 0.00307
Ge14 -0.00011 -0.00007 -0.00113
Ge15 -0.00023 -0.00013 0.00035
Ge16 -0.00053 -0.00031 0.09617
Ge17 -0.00969 -0.00560 -0.19736
Ge18 0.00920 0.00531 0.07944
Ge19 0.00053 0.00030 0.00006
Ge20 0.00019 0.00011 0.00021

Ge17 moved by -0.00083 -0.00048 -0.01497
Mg1 0.00015 0.00009 -0.00036
Ga1 -0.00155 -0.00090 0.00077
Ga2 -0.00087 -0.00050 -0.00014
Ge1 -0.00008 -0.00005 -0.01021
Ge2 0.00155 0.00090 -0.01067
Ge3 -0.00049 -0.00028 0.00073
Ge4 0.00035 0.00020 -0.00049
Ge5 0.00167 0.00097 -0.00121
Ge6 -0.00006 -0.00004 0.00024
Ge7 0.00080 0.00046 0.00122
Ge8 0.00027 0.00015 -0.00031
Ge9 -0.00037 -0.00021 0.00045
Ge10 -0.00053 -0.00030 0.00086
Ge11 0.00035 0.00020 0.00081
Ge12 -0.00019 -0.00011 -0.00107
Ge13 0.00001 0.00001 -0.00250
Ge14 -0.00047 -0.00027 0.00167
Ge15 -0.00020 -0.00012 -0.00065
Ge16 -0.00175 -0.00101 -0.08934
Ge17 0.00916 0.00529 0.18932
Ge18 -0.00859 -0.00496 -0.07778
Ge19 0.00057 0.00033 -0.00054
Ge20 0.00028 0.00016 -0.00080

Ge18 moved by 0.00083 0.00048 0.01497
Mg1 0.00014 0.00008 -0.00038
Ga1 -0.00149 -0.00086 0.00048
Ga2 -0.00083 -0.00048 0.00007
Ge1 0.00050 0.00029 0.09540
Ge2 0.00137 0.00079 0.00425
Ge3 -0.00044 -0.00025 0.00042
Ge4 0.00033 0.00019 -0.00040
Ge5 0.00161 0.00093 -0.00114
Ge6 -0.00006 -0.00004 0.00014
Ge7 0.00076 0.00044 0.00120
Ge8 0.00028 0.00016 -0.00023
Ge9 -0.00035 -0.00020 0.00037
Ge10 -0.00052 -0.00030 0.00077
Ge11 0.00032 0.00018 0.00074
Ge12 -0.00015 -0.00009 -0.00123
Ge13 -0.00013 -0.00008 0.01001
Ge14 -0.00030 -0.00017 0.00085
Ge15 -0.00004 -0.00002 -0.00119
Ge16 -0.00123 -0.00071 0.01133
Ge17 0.00860 0.00496 0.07742
Ge18 -0.00914 -0.00528 -0.19758
Ge19 0.00054 0.00031 -0.00053
Ge20 0.00023 0.00014 -0.00076

Ge18 moved by -0.00083 -0.00048 -0.01497
Mg1 0.00015 0.00009 -0.00035
Ga1 -0.00152 -0.00088 -0.00002
Ga2 -0.00087 -0.00050 0.00084
Ge1 -0.00065 -0.00037 -0.10217
Ge2 0.00148 0.00085 -0.00478
Ge3 -0.00045 -0.00026 0.00005
Ge4 0.00035 0.00020 -0.00002
Ge5 0.00163 0.00094 -0.00099
Ge6 -0.00007 -0.00004 -0.00036
Ge7 0.00079 0.00046 0.00098
Ge8 0.00026 0.00015 0.00010
Ge9 -0.00036 -0.00021 -0.00007
Ge10 -0.00051 -0.00030 0.00040
Ge11 0.00037 0.00021 -0.00031
Ge12 -0.00021 -0.00012 -0.00029
Ge13 -0.00001 0.00000 -0.00968
Ge14 -0.00029 -0.00017 -0.00027
Ge15 -0.00039 -0.00023 0.00087
Ge16 -0.00099 -0.00057 -0.00993
Ge17 -0.00919 -0.00531 -0.07978
Ge18 0.00969 0.00560 0.20559
Ge19 0.00055 0.00032 0.00004
Ge20 0.00024 0.00014 0.00016

Ge19 moved by 0.00083 0.00048 0.01497
Mg1 0.00015 0.00009 -0.00032
Ga1 -0.00149 -0.00086 -0.00047
Ga2 -0.00085 -0.00049 0.00094
Ge1 -0.00011 -0.00006 -0.00008
Ge2 0.00140 0.00081 0.00020
Ge3 0.00835 0.00482 0.08095
Ge4 0.00027 0.00016 0.00972
Ge5 0.00162 0.00094 -0.00091
Ge6 -0.00007 -0.00004 -0.00036
Ge7 0.00079 0.00046 0.00082
Ge8 0.00026 0.00015 0.00052
Ge9 0.00022 0.00012 0.10056
Ge10 -0.00035 -0.00020 -0.00063
Ge11 0.00035 0.00020 0.00000
Ge12 -0.00017 -0.00010 -0.00052
Ge13 -0.00006 -0.00003 0.00011
Ge14 -0.00036 -0.00021 0.00306
Ge15 -0.00022 -0.00013 0.00005
Ge16 -0.00112 -0.00065 -0.00002
Ge17 -0.00047 -0.00027 -0.00020
Ge18 0.00048 0.00027 -0.00008
Ge19 -0.00876 -0.00506 -0.20260
Ge20 0.00016 0.00009 0.00924

Ge19 moved by -0.00083 -0.00048 -0.01497
Mg1 0.00014 0.00008 -0.00041
Ga1 -0.00152 -0.00088 0.00095
Ga2 -0.00084 -0.00049 -0.00008
Ge1 -0.00011 -0.00006 -0.00054
Ge2 0.00147 0.00085 -0.00075
Ge3 -0.00960 -0.00554 -0.07915
Ge4 0.00042 0.00025 -0.00979
Ge5 0.00162 0.00093 -0.00122
Ge6 -0.00006 -0.00003 0.00016
Ge7 0.00077 0.00044 0.00138
Ge8 0.00028 0.00016 -0.00064
Ge9 -0.00100 -0.00058 -0.09419
Ge10 -0.00068 -0.00039 0.00183
Ge11 0.00034 0.00020 0.00046
Ge12 -0.00019 -0.00011 -0.00100
Ge13 -0.00006 -0.00004 0.00058
Ge14 -0.00024 -0.00014 -0.00259
Ge15 -0.00022 -0.00012 -0.00036
Ge16 -0.00112 -0.00065 0.00112
Ge17 -0.00047 -0.00027 -0.00080
Ge18 0.00048 0.00028 0.00049
Ge19 0.01029 0.00594 0.19466
Ge20 0.00031 0.00018 -0.01011

Ge20 moved by 0.00083 0.00048 0.01497
Mg1 0.00014 0.00008 -0.00036
Ga1 -0.00148 -0.00086 -0.00037
Ga2 -0.00082 -0.00047 0.00098
Ge1 -0.00010 -0.00006 -0.00006
Ge2 0.00136 0.00078 0.00941
Ge3 0.00013 0.00007 0.10117
Ge4 0.00032 0.00018 0.00027
Ge5 0.00160 0.00092 -0.00091
Ge6 -0.00006 -0.00003 -0.00035
Ge7 0.00076 0.00044 0.00092
Ge8 0.00027 0.00016 0.00024
Ge9 -0.00017 -0.00010 -0.00094
Ge10 -0.00048 -0.00028 0.00010
Ge11 0.00033 0.00019 -0.00002
Ge12 -0.00018 -0.00010 -0.00054
Ge13 -0.00007 -0.00004 0.00001
Ge14 0.00851 0.00491 0.08076
Ge15 -0.00021 -0.00012 0.00011
Ge16 -0.00120 -0.00069 0.00333
Ge17 -0.00050 -0.00029 0.00000
Ge18 0.00048 0.00028 -0.00026
Ge19 0.00047 0.00027 0.00960
Ge20 -0.00909 -0.00525 -0.20310

Ge20 moved by -0.00083 -0.00048 -0.01497
Mg1 0.00015 0.00009 -0.00038
Ga1 -0.00153 -0.00088 0.00088
Ga2 -0.00088 -0.00051 -0.00014
Ge1 -0.00012 -0.00007 -0.00055
Ge2 0.00150 0.00087 -0.01018
Ge3 -0.00109 -0.00063 -0.09459
Ge4 0.00037 0.00021 -0.00067
Ge5 0.00164 0.00095 -0.00122
Ge6 -0.00007 -0.00004 0.00016
Ge7 0.00080 0.00046 0.00128
Ge8 0.00027 0.00016 -0.00037
Ge9 -0.00054 -0.00031 0.00128
Ge10 -0.00055 -0.00032 0.00108
Ge11 0.00035 0.00020 0.00047
Ge12 -0.00018 -0.00011 -0.00099
Ge13 -0.00005 -0.00003 0.00068
Ge14 -0.00948 -0.00547 -0.07891
Ge15 -0.00023 -0.00013 -0.00041
Ge16 -0.00105 -0.00061 -0.00232
Ge17 -0.00044 -0.00025 -0.00100
Ge18 0.00048 0.00028 0.00065
Ge19 0.00063 0.00037 -0.00975
Ge20 0.01000 0.00577 0.19502
```

### The stretched cell

Its vectors, as rows in Å, are:

```
-4.0441   0.0000   0.0000
 2.0221  -3.5023   0.0000
 2.0221   1.1674  36.4168
```

It returned this stress in GPa, positive in tension:

```
 0.8331   0.0065  -0.0007
 0.0065   0.8255  -0.0004
-0.0007  -0.0004   0.8327
```

So its pressure is -0.8306 GPa from the relaxed cell's 0.0002, at a volume +1.20% from it. The largest force left on an atom is 2.2 meV/Å. Its displaced cells returned these forces in eV/Å, with the shifts in Å:

```
at rest
Mg1 0.00015 0.00009 -0.00036
Ga1 -0.00163 -0.00094 0.00096
Ga2 -0.00095 -0.00055 -0.00031
Ge1 -0.00019 -0.00011 -0.00040
Ge2 0.00172 0.00099 -0.00012
Ge3 -0.00058 -0.00033 0.00039
Ge4 0.00044 0.00025 -0.00035
Ge5 0.00176 0.00102 -0.00077
Ge6 0.00000 0.00000 -0.00013
Ge7 0.00090 0.00052 0.00082
Ge8 0.00031 0.00018 -0.00005
Ge9 -0.00045 -0.00026 0.00031
Ge10 -0.00065 -0.00038 0.00061
Ge11 0.00048 0.00028 0.00036
Ge12 -0.00032 -0.00018 -0.00080
Ge13 -0.00002 -0.00001 0.00035
Ge14 -0.00034 -0.00019 0.00036
Ge15 -0.00034 -0.00019 -0.00027
Ge16 -0.00132 -0.00076 0.00042
Ge17 -0.00069 -0.00040 -0.00039
Ge18 0.00075 0.00043 0.00011
Ge19 0.00070 0.00040 -0.00037
Ge20 0.00026 0.00015 -0.00037

Mg1 moved by 0.00083 0.00048 0.01497
Mg1 -0.00367 -0.00212 -0.06960
Ga1 -0.00149 -0.00086 0.02550
Ga2 -0.00086 -0.00050 0.02473
Ge1 -0.00018 -0.00011 -0.00043
Ge2 0.00172 0.00099 -0.00016
Ge3 -0.00058 -0.00033 0.00036
Ge4 0.00043 0.00025 -0.00017
Ge5 0.00350 0.00202 0.00915
Ge6 -0.00003 -0.00002 0.00025
Ge7 0.00282 0.00163 0.01053
Ge8 0.00029 0.00017 0.00039
Ge9 -0.00045 -0.00026 0.00004
Ge10 -0.00067 -0.00039 0.00021
Ge11 0.00049 0.00028 0.00053
Ge12 -0.00032 -0.00019 -0.00111
Ge13 -0.00002 -0.00001 0.00042
Ge14 -0.00033 -0.00019 0.00037
Ge15 -0.00035 -0.00020 -0.00052
Ge16 -0.00132 -0.00076 0.00044
Ge17 -0.00069 -0.00040 -0.00040
Ge18 0.00075 0.00043 0.00011
Ge19 0.00070 0.00040 -0.00030
Ge20 0.00025 0.00015 -0.00035

Mg1 moved by -0.00083 -0.00048 -0.01497
Mg1 0.00399 0.00230 0.06887
Ga1 -0.00178 -0.00103 -0.02405
Ga2 -0.00102 -0.00059 -0.02488
Ge1 -0.00019 -0.00011 -0.00037
Ge2 0.00172 0.00099 -0.00008
Ge3 -0.00058 -0.00033 0.00042
Ge4 0.00043 0.00025 -0.00051
Ge5 -0.00013 -0.00007 -0.01049
Ge6 0.00002 0.00001 -0.00057
Ge7 -0.00089 -0.00051 -0.00908
Ge8 0.00032 0.00018 -0.00043
Ge9 -0.00044 -0.00026 0.00057
Ge10 -0.00064 -0.00037 0.00092
Ge11 0.00047 0.00027 0.00017
Ge12 -0.00031 -0.00018 -0.00040
Ge13 -0.00001 -0.00001 0.00027
Ge14 -0.00034 -0.00019 0.00035
Ge15 -0.00033 -0.00019 -0.00001
Ge16 -0.00132 -0.00076 0.00040
Ge17 -0.00069 -0.00040 -0.00037
Ge18 0.00075 0.00043 0.00010
Ge19 0.00070 0.00041 -0.00044
Ge20 0.00026 0.00015 -0.00039

Ga1 moved by 0.00083 0.00048 0.01497
Mg1 0.00029 0.00017 0.02466
Ga1 -0.00756 -0.00436 -0.15843
Ga2 -0.00077 -0.00045 0.00042
Ge1 -0.00018 -0.00011 -0.00065
Ge2 0.00171 0.00098 -0.00020
Ge3 -0.00057 -0.00033 0.00087
Ge4 0.00051 0.00030 -0.00186
Ge5 0.00729 0.00421 0.03436
Ge6 -0.00001 0.00000 0.00014
Ge7 0.00061 0.00036 0.00914
Ge8 0.00054 0.00031 0.08248
Ge9 -0.00044 -0.00026 0.00084
Ge10 -0.00061 -0.00035 0.00983
Ge11 0.00046 0.00027 0.00085
Ge12 -0.00030 -0.00017 -0.00155
Ge13 -0.00002 -0.00001 0.00066
Ge14 -0.00033 -0.00019 0.00069
Ge15 -0.00032 -0.00019 -0.00068
Ge16 -0.00131 -0.00075 0.00065
Ge17 -0.00065 -0.00038 -0.00065
Ge18 0.00071 0.00041 0.00013
Ge19 0.00071 0.00041 -0.00093
Ge20 0.00026 0.00015 -0.00081

Ga1 moved by -0.00083 -0.00048 -0.01497
Mg1 0.00004 0.00002 -0.02489
Ga1 0.00390 0.00225 0.16617
Ga2 -0.00114 -0.00066 -0.00111
Ge1 -0.00019 -0.00011 -0.00018
Ge2 0.00174 0.00101 -0.00007
Ge3 -0.00059 -0.00034 -0.00005
Ge4 0.00036 0.00021 0.00109
Ge5 -0.00345 -0.00199 -0.03651
Ge6 0.00000 0.00000 -0.00030
Ge7 0.00120 0.00069 -0.00756
Ge8 0.00015 0.00009 -0.08794
Ge9 -0.00045 -0.00026 -0.00021
Ge10 -0.00071 -0.00041 -0.00883
Ge11 0.00050 0.00029 -0.00011
Ge12 -0.00034 -0.00020 -0.00008
Ge13 -0.00002 -0.00001 0.00009
Ge14 -0.00034 -0.00020 0.00004
Ge15 -0.00035 -0.00020 0.00010
Ge16 -0.00134 -0.00077 0.00023
Ge17 -0.00072 -0.00042 -0.00016
Ge18 0.00080 0.00046 0.00010
Ge19 0.00070 0.00040 0.00014
Ge20 0.00025 0.00015 0.00003

Ga2 moved by 0.00083 0.00048 0.01497
Mg1 0.00026 0.00015 0.02419
Ga1 -0.00146 -0.00084 0.00176
Ga2 -0.00640 -0.00370 -0.16545
Ge1 -0.00019 -0.00011 -0.00011
Ge2 0.00174 0.00101 -0.00021
Ge3 -0.00059 -0.00034 0.00001
Ge4 0.00044 0.00025 0.00016
Ge5 0.00145 0.00084 0.00760
Ge6 0.00016 0.00009 0.08773
Ge7 0.00610 0.00352 0.03654
Ge8 0.00029 0.00017 0.00013
Ge9 -0.00045 -0.00026 -0.00007
Ge10 -0.00065 -0.00038 -0.00014
Ge11 0.00057 0.00033 -0.00102
Ge12 -0.00028 -0.00016 0.00862
Ge13 0.00000 0.00000 -0.00010
Ge14 -0.00033 -0.00019 0.00014
Ge15 -0.00034 -0.00020 0.00025
Ge16 -0.00133 -0.00077 0.00020
Ge17 -0.00070 -0.00040 -0.00013
Ge18 0.00077 0.00045 -0.00002
Ge19 0.00071 0.00041 -0.00006
Ge20 0.00024 0.00014 -0.00003

Ga2 moved by -0.00083 -0.00048 -0.01497
Mg1 0.00003 0.00002 -0.02540
Ga1 -0.00179 -0.00103 0.00023
Ga2 0.00488 0.00282 0.15901
Ge1 -0.00018 -0.00010 -0.00072
Ge2 0.00170 0.00098 -0.00005
Ge3 -0.00056 -0.00033 0.00081
Ge4 0.00043 0.00025 -0.00089
Ge5 0.00205 0.00118 -0.00908
Ge6 -0.00023 -0.00014 -0.08263
Ge7 -0.00459 -0.00265 -0.03428
Ge8 0.00032 0.00018 -0.00033
Ge9 -0.00044 -0.00026 0.00072
Ge10 -0.00065 -0.00038 0.00138
Ge11 0.00039 0.00022 0.00181
Ge12 -0.00034 -0.00020 -0.00999
Ge13 -0.00003 -0.00002 0.00085
Ge14 -0.00035 -0.00020 0.00060
Ge15 -0.00033 -0.00019 -0.00082
Ge16 -0.00131 -0.00076 0.00068
Ge17 -0.00068 -0.00039 -0.00068
Ge18 0.00073 0.00042 0.00025
Ge19 0.00069 0.00040 -0.00072
Ge20 0.00027 0.00016 -0.00075

Ge1 moved by 0.00083 0.00048 0.01497
Mg1 0.00016 0.00009 -0.00040
Ga1 -0.00163 -0.00094 0.00073
Ga2 -0.00095 -0.00055 -0.00001
Ge1 -0.00901 -0.00520 -0.19316
Ge2 0.00170 0.00098 0.00066
Ge3 -0.00058 -0.00034 0.00009
Ge4 0.00044 0.00025 -0.00014
Ge5 0.00175 0.00101 -0.00057
Ge6 -0.00002 -0.00001 -0.00080
Ge7 0.00090 0.00052 0.00062
Ge8 0.00030 0.00017 0.00017
Ge9 -0.00045 -0.00026 0.00009
Ge10 -0.00066 -0.00038 0.00036
Ge11 0.00042 0.00024 0.00270
Ge12 -0.00034 -0.00020 -0.00012
Ge13 0.00827 0.00477 0.07942
Ge14 -0.00032 -0.00019 -0.00006
Ge15 -0.00042 -0.00024 0.00859
Ge16 -0.00115 -0.00066 -0.00116
Ge17 -0.00071 -0.00041 0.00903
Ge18 0.00132 0.00076 0.09411
Ge19 0.00071 0.00041 -0.00008
Ge20 0.00026 0.00015 -0.00008

Ge1 moved by -0.00083 -0.00048 -0.01497
Mg1 0.00015 0.00009 -0.00034
Ga1 -0.00164 -0.00095 0.00118
Ga2 -0.00095 -0.00055 -0.00061
Ge1 0.00901 0.00520 0.18527
Ge2 0.00174 0.00100 -0.00092
Ge3 -0.00057 -0.00033 0.00068
Ge4 0.00043 0.00025 -0.00055
Ge5 0.00177 0.00102 -0.00095
Ge6 0.00000 0.00000 0.00054
Ge7 0.00090 0.00052 0.00102
Ge8 0.00031 0.00018 -0.00028
Ge9 -0.00044 -0.00026 0.00054
Ge10 -0.00065 -0.00038 0.00087
Ge11 0.00053 0.00031 -0.00204
Ge12 -0.00030 -0.00017 -0.00152
Ge13 -0.00862 -0.00497 -0.07744
Ge14 -0.00035 -0.00020 0.00076
Ge15 -0.00026 -0.00015 -0.00935
Ge16 -0.00149 -0.00086 0.00205
Ge17 -0.00065 -0.00037 -0.00948
Ge18 0.00011 0.00006 -0.08816
Ge19 0.00069 0.00040 -0.00065
Ge20 0.00025 0.00014 -0.00064

Ge2 moved by 0.00083 0.00048 0.01497
Mg1 0.00016 0.00009 -0.00040
Ga1 -0.00166 -0.00096 0.00087
Ga2 -0.00101 -0.00058 -0.00037
Ge1 -0.00022 -0.00013 0.00036
Ge2 -0.00700 -0.00404 -0.19451
Ge3 -0.00042 -0.00024 -0.00071
Ge4 0.00045 0.00026 -0.00007
Ge5 0.00178 0.00103 -0.00069
Ge6 0.00000 0.00000 -0.00027
Ge7 0.00096 0.00055 0.00084
Ge8 0.00031 0.00018 0.00017
Ge9 -0.00043 -0.00025 -0.00016
Ge10 -0.00067 -0.00038 0.00031
Ge11 0.00050 0.00029 0.00002
Ge12 -0.00033 -0.00019 -0.00054
Ge13 0.00001 0.00001 -0.00030
Ge14 0.00024 0.00014 0.09448
Ge15 -0.00036 -0.00021 -0.00008
Ge16 0.00690 0.00398 0.07833
Ge17 -0.00084 -0.00049 0.00964
Ge18 0.00073 0.00042 0.00376
Ge19 0.00070 0.00040 0.00027
Ge20 0.00020 0.00012 0.00905

Ge2 moved by -0.00083 -0.00048 -0.01497
Mg1 0.00015 0.00008 -0.00032
Ga1 -0.00161 -0.00093 0.00097
Ga2 -0.00089 -0.00052 -0.00018
Ge1 -0.00015 -0.00009 -0.00122
Ge2 0.01086 0.00627 0.18684
Ge3 -0.00074 -0.00043 0.00151
Ge4 0.00043 0.00025 -0.00060
Ge5 0.00174 0.00100 -0.00082
Ge6 -0.00001 -0.00001 -0.00001
Ge7 0.00084 0.00048 0.00079
Ge8 0.00030 0.00017 -0.00026
Ge9 -0.00047 -0.00027 0.00077
Ge10 -0.00064 -0.00037 0.00091
Ge11 0.00046 0.00027 0.00070
Ge12 -0.00030 -0.00017 -0.00107
Ge13 -0.00004 -0.00002 0.00104
Ge14 -0.00098 -0.00057 -0.08800
Ge15 -0.00032 -0.00018 -0.00044
Ge16 -0.00990 -0.00571 -0.07597
Ge17 -0.00056 -0.00032 -0.01081
Ge18 0.00079 0.00046 -0.00332
Ge19 0.00071 0.00041 -0.00100
Ge20 0.00033 0.00019 -0.00950

Ge3 moved by 0.00083 0.00048 0.01497
Mg1 0.00016 0.00009 -0.00039
Ga1 -0.00164 -0.00095 0.00143
Ga2 -0.00096 -0.00056 -0.00072
Ge1 -0.00019 -0.00011 -0.00069
Ge2 0.00190 0.00110 -0.00124
Ge3 -0.00980 -0.00566 -0.18498
Ge4 0.00038 0.00022 0.00216
Ge5 0.00177 0.00102 -0.00101
Ge6 -0.00001 0.00000 0.00013
Ge7 0.00090 0.00052 0.00106
Ge8 0.00030 0.00017 -0.00074
Ge9 -0.00052 -0.00030 0.00937
Ge10 -0.00068 -0.00039 0.00128
Ge11 0.00049 0.00028 0.00058
Ge12 -0.00032 -0.00018 -0.00107
Ge13 -0.00001 0.00000 0.00066
Ge14 -0.00042 -0.00024 0.00908
Ge15 -0.00034 -0.00020 -0.00052
Ge16 -0.00134 -0.00077 0.00101
Ge17 -0.00065 -0.00038 -0.00093
Ge18 0.00075 0.00043 0.00031
Ge19 0.00933 0.00538 0.07798
Ge20 0.00093 0.00053 0.08724

Ge3 moved by -0.00083 -0.00048 -0.01497
Mg1 0.00015 0.00009 -0.00032
Ga1 -0.00162 -0.00093 0.00052
Ga2 -0.00094 -0.00054 0.00008
Ge1 -0.00018 -0.00010 -0.00010
Ge2 0.00155 0.00089 0.00097
Ge3 0.00824 0.00476 0.19272
Ge4 0.00049 0.00029 -0.00278
Ge5 0.00175 0.00101 -0.00054
Ge6 0.00000 0.00000 -0.00038
Ge7 0.00090 0.00052 0.00057
Ge8 0.00032 0.00018 0.00063
Ge9 -0.00036 -0.00021 -0.00853
Ge10 -0.00063 -0.00037 -0.00002
Ge11 0.00047 0.00027 0.00013
Ge12 -0.00032 -0.00018 -0.00054
Ge13 -0.00002 -0.00001 0.00003
Ge14 -0.00026 -0.00015 -0.00870
Ge15 -0.00033 -0.00019 -0.00003
Ge16 -0.00131 -0.00075 -0.00019
Ge17 -0.00073 -0.00042 0.00017
Ge18 0.00076 0.00044 -0.00013
Ge19 -0.00758 -0.00438 -0.07994
Ge20 -0.00035 -0.00020 -0.09363

Ge4 moved by 0.00083 0.00048 0.01497
Mg1 0.00016 0.00009 -0.00018
Ga1 -0.00154 -0.00089 -0.00048
Ga2 -0.00096 -0.00055 0.00021
Ge1 -0.00019 -0.00011 -0.00020
Ge2 0.00172 0.00099 0.00014
Ge3 -0.00064 -0.00037 0.00282
Ge4 -0.00835 -0.00482 -0.19123
Ge5 0.00179 0.00104 -0.00022
Ge6 -0.00001 -0.00001 -0.00047
Ge7 0.00094 0.00054 0.00007
Ge8 0.00030 0.00017 0.00940
Ge9 0.00782 0.00451 0.07921
Ge10 -0.00010 -0.00006 0.09282
Ge11 0.00047 0.00027 0.00009
Ge12 -0.00031 -0.00018 -0.00046
Ge13 -0.00001 -0.00001 0.00011
Ge14 -0.00034 -0.00020 -0.00021
Ge15 -0.00033 -0.00019 -0.00005
Ge16 -0.00133 -0.00077 0.00009
Ge17 -0.00069 -0.00040 -0.00007
Ge18 0.00075 0.00043 -0.00011
Ge19 0.00063 0.00036 0.00857
Ge20 0.00024 0.00014 0.00015

Ge4 moved by -0.00083 -0.00048 -0.01497
Mg1 0.00015 0.00009 -0.00051
Ga1 -0.00172 -0.00099 0.00246
Ga2 -0.00094 -0.00054 -0.00084
Ge1 -0.00018 -0.00011 -0.00060
Ge2 0.00173 0.00100 -0.00038
Ge3 -0.00051 -0.00030 -0.00212
Ge4 0.00963 0.00556 0.18380
Ge5 0.00173 0.00100 -0.00130
Ge6 0.00000 0.00000 0.00021
Ge7 0.00086 0.00050 0.00155
Ge8 0.00033 0.00019 -0.00914
Ge9 -0.00905 -0.00523 -0.07752
Ge10 -0.00128 -0.00074 -0.08602
Ge11 0.00048 0.00028 0.00062
Ge12 -0.00033 -0.00019 -0.00114
Ge13 -0.00002 -0.00001 0.00059
Ge14 -0.00033 -0.00019 0.00093
Ge15 -0.00034 -0.00020 -0.00050
Ge16 -0.00131 -0.00076 0.00076
Ge17 -0.00069 -0.00040 -0.00070
Ge18 0.00075 0.00043 0.00032
Ge19 0.00077 0.00044 -0.00954
Ge20 0.00028 0.00016 -0.00091

Ge5 moved by 0.00083 0.00048 0.01497
Mg1 0.00204 0.00118 0.00964
Ga1 0.00361 0.00209 0.03667
Ga2 -0.00122 -0.00070 0.00828
Ge1 -0.00020 -0.00011 -0.00020
Ge2 0.00174 0.00100 -0.00005
Ge3 -0.00059 -0.00034 0.00015
Ge4 0.00047 0.00027 0.00020
Ge5 -0.00577 -0.00333 -0.07850
Ge6 0.00014 0.00008 -0.00244
Ge7 0.00131 0.00076 0.01736
Ge8 0.00051 0.00029 0.00674
Ge9 -0.00046 -0.00026 0.00007
Ge10 -0.00074 -0.00043 0.00135
Ge11 0.00052 0.00030 -0.00039
Ge12 -0.00038 -0.00022 0.00111
Ge13 -0.00001 0.00000 0.00003
Ge14 -0.00033 -0.00019 0.00023
Ge15 -0.00036 -0.00021 0.00012
Ge16 -0.00133 -0.00077 0.00033
Ge17 -0.00073 -0.00042 -0.00026
Ge18 0.00080 0.00046 0.00006
Ge19 0.00072 0.00041 -0.00024
Ge20 0.00024 0.00014 -0.00024

Ge5 moved by -0.00083 -0.00048 -0.01497
Mg1 -0.00158 -0.00091 -0.01000
Ga1 -0.00722 -0.00417 -0.03422
Ga2 -0.00072 -0.00041 -0.00839
Ge1 -0.00018 -0.00010 -0.00059
Ge2 0.00171 0.00099 -0.00019
Ge3 -0.00057 -0.00033 0.00062
Ge4 0.00040 0.00023 -0.00088
Ge5 0.00948 0.00547 0.07504
Ge6 -0.00014 -0.00008 0.00214
Ge7 0.00052 0.00030 -0.01485
Ge8 0.00011 0.00006 -0.00711
Ge9 -0.00043 -0.00025 0.00055
Ge10 -0.00057 -0.00033 -0.00028
Ge11 0.00044 0.00025 0.00108
Ge12 -0.00026 -0.00015 -0.00261
Ge13 -0.00003 -0.00001 0.00065
Ge14 -0.00034 -0.00020 0.00049
Ge15 -0.00031 -0.00018 -0.00064
Ge16 -0.00131 -0.00076 0.00051
Ge17 -0.00065 -0.00038 -0.00051
Ge18 0.00070 0.00041 0.00016
Ge19 0.00069 0.00040 -0.00050
Ge20 0.00027 0.00016 -0.00050

Ge6 moved by 0.00083 0.00048 0.01497
Mg1 0.00013 0.00008 -0.00001
Ga1 -0.00164 -0.00094 0.00115
Ga2 -0.00071 -0.00041 0.08224
Ge1 -0.00019 -0.00011 -0.00107
Ge2 0.00173 0.00100 -0.00026
Ge3 -0.00058 -0.00033 0.00065
Ge4 0.00043 0.00025 -0.00068
Ge5 0.00188 0.00108 -0.00301
Ge6 -0.00883 -0.00510 -0.17506
Ge7 0.00110 0.00064 0.00766
Ge8 0.00032 0.00019 -0.00044
Ge9 -0.00044 -0.00025 0.00055
Ge10 -0.00065 -0.00038 0.00104
Ge11 0.00047 0.00027 0.00974
Ge12 0.00806 0.00465 0.07506
Ge13 -0.00003 -0.00002 0.00106
Ge14 -0.00034 -0.00020 0.00055
Ge15 -0.00041 -0.00024 0.00179
Ge16 -0.00133 -0.00077 0.00071
Ge17 -0.00069 -0.00040 -0.00072
Ge18 0.00075 0.00043 0.00033
Ge19 0.00070 0.00040 -0.00063
Ge20 0.00026 0.00015 -0.00062

Ge6 moved by -0.00083 -0.00048 -0.01497
Mg1 0.00017 0.00010 -0.00084
Ga1 -0.00162 -0.00094 0.00072
Ga2 -0.00112 -0.00065 -0.08813
Ge1 -0.00018 -0.00010 0.00027
Ge2 0.00172 0.00099 0.00001
Ge3 -0.00058 -0.00034 0.00014
Ge4 0.00045 0.00026 -0.00001
Ge5 0.00163 0.00094 0.00157
Ge6 0.00843 0.00487 0.18104
Ge7 0.00069 0.00040 -0.00620
Ge8 0.00029 0.00017 0.00033
Ge9 -0.00045 -0.00026 0.00007
Ge10 -0.00066 -0.00038 0.00017
Ge11 0.00049 0.00028 -0.00882
Ge12 -0.00836 -0.00483 -0.07767
Ge13 -0.00001 0.00000 -0.00033
Ge14 -0.00033 -0.00019 0.00018
Ge15 -0.00026 -0.00015 -0.00224
Ge16 -0.00131 -0.00076 0.00014
Ge17 -0.00069 -0.00040 -0.00006
Ge18 0.00076 0.00044 -0.00011
Ge19 0.00070 0.00041 -0.00011
Ge20 0.00025 0.00014 -0.00012

Ge7 moved by 0.00083 0.00048 0.01497
Mg1 0.00192 0.00111 0.00927
Ga1 -0.00193 -0.00111 0.00906
Ga2 0.00453 0.00262 0.03484
Ge1 -0.00018 -0.00010 -0.00060
Ge2 0.00171 0.00099 -0.00010
Ge3 -0.00057 -0.00033 0.00063
Ge4 0.00047 0.00027 -0.00107
Ge5 0.00221 0.00127 0.01490
Ge6 0.00019 0.00011 0.00693
Ge7 -0.00679 -0.00392 -0.07499
Ge8 0.00044 0.00025 -0.00232
Ge9 -0.00046 -0.00027 0.00068
Ge10 -0.00069 -0.00040 0.00242
Ge11 0.00050 0.00029 0.00087
Ge12 -0.00038 -0.00022 0.00009
Ge13 -0.00002 -0.00001 0.00046
Ge14 -0.00034 -0.00020 0.00045
Ge15 -0.00033 -0.00019 -0.00052
Ge16 -0.00131 -0.00076 0.00049
Ge17 -0.00066 -0.00038 -0.00046
Ge18 0.00071 0.00041 0.00015
Ge19 0.00070 0.00040 -0.00066
Ge20 0.00028 0.00016 -0.00054

Ge7 moved by -0.00083 -0.00048 -0.01497
Mg1 -0.00176 -0.00102 -0.01035
Ga1 -0.00129 -0.00074 -0.00764
Ga2 -0.00610 -0.00352 -0.03599
Ge1 -0.00019 -0.00011 -0.00019
Ge2 0.00174 0.00100 -0.00015
Ge3 -0.00058 -0.00034 0.00014
Ge4 0.00039 0.00023 0.00040
Ge5 0.00127 0.00073 -0.01730
Ge6 -0.00021 -0.00012 -0.00692
Ge7 0.00840 0.00485 0.07856
Ge8 0.00016 0.00010 0.00225
Ge9 -0.00042 -0.00024 -0.00008
Ge10 -0.00062 -0.00036 -0.00131
Ge11 0.00045 0.00026 -0.00018
Ge12 -0.00025 -0.00014 -0.00155
Ge13 -0.00002 -0.00001 0.00023
Ge14 -0.00032 -0.00019 0.00027
Ge15 -0.00034 -0.00019 -0.00002
Ge16 -0.00133 -0.00077 0.00035
Ge17 -0.00072 -0.00042 -0.00031
Ge18 0.00079 0.00046 0.00006
Ge19 0.00070 0.00040 -0.00007
Ge20 0.00023 0.00013 -0.00020

Ge8 moved by 0.00083 0.00048 0.01497
Mg1 0.00014 0.00008 0.00012
Ga1 -0.00146 -0.00084 0.08880
Ga2 -0.00096 -0.00056 -0.00006
Ge1 -0.00018 -0.00011 -0.00018
Ge2 0.00172 0.00099 0.00009
Ge3 -0.00059 -0.00034 -0.00030
Ge4 0.00042 0.00024 0.00882
Ge5 0.00196 0.00113 0.00625
Ge6 0.00002 0.00001 -0.00051
Ge7 0.00103 0.00060 -0.00152
Ge8 -0.00810 -0.00468 -0.18126
Ge9 -0.00053 -0.00030 0.00229
Ge10 0.00738 0.00426 0.07751
Ge11 0.00047 0.00027 0.00003
Ge12 -0.00032 -0.00018 -0.00036
Ge13 -0.00001 -0.00001 0.00008
Ge14 -0.00034 -0.00019 0.00006
Ge15 -0.00033 -0.00019 -0.00005
Ge16 -0.00132 -0.00076 0.00019
Ge17 -0.00070 -0.00040 -0.00018
Ge18 0.00077 0.00044 -0.00003
Ge19 0.00069 0.00040 0.00028
Ge20 0.00025 0.00015 -0.00007

Ge8 moved by -0.00083 -0.00048 -0.01497
Mg1 0.00017 0.00010 -0.00071
Ga1 -0.00187 -0.00108 -0.08161
Ga2 -0.00094 -0.00054 -0.00051
Ge1 -0.00019 -0.00011 -0.00063
Ge2 0.00173 0.00100 -0.00034
Ge3 -0.00057 -0.00033 0.00108
Ge4 0.00044 0.00026 -0.00972
Ge5 0.00157 0.00091 -0.00760
Ge6 -0.00003 -0.00001 0.00026
Ge7 0.00077 0.00045 0.00306
Ge8 0.00914 0.00528 0.17492
Ge9 -0.00037 -0.00021 -0.00176
Ge10 -0.00905 -0.00523 -0.07528
Ge11 0.00048 0.00028 0.00069
Ge12 -0.00032 -0.00018 -0.00123
Ge13 -0.00002 -0.00001 0.00061
Ge14 -0.00033 -0.00019 0.00067
Ge15 -0.00034 -0.00020 -0.00050
Ge16 -0.00132 -0.00076 0.00066
Ge17 -0.00068 -0.00039 -0.00059
Ge18 0.00074 0.00043 0.00024
Ge19 0.00071 0.00041 -0.00104
Ge20 0.00026 0.00015 -0.00067

Ge9 moved by 0.00083 0.00048 0.01497
Mg1 0.00015 0.00009 -0.00061
Ga1 -0.00164 -0.00095 0.00152
Ga2 -0.00095 -0.00055 -0.00072
Ge1 -0.00019 -0.00011 -0.00062
Ge2 0.00176 0.00102 -0.00058
Ge3 -0.00067 -0.00039 0.00917
Ge4 0.00904 0.00522 0.07746
Ge5 0.00175 0.00101 -0.00101
Ge6 0.00000 0.00000 0.00011
Ge7 0.00089 0.00052 0.00119
Ge8 0.00022 0.00013 0.00202
Ge9 -0.00966 -0.00558 -0.18400
Ge10 -0.00070 -0.00040 0.01010
Ge11 0.00048 0.00028 0.00059
Ge12 -0.00033 -0.00019 -0.00107
Ge13 -0.00001 -0.00001 0.00055
Ge14 -0.00036 -0.00021 0.00087
Ge15 -0.00034 -0.00019 -0.00047
Ge16 -0.00133 -0.00077 0.00070
Ge17 -0.00069 -0.00040 -0.00071
Ge18 0.00076 0.00044 0.00035
Ge19 0.00137 0.00079 0.08671
Ge20 0.00043 0.00025 -0.00155

Ge9 moved by -0.00083 -0.00048 -0.01497
Mg1 0.00016 0.00009 -0.00008
Ga1 -0.00162 -0.00094 0.00047
Ga2 -0.00095 -0.00055 0.00006
Ge1 -0.00018 -0.00011 -0.00017
Ge2 0.00168 0.00097 0.00035
Ge3 -0.00050 -0.00029 -0.00873
Ge4 -0.00783 -0.00452 -0.07927
Ge5 0.00177 0.00102 -0.00053
Ge6 -0.00001 -0.00001 -0.00036
Ge7 0.00091 0.00052 0.00042
Ge8 0.00040 0.00023 -0.00203
Ge9 0.00837 0.00483 0.19149
Ge10 -0.00060 -0.00035 -0.00868
Ge11 0.00048 0.00028 0.00012
Ge12 -0.00031 -0.00018 -0.00053
Ge13 -0.00002 -0.00001 0.00013
Ge14 -0.00031 -0.00018 -0.00016
Ge15 -0.00034 -0.00019 -0.00007
Ge16 -0.00131 -0.00076 0.00012
Ge17 -0.00069 -0.00040 -0.00006
Ge18 0.00074 0.00043 -0.00014
Ge19 0.00010 0.00006 -0.09311
Ge20 0.00008 0.00005 0.00077

Ge10 moved by 0.00083 0.00048 0.01497
Mg1 0.00015 0.00008 -0.00067
Ga1 -0.00161 -0.00093 0.01041
Ga2 -0.00094 -0.00054 -0.00108
Ge1 -0.00018 -0.00010 -0.00066
Ge2 0.00172 0.00099 -0.00042
Ge3 -0.00059 -0.00034 0.00104
Ge4 0.00106 0.00061 0.08628
Ge5 0.00169 0.00097 0.00005
Ge6 0.00000 0.00000 0.00032
Ge7 0.00086 0.00049 0.00265
Ge8 0.00871 0.00503 0.07584
Ge9 -0.00051 -0.00029 0.00952
Ge10 -0.00970 -0.00560 -0.18102
Ge11 0.00048 0.00028 0.00069
Ge12 -0.00032 -0.00018 -0.00144
Ge13 -0.00002 -0.00001 0.00064
Ge14 -0.00034 -0.00020 0.00065
Ge15 -0.00034 -0.00020 -0.00054
Ge16 -0.00131 -0.00076 0.00074
Ge17 -0.00068 -0.00039 -0.00069
Ge18 0.00075 0.00043 0.00030
Ge19 0.00086 0.00049 -0.00172
Ge20 0.00029 0.00017 -0.00090

Ge10 moved by -0.00083 -0.00048 -0.01497
Mg1 0.00016 0.00009 0.00004
Ga1 -0.00165 -0.00095 -0.00824
Ga2 -0.00096 -0.00055 0.00044
Ge1 -0.00019 -0.00011 -0.00015
Ge2 0.00173 0.00100 0.00018
Ge3 -0.00057 -0.00033 -0.00027
Ge4 -0.00012 -0.00007 -0.09256
Ge5 0.00183 0.00106 -0.00157
Ge6 -0.00001 0.00000 -0.00055
Ge7 0.00095 0.00055 -0.00109
Ge8 -0.00773 -0.00447 -0.07694
Ge9 -0.00040 -0.00023 -0.00927
Ge10 0.00797 0.00460 0.18900
Ge11 0.00048 0.00028 0.00003
Ge12 -0.00032 -0.00018 -0.00017
Ge13 -0.00001 -0.00001 0.00007
Ge14 -0.00033 -0.00019 0.00007
Ge15 -0.00033 -0.00019 -0.00002
Ge16 -0.00133 -0.00077 0.00011
Ge17 -0.00070 -0.00040 -0.00009
Ge18 0.00076 0.00044 -0.00009
Ge19 0.00054 0.00031 0.00091
Ge20 0.00022 0.00013 0.00015

Ge11 moved by 0.00083 0.00048 0.01497
Mg1 0.00016 0.00009 -0.00020
Ga1 -0.00166 -0.00096 0.00145
Ga2 -0.00088 -0.00051 -0.00175
Ge1 -0.00024 -0.00014 0.00201
Ge2 0.00172 0.00099 -0.00047
Ge3 -0.00058 -0.00033 0.00061
Ge4 0.00043 0.00025 -0.00061
Ge5 0.00181 0.00105 -0.00149
Ge6 -0.00002 -0.00001 0.00897
Ge7 0.00095 0.00055 0.00133
Ge8 0.00029 0.00017 -0.00038
Ge9 -0.00044 -0.00025 0.00054
Ge10 -0.00064 -0.00037 0.00094
Ge11 -0.00867 -0.00501 -0.18370
Ge12 0.00030 0.00017 0.08579
Ge13 -0.00009 -0.00005 0.00963
Ge14 -0.00033 -0.00019 0.00061
Ge15 0.00823 0.00475 0.07747
Ge16 -0.00133 -0.00077 0.00079
Ge17 -0.00070 -0.00040 -0.00107
Ge18 0.00073 0.00042 0.00075
Ge19 0.00070 0.00041 -0.00061
Ge20 0.00025 0.00014 -0.00064

Ge11 moved by -0.00083 -0.00048 -0.01497
Mg1 0.00015 0.00009 -0.00055
Ga1 -0.00161 -0.00093 0.00048
Ga2 -0.00102 -0.00059 0.00108
Ge1 -0.00013 -0.00007 -0.00273
Ge2 0.00172 0.00099 0.00021
Ge3 -0.00058 -0.00033 0.00017
Ge4 0.00044 0.00026 -0.00008
Ge5 0.00171 0.00099 -0.00002
Ge6 -0.00001 0.00000 -0.00960
Ge7 0.00085 0.00049 0.00028
Ge8 0.00032 0.00019 0.00028
Ge9 -0.00045 -0.00026 0.00008
Ge10 -0.00067 -0.00039 0.00028
Ge11 0.00926 0.00535 0.19117
Ge12 -0.00087 -0.00050 -0.09298
Ge13 0.00006 0.00004 -0.00870
Ge14 -0.00034 -0.00020 0.00012
Ge15 -0.00859 -0.00496 -0.07909
Ge16 -0.00131 -0.00076 0.00005
Ge17 -0.00067 -0.00039 0.00030
Ge18 0.00077 0.00044 -0.00050
Ge19 0.00070 0.00040 -0.00013
Ge20 0.00026 0.00015 -0.00010

Ge12 moved by 0.00083 0.00048 0.01497
Mg1 0.00014 0.00008 -0.00076
Ga1 -0.00160 -0.00092 0.00024
Ga2 -0.00090 -0.00052 0.00886
Ge1 -0.00021 -0.00012 0.00030
Ge2 0.00173 0.00100 0.00014
Ge3 -0.00058 -0.00033 0.00013
Ge4 0.00044 0.00026 -0.00001
Ge5 0.00169 0.00098 0.00113
Ge6 0.00804 0.00464 0.07673
Ge7 0.00081 0.00047 0.00163
Ge8 0.00032 0.00018 0.00036
Ge9 -0.00045 -0.00026 0.00005
Ge10 -0.00067 -0.00039 -0.00002
Ge11 0.00103 0.00059 0.09254
Ge12 -0.00896 -0.00517 -0.18916
Ge13 0.00014 0.00008 -0.00099
Ge14 -0.00034 -0.00020 0.00012
Ge15 -0.00038 -0.00022 0.00933
Ge16 -0.00132 -0.00076 0.00005
Ge17 -0.00070 -0.00040 -0.00005
Ge18 0.00079 0.00045 -0.00039
Ge19 0.00070 0.00040 -0.00010
Ge20 0.00026 0.00015 -0.00012

Ge12 moved by -0.00083 -0.00048 -0.01497
Mg1 0.00017 0.00010 -0.00005
Ga1 -0.00166 -0.00096 0.00171
Ga2 -0.00100 -0.00057 -0.00974
Ge1 -0.00016 -0.00009 -0.00110
Ge2 0.00171 0.00099 -0.00039
Ge3 -0.00058 -0.00033 0.00067
Ge4 0.00043 0.00025 -0.00069
Ge5 0.00182 0.00105 -0.00259
Ge6 -0.00838 -0.00484 -0.07600
Ge7 0.00098 0.00057 -0.00001
Ge8 0.00029 0.00017 -0.00050
Ge9 -0.00044 -0.00025 0.00059
Ge10 -0.00064 -0.00037 0.00125
Ge11 -0.00013 -0.00008 -0.08623
Ge12 0.00870 0.00502 0.18080
Ge13 -0.00017 -0.00010 0.00174
Ge14 -0.00033 -0.00019 0.00061
Ge15 -0.00028 -0.00016 -0.00950
Ge16 -0.00132 -0.00076 0.00081
Ge17 -0.00068 -0.00039 -0.00071
Ge18 0.00071 0.00041 0.00060
Ge19 0.00070 0.00041 -0.00066
Ge20 0.00025 0.00015 -0.00062

Ge13 moved by 0.00083 0.00048 0.01497
Mg1 0.00016 0.00009 -0.00028
Ga1 -0.00164 -0.00094 0.00123
Ga2 -0.00093 -0.00054 -0.00076
Ge1 0.00842 0.00486 0.07739
Ge2 0.00174 0.00100 -0.00081
Ge3 -0.00058 -0.00034 0.00071
Ge4 0.00045 0.00026 -0.00059
Ge5 0.00178 0.00102 -0.00108
Ge6 -0.00001 -0.00001 0.00056
Ge7 0.00091 0.00052 0.00092
Ge8 0.00030 0.00017 -0.00032
Ge9 -0.00045 -0.00026 0.00052
Ge10 -0.00065 -0.00038 0.00090
Ge11 0.00040 0.00023 0.00936
Ge12 -0.00016 -0.00009 -0.00219
Ge13 -0.00922 -0.00532 -0.18437
Ge14 -0.00034 -0.00019 0.00061
Ge15 0.00033 0.00019 0.08691
Ge16 -0.00136 -0.00079 0.00119
Ge17 -0.00075 -0.00044 0.00200
Ge18 0.00068 0.00039 0.00951
Ge19 0.00070 0.00040 -0.00065
Ge20 0.00026 0.00015 -0.00076

Ge13 moved by -0.00083 -0.00048 -0.01497
Mg1 0.00015 0.00009 -0.00043
Ga1 -0.00163 -0.00094 0.00067
Ga2 -0.00097 -0.00056 0.00017
Ge1 -0.00847 -0.00489 -0.07947
Ge2 0.00170 0.00098 0.00053
Ge3 -0.00058 -0.00033 0.00008
Ge4 0.00043 0.00025 -0.00011
Ge5 0.00174 0.00101 -0.00045
Ge6 0.00000 0.00000 -0.00083
Ge7 0.00089 0.00052 0.00069
Ge8 0.00031 0.00018 0.00021
Ge9 -0.00044 -0.00025 0.00010
Ge10 -0.00066 -0.00038 0.00033
Ge11 0.00054 0.00031 -0.00898
Ge12 -0.00047 -0.00027 0.00054
Ge13 0.00881 0.00509 0.19208
Ge14 -0.00033 -0.00019 0.00009
Ge15 -0.00094 -0.00054 -0.09310
Ge16 -0.00127 -0.00073 -0.00029
Ge17 -0.00062 -0.00036 -0.00273
Ge18 0.00082 0.00047 -0.00904
Ge19 0.00070 0.00040 -0.00009
Ge20 0.00026 0.00015 0.00003

Ge14 moved by 0.00083 0.00048 0.01497
Mg1 0.00015 0.00009 -0.00034
Ga1 -0.00162 -0.00094 0.00129
Ga2 -0.00092 -0.00053 -0.00054
Ge1 -0.00016 -0.00009 -0.00080
Ge2 0.00238 0.00137 0.08825
Ge3 -0.00064 -0.00037 0.00938
Ge4 0.00043 0.00025 -0.00092
Ge5 0.00175 0.00101 -0.00090
Ge6 -0.00001 0.00000 0.00005
Ge7 0.00086 0.00050 0.00091
Ge8 0.00030 0.00017 -0.00035
Ge9 -0.00046 -0.00027 0.00084
Ge10 -0.00065 -0.00038 0.00090
Ge11 0.00047 0.00027 0.00060
Ge12 -0.00031 -0.00018 -0.00105
Ge13 -0.00003 -0.00002 0.00059
Ge14 -0.00958 -0.00553 -0.18562
Ge15 -0.00033 -0.00019 -0.00052
Ge16 -0.00138 -0.00080 0.00951
Ge17 -0.00053 -0.00030 -0.00199
Ge18 0.00073 0.00042 0.00089
Ge19 0.00063 0.00037 0.00214
Ge20 0.00890 0.00514 0.07766

Ge14 moved by -0.00083 -0.00048 -0.01497
Mg1 0.00016 0.00009 -0.00037
Ga1 -0.00164 -0.00095 0.00065
Ga2 -0.00098 -0.00057 -0.00009
Ge1 -0.00022 -0.00013 0.00002
Ge2 0.00114 0.00066 -0.09423
Ge3 -0.00051 -0.00029 -0.00839
Ge4 0.00045 0.00026 0.00023
Ge5 0.00177 0.00102 -0.00064
Ge6 0.00000 0.00000 -0.00031
Ge7 0.00094 0.00054 0.00072
Ge8 0.00031 0.00018 0.00025
Ge9 -0.00043 -0.00025 -0.00019
Ge10 -0.00066 -0.00038 0.00032
Ge11 0.00049 0.00028 0.00010
Ge12 -0.00033 -0.00019 -0.00056
Ge13 0.00000 0.00000 0.00007
Ge14 0.00850 0.00491 0.19341
Ge15 -0.00035 -0.00020 -0.00002
Ge16 -0.00128 -0.00074 -0.00901
Ge17 -0.00086 -0.00050 0.00118
Ge18 0.00077 0.00045 -0.00067
Ge19 0.00077 0.00045 -0.00282
Ge20 -0.00804 -0.00464 -0.07966

Ge15 moved by 0.00083 0.00048 0.01497
Mg1 0.00015 0.00009 -0.00063
Ga1 -0.00163 -0.00094 0.00060
Ga2 -0.00096 -0.00055 0.00018
Ge1 -0.00025 -0.00015 0.00874
Ge2 0.00171 0.00098 0.00007
Ge3 -0.00058 -0.00033 0.00014
Ge4 0.00043 0.00025 -0.00012
Ge5 0.00175 0.00101 -0.00037
Ge6 -0.00008 -0.00005 0.00184
Ge7 0.00089 0.00051 0.00058
Ge8 0.00032 0.00018 0.00017
Ge9 -0.00044 -0.00025 0.00011
Ge10 -0.00066 -0.00038 0.00035
Ge11 0.00874 0.00504 0.07920
Ge12 -0.00037 -0.00022 0.00851
Ge13 0.00059 0.00034 0.09318
Ge14 -0.00034 -0.00020 0.00011
Ge15 -0.00914 -0.00528 -0.19153
Ge16 -0.00128 -0.00074 -0.00012
Ge17 -0.00070 -0.00040 0.00020
Ge18 0.00091 0.00053 -0.00096
Ge19 0.00070 0.00041 -0.00017
Ge20 0.00026 0.00015 -0.00008

Ge15 moved by -0.00083 -0.00048 -0.01497
Mg1 0.00016 0.00009 -0.00012
Ga1 -0.00163 -0.00094 0.00137
Ga2 -0.00094 -0.00054 -0.00088
Ge1 -0.00010 -0.00006 -0.00919
Ge2 0.00174 0.00100 -0.00029
Ge3 -0.00058 -0.00033 0.00064
Ge4 0.00044 0.00025 -0.00057
Ge5 0.00177 0.00102 -0.00113
Ge6 0.00007 0.00004 -0.00219
Ge7 0.00091 0.00053 0.00107
Ge8 0.00030 0.00017 -0.00028
Ge9 -0.00045 -0.00026 0.00051
Ge10 -0.00065 -0.00037 0.00087
Ge11 -0.00809 -0.00467 -0.07737
Ge12 -0.00027 -0.00016 -0.01032
Ge13 -0.00068 -0.00039 -0.08684
Ge14 -0.00033 -0.00019 0.00060
Ge15 0.00884 0.00510 0.18413
Ge16 -0.00136 -0.00079 0.00096
Ge17 -0.00067 -0.00039 -0.00095
Ge18 0.00059 0.00034 0.00120
Ge19 0.00070 0.00040 -0.00057
Ge20 0.00025 0.00014 -0.00065

Ge16 moved by 0.00083 0.00048 0.01497
Mg1 0.00016 0.00009 -0.00034
Ga1 -0.00169 -0.00098 0.00118
Ga2 -0.00098 -0.00056 -0.00054
Ge1 -0.00003 -0.00002 -0.00201
Ge2 0.01029 0.00594 0.07635
Ge3 -0.00061 -0.00035 0.00100
Ge4 0.00044 0.00026 -0.00069
Ge5 0.00183 0.00106 -0.00087
Ge6 0.00000 0.00000 0.00016
Ge7 0.00093 0.00054 0.00088
Ge8 0.00031 0.00018 -0.00029
Ge9 -0.00046 -0.00026 0.00060
Ge10 -0.00067 -0.00038 0.00094
Ge11 0.00048 0.00028 0.00072
Ge12 -0.00033 -0.00019 -0.00119
Ge13 -0.00004 -0.00002 0.00110
Ge14 -0.00039 -0.00023 0.00973
Ge15 -0.00031 -0.00018 -0.00081
Ge16 -0.01045 -0.00604 -0.17922
Ge17 -0.00002 -0.00001 0.08212
Ge18 0.00064 0.00037 0.01023
Ge19 0.00071 0.00041 -0.00108
Ge20 0.00020 0.00012 0.00203

Ge16 moved by -0.00083 -0.00048 -0.01497
Mg1 0.00015 0.00009 -0.00038
Ga1 -0.00157 -0.00091 0.00077
Ga2 -0.00092 -0.00053 -0.00009
Ge1 -0.00034 -0.00020 0.00120
Ge2 -0.00648 -0.00374 -0.07796
Ge3 -0.00055 -0.00032 -0.00021
Ge4 0.00043 0.00025 -0.00001
Ge5 0.00169 0.00098 -0.00067
Ge6 -0.00001 0.00000 -0.00041
Ge7 0.00087 0.00050 0.00075
Ge8 0.00031 0.00018 0.00018
Ge9 -0.00043 -0.00025 0.00002
Ge10 -0.00064 -0.00037 0.00030
Ge11 0.00048 0.00028 -0.00002
Ge12 -0.00031 -0.00018 -0.00043
Ge13 0.00001 0.00001 -0.00039
Ge14 -0.00029 -0.00016 -0.00879
Ge15 -0.00036 -0.00021 0.00027
Ge16 0.00740 0.00427 0.18678
Ge17 -0.00132 -0.00076 -0.08827
Ge18 0.00088 0.00051 -0.01027
Ge19 0.00070 0.00040 0.00035
Ge20 0.00032 0.00019 -0.00271

Ge17 moved by 0.00083 0.00048 0.01497
Mg1 0.00015 0.00009 -0.00038
Ga1 -0.00158 -0.00091 0.00074
Ga2 -0.00093 -0.00054 -0.00007
Ge1 -0.00021 -0.00012 0.00875
Ge2 0.00158 0.00091 0.01023
Ge3 -0.00053 -0.00030 -0.00017
Ge4 0.00042 0.00024 -0.00003
Ge5 0.00170 0.00098 -0.00064
Ge6 -0.00001 -0.00001 -0.00045
Ge7 0.00088 0.00051 0.00076
Ge8 0.00031 0.00018 0.00014
Ge9 -0.00043 -0.00025 -0.00002
Ge10 -0.00064 -0.00037 0.00032
Ge11 0.00046 0.00027 -0.00033
Ge12 -0.00031 -0.00018 -0.00047
Ge13 -0.00010 -0.00006 0.00268
Ge14 -0.00015 -0.00009 -0.00122
Ge15 -0.00034 -0.00020 0.00030
Ge16 -0.00069 -0.00040 0.08831
Ge17 -0.00942 -0.00544 -0.18677
Ge18 0.00896 0.00517 0.07798
Ge19 0.00068 0.00039 0.00000
Ge20 0.00020 0.00012 0.00035

Ge17 moved by -0.00083 -0.00048 -0.01497
Mg1 0.00016 0.00009 -0.00035
Ga1 -0.00169 -0.00097 0.00121
Ga2 -0.00097 -0.00056 -0.00058
Ge1 -0.00016 -0.00009 -0.00976
Ge2 0.00185 0.00107 -0.01023
Ge3 -0.00063 -0.00036 0.00094
Ge4 0.00045 0.00026 -0.00066
Ge5 0.00182 0.00105 -0.00089
Ge6 0.00000 0.00000 0.00019
Ge7 0.00092 0.00053 0.00089
Ge8 0.00031 0.00018 -0.00026
Ge9 -0.00046 -0.00027 0.00064
Ge10 -0.00067 -0.00039 0.00091
Ge11 0.00049 0.00029 0.00104
Ge12 -0.00033 -0.00019 -0.00113
Ge13 0.00006 0.00003 -0.00204
Ge14 -0.00051 -0.00030 0.00195
Ge15 -0.00032 -0.00019 -0.00085
Ge16 -0.00199 -0.00115 -0.08209
Ge17 0.00843 0.00486 0.17930
Ge18 -0.00779 -0.00450 -0.07641
Ge19 0.00072 0.00042 -0.00072
Ge20 0.00030 0.00018 -0.00110

Ge18 moved by 0.00083 0.00048 0.01497
Mg1 0.00015 0.00009 -0.00035
Ga1 -0.00162 -0.00093 0.00092
Ga2 -0.00093 -0.00054 -0.00038
Ge1 0.00046 0.00026 0.08786
Ge2 0.00166 0.00096 0.00330
Ge3 -0.00057 -0.00033 0.00060
Ge4 0.00042 0.00025 -0.00057
Ge5 0.00176 0.00101 -0.00081
Ge6 -0.00001 0.00000 0.00007
Ge7 0.00089 0.00051 0.00083
Ge8 0.00031 0.00018 -0.00018
Ge9 -0.00044 -0.00025 0.00056
Ge10 -0.00065 -0.00038 0.00081
Ge11 0.00045 0.00026 0.00098
Ge12 -0.00028 -0.00016 -0.00130
Ge13 -0.00009 -0.00005 0.00948
Ge14 -0.00034 -0.00019 0.00118
Ge15 -0.00016 -0.00009 -0.00137
Ge16 -0.00144 -0.00083 0.01087
Ge17 0.00785 0.00453 0.07605
Ge18 -0.00836 -0.00482 -0.18679
Ge19 0.00069 0.00040 -0.00072
Ge20 0.00025 0.00014 -0.00107

Ge18 moved by -0.00083 -0.00048 -0.01497
Mg1 0.00016 0.00009 -0.00036
Ga1 -0.00164 -0.00095 0.00093
Ga2 -0.00097 -0.00056 -0.00015
Ge1 -0.00075 -0.00044 -0.09441
Ge2 0.00176 0.00102 -0.00378
Ge3 -0.00058 -0.00034 0.00016
Ge4 0.00045 0.00026 -0.00013
Ge5 0.00176 0.00102 -0.00072
Ge6 0.00000 0.00000 -0.00036
Ge7 0.00091 0.00053 0.00076
Ge8 0.00030 0.00017 0.00009
Ge9 -0.00045 -0.00026 0.00007
Ge10 -0.00066 -0.00038 0.00042
Ge11 0.00050 0.00029 -0.00028
Ge12 -0.00035 -0.00020 -0.00030
Ge13 0.00004 0.00002 -0.00908
Ge14 -0.00033 -0.00019 -0.00039
Ge15 -0.00051 -0.00029 0.00080
Ge16 -0.00118 -0.00068 -0.00962
Ge17 -0.00890 -0.00514 -0.07833
Ge18 0.00947 0.00547 0.19441
Ge19 0.00071 0.00041 -0.00001
Ge20 0.00026 0.00015 0.00029

Ge19 moved by 0.00083 0.00048 0.01497
Mg1 0.00016 0.00009 -0.00029
Ga1 -0.00162 -0.00093 0.00042
Ga2 -0.00096 -0.00055 0.00002
Ge1 -0.00019 -0.00011 -0.00012
Ge2 0.00169 0.00098 0.00050
Ge3 0.00770 0.00445 0.07996
Ge4 0.00036 0.00021 0.00888
Ge5 0.00177 0.00102 -0.00063
Ge6 -0.00001 -0.00001 -0.00039
Ge7 0.00092 0.00053 0.00052
Ge8 0.00030 0.00017 0.00061
Ge9 0.00016 0.00009 0.09304
Ge10 -0.00050 -0.00029 -0.00068
Ge11 0.00048 0.00028 0.00012
Ge12 -0.00031 -0.00018 -0.00053
Ge13 -0.00001 -0.00001 0.00006
Ge14 -0.00040 -0.00023 0.00281
Ge15 -0.00034 -0.00020 -0.00007
Ge16 -0.00132 -0.00076 -0.00029
Ge17 -0.00069 -0.00040 -0.00002
Ge18 0.00075 0.00043 -0.00025
Ge19 -0.00811 -0.00468 -0.19223
Ge20 0.00018 0.00010 0.00853

Ge19 moved by -0.00083 -0.00048 -0.01497
Mg1 0.00015 0.00009 -0.00043
Ga1 -0.00164 -0.00095 0.00149
Ga2 -0.00094 -0.00054 -0.00064
Ge1 -0.00018 -0.00011 -0.00069
Ge2 0.00175 0.00101 -0.00077
Ge3 -0.00920 -0.00531 -0.07796
Ge4 0.00052 0.00030 -0.00924
Ge5 0.00176 0.00101 -0.00088
Ge6 0.00000 0.00000 0.00013
Ge7 0.00089 0.00051 0.00112
Ge8 0.00031 0.00018 -0.00071
Ge9 -0.00111 -0.00064 -0.08677
Ge10 -0.00081 -0.00047 0.00195
Ge11 0.00048 0.00027 0.00059
Ge12 -0.00033 -0.00019 -0.00108
Ge13 -0.00002 -0.00001 0.00063
Ge14 -0.00028 -0.00016 -0.00215
Ge15 -0.00033 -0.00019 -0.00047
Ge16 -0.00132 -0.00076 0.00113
Ge17 -0.00068 -0.00040 -0.00073
Ge18 0.00075 0.00044 0.00046
Ge19 0.00992 0.00572 0.18454
Ge20 0.00033 0.00019 -0.00950

Ge20 moved by 0.00083 0.00048 0.01497
Mg1 0.00015 0.00009 -0.00034
Ga1 -0.00161 -0.00093 0.00055
Ga2 -0.00092 -0.00053 0.00004
Ge1 -0.00018 -0.00010 -0.00011
Ge2 0.00165 0.00095 0.00902
Ge3 0.00003 0.00002 0.09365
Ge4 0.00041 0.00024 0.00020
Ge5 0.00174 0.00100 -0.00063
Ge6 0.00000 0.00000 -0.00038
Ge7 0.00088 0.00051 0.00065
Ge8 0.00031 0.00018 0.00025
Ge9 -0.00027 -0.00016 -0.00083
Ge10 -0.00062 -0.00036 0.00009
Ge11 0.00047 0.00027 0.00009
Ge12 -0.00031 -0.00018 -0.00056
Ge13 -0.00003 -0.00002 -0.00005
Ge14 0.00796 0.00460 0.07965
Ge15 -0.00033 -0.00019 0.00001
Ge16 -0.00140 -0.00081 0.00278
Ge17 -0.00073 -0.00042 0.00031
Ge18 0.00076 0.00044 -0.00055
Ge19 0.00062 0.00036 0.00881
Ge20 -0.00858 -0.00495 -0.19264

Ge20 moved by -0.00083 -0.00048 -0.01497
Mg1 0.00016 0.00009 -0.00039
Ga1 -0.00166 -0.00096 0.00137
Ga2 -0.00098 -0.00056 -0.00067
Ge1 -0.00020 -0.00011 -0.00067
Ge2 0.00179 0.00104 -0.00951
Ge3 -0.00125 -0.00072 -0.08721
Ge4 0.00046 0.00027 -0.00087
Ge5 0.00178 0.00103 -0.00088
Ge6 -0.00001 0.00000 0.00012
Ge7 0.00092 0.00053 0.00099
Ge8 0.00031 0.00018 -0.00035
Ge9 -0.00062 -0.00036 0.00149
Ge10 -0.00069 -0.00040 0.00114
Ge11 0.00049 0.00028 0.00063
Ge12 -0.00032 -0.00019 -0.00105
Ge13 0.00000 0.00000 0.00074
Ge14 -0.00898 -0.00518 -0.07767
Ge15 -0.00035 -0.00020 -0.00056
Ge16 -0.00125 -0.00072 -0.00198
Ge17 -0.00066 -0.00038 -0.00113
Ge18 0.00075 0.00043 0.00080
Ge19 0.00079 0.00046 -0.00923
Ge20 0.00949 0.00548 0.18489
```

### The modes' shifts

Each relaxed mode's eigenvector was applied to the two cells' dynamical matrices, which gives its frequency in each to first order and keeps the modes paired. The bulk modulus from the two cells is 1.7161/0.02400 = 71.5 GPa. For the highest mode the slope is (297.35 − 289.71)/1.7161 = 4.45 cm⁻¹ per GPa, and its Grüneisen parameter, the modulus times the slope over the frequency, is 71.5 × 4.45/293.6 = 1.08. An error bar is half the difference between the slopes from squeezing and from stretching, so it holds both the noise and the curvature.

| cm⁻¹ | Symmetry | Squeezed | Stretched | Slope (cm⁻¹ per GPa) | Grüneisen parameter | Kinetic energy and motion |
| --- | --- | --- | --- | --- | --- | --- |
| 25.63 | E | 25.73 | 25.52 | 0.12 ± 0.02 | 0.34 | Ge 98% |
| 26.02 | E | 26.12 | 25.90 | 0.13 ± 0.02 | 0.35 | Ge 81%, Ga 16% |
| 43.13 | E | 43.09 | 43.14 | -0.03 ± 0.02 | -0.05 | Ge 84% |
| 45.37 | E | 45.38 | 45.33 | 0.03 ± 0.02 | 0.05 | Ge 99% |
| 48.83 | A1 | 49.72 | 47.88 | 1.07 ± 0.07 | 1.57 | Ge 96% |
| 49.85 | A1 | 50.67 | 49.03 | 0.95 ± 0.04 | 1.37 | Ge 83% |
| 54.12 | E | 53.81 | 54.38 | -0.33 ± 0.02 | -0.43 | Ge 95% |
| 57.10 | E | 56.78 | 57.37 | -0.35 ± 0.02 | -0.44 | Ge 99% |
| 59.04 | E | 58.53 | 59.49 | -0.56 ± 0.02 | -0.67 | Ge 100% |
| 61.54 | E | 60.92 | 62.09 | -0.68 ± 0.02 | -0.79 | Ge 100% |
| 61.82 | E | 61.08 | 62.49 | -0.83 ± 0.03 | -0.95 | Ge 100% |
| 75.67 | E | 76.32 | 75.04 | 0.74 ± 0.01 | 0.70 | Ga 56%, Ge 44% |
| 96.35 | A1 | 97.84 | 94.83 | 1.76 ± 0.07 | 1.30 | Ge 94% |
| 97.00 | A1 | 98.55 | 95.38 | 1.85 ± 0.11 | 1.36 | Ge 88% |
| 137.05 | A1 | 139.04 | 135.06 | 2.32 ± 0.09 | 1.21 | Ge 98% |
| 137.61 | A1 | 139.98 | 135.18 | 2.80 ± 0.12 | 1.45 | Ge 89% |
| 161.65 | A1 | 164.79 | 158.50 | 3.66 ± 0.12 | 1.62 | Ge 99% |
| 170.41 | A1 | 172.62 | 168.16 | 2.60 ± 0.11 | 1.09 | Ge 84% |
| 188.24 | A1 | 190.60 | 185.65 | 2.88 ± 0.23 | 1.10 | Ge 83%, Ga 17% |
| 198.49 | A1 | 200.92 | 196.00 | 2.87 ± 0.13 | 1.03 | Ge 78% |
| 206.16 | E | 211.12 | 201.12 | 5.83 ± 0.24 | 2.02 | Ga 45%, Mg 40%; stretches Ga–Ge |
| 214.20 | A1 | 215.96 | 212.15 | 2.22 ± 0.24 | 0.74 | Ge 90% |
| 228.72 | A1 | 233.00 | 224.45 | 4.98 ± 0.15 | 1.56 | Ge 54%, Mg 44% |
| 245.95 | E | 250.70 | 241.25 | 5.51 ± 0.16 | 1.60 | Ge 58%, Ga 42%; stretches Ga–Ge |
| 246.68 | A1 | 250.88 | 242.50 | 4.88 ± 0.15 | 1.42 | Ge 85%; stretches Ge–Ge |
| 249.16 | A1 | 253.37 | 244.89 | 4.94 ± 0.19 | 1.42 | Ge 78%, Ga 22% |
| 263.28 | A1 | 267.29 | 259.25 | 4.69 ± 0.16 | 1.27 | Ge 71%; stretches Ge–Ge |
| 266.05 | A1 | 269.85 | 262.25 | 4.43 ± 0.14 | 1.19 | Ge 85%, Ga 15%; stretches Ge–Ge |
| 266.28 | E | 271.82 | 260.78 | 6.43 ± 0.19 | 1.73 | Mg 51%, Ge 39%; stretches Ga–Ge |
| 276.13 | A1 | 280.08 | 272.16 | 4.62 ± 0.16 | 1.20 | Ge 73%, Ga 19% |
| 279.33 | E | 283.61 | 275.09 | 4.96 ± 0.14 | 1.27 | Ge 100%; stretches Ge–Ge |
| 279.37 | E | 283.67 | 275.10 | 4.99 ± 0.15 | 1.28 | Ge 100%; stretches Ge–Ge |
| 279.55 | E | 283.79 | 275.36 | 4.91 ± 0.14 | 1.26 | Ge 100%; stretches Ge–Ge |
| 279.68 | A1 | 283.38 | 275.98 | 4.31 ± 0.15 | 1.10 | Ge 94%; stretches Ge–Ge |
| 281.07 | E | 285.28 | 276.91 | 4.88 ± 0.13 | 1.24 | Ge 100%; stretches Ge–Ge |
| 281.69 | E | 285.83 | 277.59 | 4.80 ± 0.14 | 1.22 | Ge 100%; stretches Ge–Ge |
| 283.70 | E | 287.71 | 279.72 | 4.66 ± 0.14 | 1.17 | Ge 100%; stretches Ge–Ge |
| 285.93 | E | 289.86 | 282.03 | 4.56 ± 0.14 | 1.14 | Ge 100%; stretches Ge–Ge |
| 286.25 | A1 | 290.03 | 282.42 | 4.44 ± 0.17 | 1.11 | Ge 91%; stretches Ge–Ge |
| 288.83 | E | 292.70 | 284.96 | 4.51 ± 0.15 | 1.12 | Ge 100%; stretches Ge–Ge |
| 288.99 | A1 | 292.69 | 285.23 | 4.35 ± 0.18 | 1.08 | Ge 99%; stretches Ge–Ge |
| 290.83 | E | 294.63 | 287.00 | 4.44 ± 0.16 | 1.09 | Ge 100%; stretches Ge–Ge |
| 292.75 | A1 | 296.67 | 288.63 | 4.68 ± 0.27 | 1.14 | Ge 100%; stretches Ge–Ge |
| 293.58 | A1 | 297.35 | 289.71 | 4.45 ± 0.21 | 1.08 | Ge 100%; stretches Ge–Ge |

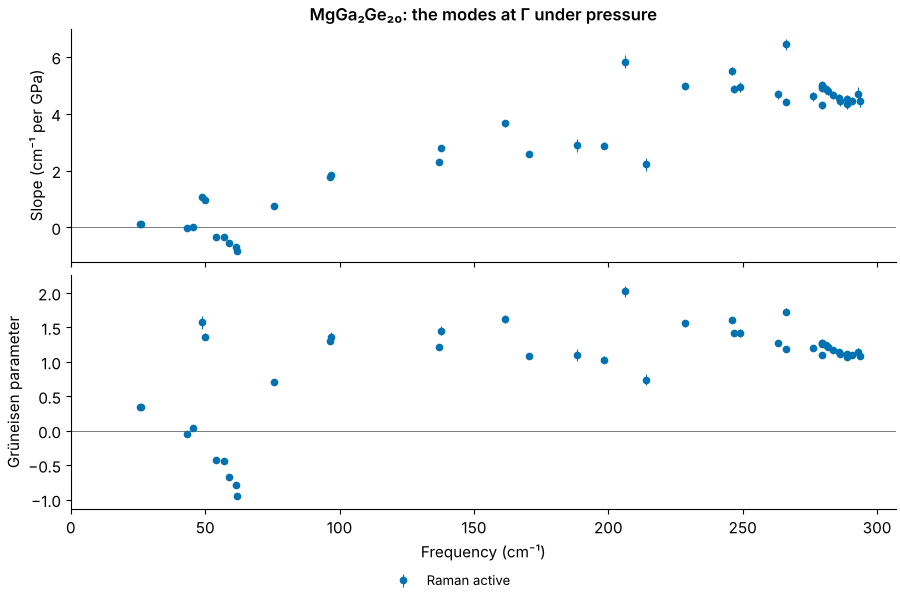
The slope with pressure (top) and the Grüneisen parameter (bottom) of each mode at Γ of polymorph F1 of MgGa2Ge20. An error bar is half the difference between the slopes from squeezing and from stretching.

The error bars are numerical, and rounded up. They leave out the functional's own error, which is usually the larger, and all effects of temperature.

```
Our DFT code, r²SCAN+rVV10, the stress and forces of a strained cell: 23 atoms (R3m at rest), 11×11×1 k-points, 500 eV, 9 s (median of 12 runs) on one NVIDIA H100 GPU
Our DFT code, r²SCAN+rVV10, the forces in the squeezed cell: 23 atoms (R3m at rest), 10×10×1 k-points, 500 eV, 4 s (median of 47 runs) on one NVIDIA H100 GPU
Our DFT code, r²SCAN+rVV10, the forces in the stretched cell: 23 atoms (R3m at rest), 10×10×1 k-points, 500 eV, 4 s (median of 47 runs) on one NVIDIA H100 GPU
```

## Surface energies, cleavage and equilibrium shape of MgGa₂Ge₂₀, polymorph F1

### Set-up

The slabs are cut from F1-1, the ordering of polymorph F1 that stands for the most weight at 300 K, 98%. Miller indices refer to the conventional R3m cell with a = 4.054, b = 4.054 and c = 109.209 Å, α = 90.0°, β = 90.0° and γ = 120.0°, and have three indices.

A face's energy γ is what it costs to make a unit of its area, found from a slab with two faces: γ = (E_slab − N e_crystal)/2A, where the slab has N atoms and A is the area of one side. It sets which faces a crystal shows, where it cleaves, and how much small particles or thin films pay for their surface.

The many faces and cuts are ranked first in PET-MAD, an open machine-learned potential trained on r²SCAN, with the D3 dispersion correction added. The faces tried are the lattice's densest planes and those whose planes of atoms lie furthest apart. Each is cut between every two planes of atoms, through a plane whose atoms can be shared between the two sides, and along the path that breaks the weakest bonds, which needn't be flat. Every slab has the crystal's own composition. The lowest cuts are relaxed with their middle held, first in their own symmetry and then after a random shake of 0.1 Å.

### The ranking in PET-MAD

| Face | Spacing of lattice planes (Å) | Widest empty space between planes of atoms (Å) | Faces of its kind, with their opposites |
| --- | --- | --- | --- |
| (001) | 36.40 | 2.48 | 2 |
| (101) | 3.51 | 0.34 | 6 |
| (012) | 3.50 | 0.38 | 6 |
| (104) | 3.48 | 0.34 | 6 |
| (015) | 3.47 | 0.39 | 6 |
| (107) | 3.42 | 0.37 | 6 |
| (018) | 3.40 | 0.38 | 6 |
| (1 0 10) | 3.34 | 0.41 | 6 |
| (0 1 11) | 3.31 | 0.78 | 6 |
| (1 0 13) | 3.24 | 0.51 | 6 |
| (110) | 2.03 | 2.03 | 6 |
| (0 1 44) | 2.03 | 0.60 | 6 |
| (0 1 14) | 3.20 | 0.57 | 6 |

For the cuts that were relaxed the program returned the following, with energies in J/m². Each relaxation has at most 90 steps, and a shake is kept only if it gains over 0.02 J/m² and 4%. A result is rejected if an atom moves over 3 Å, atoms come too close, the slab swells by 2.4 Å or its surface energy falls below −0.03 J/m², which may also drop a real reconstruction. Broken bonds are counted for one surface cell, whose area is given. A bond's cutoff is put in the widest gap among that pair's distances in the crystal, between 1.15 and 1.4 times the shortest, which gives 3.13 Å for Ga–Ge, 3.14 Å for Ge–Ge, 3.47 Å for Ge–Mg and 4.14 Å for Ga–Mg.

| Face | Atoms | Area (Å²) | Like sides | Broken bonds | Largest move (Å) | As cut | Relaxed | Shaken |
| --- | --- | --- | --- | --- | --- | --- | --- | --- |
| (0 1 11) | 138 | 313.0 | no | 24 Ge–Ge, 6 Ga–Ge, 6 Ga–Mg, 4 Ge–Mg | 1.22 | 1.493 | 1.335 | 1.234 |
| (0 1 14) | 138 | 323.6 | no | 26 Ge–Ge, 6 Ga–Ge, 6 Ga–Mg, 4 Ge–Mg | 1.34 | 1.514 | 1.340 | 1.236 |
| (018) | 138 | 304.7 | no | 6 Ge–Mg, 6 Ga–Mg, 22 Ge–Ge, 6 Ga–Ge | 1.29 | 1.506 | 1.248 | 1.248 |
| (107) | 138 | 302.5 | no | 5 Ga–Ge, 7 Ge–Mg, 23 Ge–Ge, 4 Ga–Mg | 1.41 | 1.526 | 1.252 | 1.245 |
| (001) | 23 | 14.2 | no | 1 Ga–Ge | 0.18 | 1.294 | 1.262 | 1.262 |
| (1 0 10) | 69 | 155.0 | no | 11 Ge–Ge, 3 Ga–Ge, 3 Ga–Mg, 2 Ge–Mg | 1.21 | 1.451 | 1.264 | 1.264 |
| (0 1 11) | 69 | 156.5 | no | 12 Ge–Ge, 3 Ga–Ge, 3 Ga–Mg, 2 Ge–Mg | 1.25 | 1.485 | 1.269 | 1.269 |
| (1 0 10) | 69 | 155.0 | no | 11 Ge–Ge, 2 Ge–Mg, 4 Ga–Mg, 3 Ga–Ge | 1.33 | 1.451 | 1.271 | 1.271 |
| (001) | 23 | 14.2 | no | 1 Ga–Ge | 0.17 | 1.306 | 1.276 | 1.277 |
| (015) | 138 | 298.9 | no | 24 Ge–Ge, 6 Ga–Ge, 7 Ga–Mg, 4 Ge–Mg | 1.23 | 1.561 | 1.277 | 1.277 |
| (1 0 10) | 138 | 310.0 | no | 6 Ga–Ge, 7 Ga–Mg, 22 Ge–Ge, 4 Ge–Mg | 1.35 | 1.453 | 1.279 | 1.279 |
| (018) | 138 | 304.7 | no | 6 Ge–Mg, 6 Ga–Mg, 22 Ge–Ge, 6 Ga–Ge | 1.32 | 1.504 | 1.280 | 1.280 |
| (1 0 13) | 138 | 319.9 | no | 24 Ge–Ge, 6 Ga–Ge, 6 Ga–Mg, 4 Ge–Mg | 1.29 | 1.477 | 1.283 | 1.258 |
| (110) | 115 | 255.6 | yes | 4 Ge–Mg, 4 Ga–Mg, 4 Ga–Ge, 18 Ge–Ge | 0.67 | 1.508 | 1.283 | 1.283 |
| (1 0 13) | 69 | 159.9 | no | 12 Ge–Ge, 3 Ga–Ge, 3 Ga–Mg, 2 Ge–Mg | 1.28 | 1.477 | 1.286 | 1.283 |
| (1 0 10) | 69 | 155.0 | no | 3 Ga–Ge, 3 Ga–Mg, 11 Ge–Ge, 2 Ge–Mg | 1.16 | 1.454 | 1.288 | 1.288 |
| (001) | 23 | 14.2 | no | 1 Ge–Ge | 0.05 | 1.302 | 1.294 | 1.294 |
| (001) | 23 | 14.2 | no | 1 Ge–Ge | 0.05 | 1.304 | 1.295 | 1.296 |
| (018) | 69 | 152.4 | no | 11 Ge–Ge, 2 Ge–Mg, 4 Ga–Mg, 3 Ga–Ge | 1.40 | 1.478 | 1.296 | 1.296 |
| (101) | 138 | 295.3 | no | 22 Ge–Ge, 4 Ga–Ge, 8 Ge–Mg, 4 Ga–Mg | 1.18 | 1.523 | 1.300 | 1.271 |
| (101) | 69 | 147.6 | no | 11 Ge–Ge, 2 Ga–Ge, 4 Ge–Mg, 2 Ga–Mg | 1.18 | 1.523 | 1.300 | 1.300 |
| (015) | 69 | 149.5 | no | 12 Ge–Ge, 3 Ga–Ge, 2 Ge–Mg, 4 Ga–Mg | 1.24 | 1.551 | 1.302 | 1.302 |
| (012) | 69 | 147.9 | no | 12 Ge–Ge, 2 Ge–Mg, 4 Ga–Mg, 2 Ga–Ge | 1.22 | 1.516 | 1.302 | 1.302 |
| (001) | 23 | 14.2 | no | 1 Ge–Ge | 0.06 | 1.312 | 1.306 | 1.306 |
| (101) | 69 | 147.6 | no | 2 Ge–Mg, 4 Ga–Mg, 2 Ga–Ge, 9 Ge–Ge | 0.79 | 1.358 | 1.306 | 1.306 |
| (1 0 13) | 69 | 159.9 | no | 12 Ge–Ge, 3 Ga–Ge, 3 Ga–Mg, 2 Ge–Mg | 1.24 | 1.474 | 1.314 | 1.314 |
| (1 0 13) | 138 | 319.9 | no | 24 Ge–Ge, 6 Ga–Ge, 6 Ga–Mg, 4 Ge–Mg | 1.23 | 1.477 | 1.319 | 1.318 |
| (104) | 69 | 148.8 | no | 11 Ge–Ge, 3 Ga–Ge, 2 Ge–Mg, 4 Ga–Mg | 1.21 | 1.513 | 1.319 | 1.319 |
| (012) | 138 | 295.7 | no | 24 Ge–Ge, 4 Ge–Mg, 8 Ga–Mg, 4 Ga–Ge | 1.21 | 1.520 | 1.324 | 1.324 |
| (0 1 14) | 69 | 161.8 | no | 13 Ge–Ge, 3 Ga–Ge, 3 Ga–Mg, 2 Ge–Mg | 1.25 | 1.517 | 1.327 | 1.327 |
| (104) | 69 | 148.8 | no | 3 Ga–Ge, 3 Ga–Mg, 9 Ge–Ge, 2 Ge–Mg | 0.80 | 1.408 | 1.330 | 1.330 |
| (104) | 138 | 297.6 | no | 23 Ge–Ge, 5 Ga–Ge, 4 Ge–Mg, 8 Ga–Mg | 1.21 | 1.514 | 1.332 | 1.332 |
| (107) | 69 | 151.3 | no | 2 Ga–Ge, 4 Ge–Mg, 11 Ge–Ge, 2 Ga–Mg | 0.75 | 1.496 | 1.336 | 1.336 |
| (0 1 11) | 69 | 156.5 | no | 12 Ge–Ge, 3 Ga–Ge, 3 Ga–Mg, 2 Ge–Mg | 1.23 | 1.493 | 1.336 | 1.335 |
| (0 1 14) | 69 | 161.8 | no | 13 Ge–Ge, 3 Ga–Ge, 3 Ga–Mg, 2 Ge–Mg | 1.28 | 1.514 | 1.340 | 1.336 |
| (0 1 44) | 115 | 255.6 | no | 21 Ge–Ge, 5 Ga–Ge, 6 Ga–Mg, 3 Ge–Mg | 1.22 | 1.577 | 1.341 | 1.341 |
| (0 1 11) | 138 | 313.0 | no | 24 Ge–Ge, 6 Ga–Ge, 6 Ga–Mg, 4 Ge–Mg | 1.24 | 1.496 | 1.343 | 1.341 |
| (015) | 138 | 298.9 | no | 24 Ge–Ge, 6 Ga–Ge, 7 Ga–Mg, 4 Ge–Mg | 1.43 | 1.558 | 1.343 | 1.343 |
| (012) | 69 | 147.9 | no | 3 Ga–Ge, 3 Ga–Mg, 9 Ge–Ge, 2 Ge–Mg | 0.83 | 1.415 | 1.343 | 1.343 |
| (101) | 69 | 147.6 | no | 11 Ge–Ge, 2 Ga–Ge, 4 Ge–Mg, 2 Ga–Mg | 0.69 | 1.530 | 1.347 | 1.347 |
| (0 1 44) | 115 | 255.6 | no | 21 Ge–Ge, 5 Ga–Ge, 6 Ga–Mg, 3 Ge–Mg | 1.59 | 1.577 | 1.348 | 1.348 |
| (018) | 69 | 152.4 | no | 11 Ge–Ge, 3 Ga–Ge, 3 Ga–Mg, 2 Ge–Mg | 0.77 | 1.489 | 1.356 | 1.351 |
| (107) | 138 | 302.5 | no | 5 Ga–Ge, 7 Ge–Mg, 23 Ge–Ge, 4 Ga–Mg | 1.60 | 1.533 | 1.357 | 1.357 |
| (107) | 69 | 151.3 | no | 10 Ge–Ge, 3 Ga–Ge, 3 Ga–Mg, 2 Ge–Mg | 0.76 | 1.449 | 1.359 | 1.356 |
| (104) | 69 | 148.8 | no | 3 Ge–Mg, 2 Ga–Ge, 10 Ge–Ge, 3 Ga–Mg | 0.77 | 1.431 | 1.361 | 1.361 |
| (0 1 14) | 69 | 161.8 | no | 13 Ge–Ge, 3 Ga–Ge, 3 Ga–Mg, 2 Ge–Mg | 1.18 | 1.515 | 1.371 | 1.368 |
| (012) | 69 | 147.9 | no | 2 Ga–Ge, 3 Ge–Mg, 10 Ge–Ge, 3 Ga–Mg | 0.76 | 1.438 | 1.374 | 1.374 |
| (015) | 69 | 149.5 | no | 10 Ge–Ge, 3 Ga–Ge, 3 Ga–Mg, 2 Ge–Mg | 0.71 | 1.464 | 1.375 | 1.375 |
| (1 0 10) | 69 | 155.0 | no | 11 Ge–Ge, 3 Ga–Ge, 3 Ga–Mg, 2 Ge–Mg | 0.72 | 1.473 | 1.382 | 1.372 |
| (1 0 13) | 69 | 159.9 | no | 12 Ge–Ge, 3 Ga–Ge, 3 Ga–Mg, 2 Ge–Mg | 0.74 | 1.484 | 1.403 | 1.393 |
| (0 1 11) | 69 | 156.5 | no | 12 Ge–Ge, 3 Ga–Ge, 3 Ga–Mg, 2 Ge–Mg | 0.75 | 1.514 | 1.426 | 1.411 |
| (0 1 14) | 69 | 161.8 | no | 13 Ge–Ge, 3 Ga–Ge, 3 Ga–Mg, 2 Ge–Mg | 0.74 | 1.521 | 1.445 | 1.430 |
| (001) | 23 | 14.2 | yes | 3 Ge–Ge | 0.08 | 2.299 | 2.288 | 2.288 |

A face's best cut is its lowest, though a tie within 5% goes to one with like sides, and then to the one with fewest atoms.

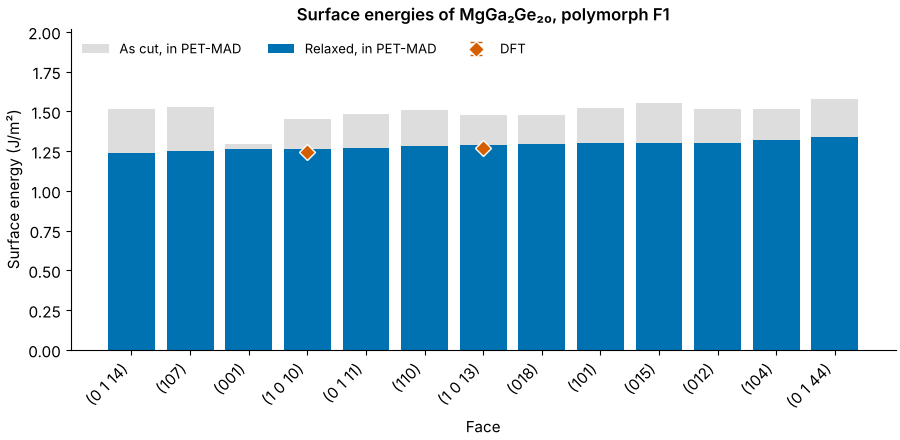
The energy of each face's best cut, before and after relaxing in PET-MAD, and in DFT for the faces that were run there, with their numerical errors where those are larger than the markers.

### The equilibrium shape

By Wulff's construction, the shape of least surface energy for its volume has each face at a distance from the centre in proportion to its γ. A face whose plane lies outside the others' doesn't appear. Where a slab's sides differ, both get their mean energy.

| Face | γ (J/m²) | Share of the area |
| --- | --- | --- |
| (0 1 14) | 1.236 | 28% |
| (107) | 1.252 | 12% |
| (001) | 1.262 | 12% |
| (1 0 10) | 1.264 | 7% |
| (0 1 11) | 1.269 | none |
| (110) | 1.283 | 12% |
| (1 0 13) | 1.286 | 13% |
| (018) | 1.296 | none |
| (101) | 1.300 | none |
| (015) | 1.302 | none |
| (012) | 1.302 | 1% |
| (104) | 1.319 | none |
| (0 1 44) | 1.341 | 15% |

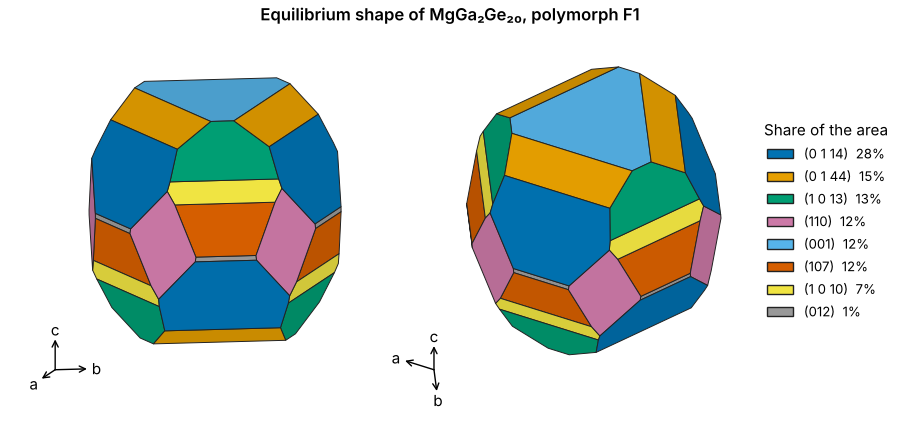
The equilibrium shape by Wulff's construction from PET-MAD's surface energies, seen from two directions. Faces that symmetry makes equal share a colour with their opposites, and the arrows are the cell's edges.

The mean over the area is Σ share × γ = 1.271 J/m², and the faces' spread about it is 3% of that. With the distances in units of γ, the shape has an area of 23.6 and a volume of 10, so its shape factor A/V^(2/3) is 5.08, against (36π)^(1/3) = 4.84 for a sphere. The crystal has 22.52 Å³ an atom, so a particle whose volume is that of a cube of side L has a surface energy per atom of 79.36 meV/Å² × 5.08 × 22.52 Å³/L, which is 182 meV for 5 nm, 45 meV for 20 nm and 9 meV for 100 nm.

### Slabs in DFT

The faces (1 0 10) and (1 0 13) are calculated in r²SCAN+rVV10, in VASP with a 600 eV cutoff. As it is calculated here, without spin or U, the crystal is a metal, so its levels are smeared by a Gaussian of 0.1 eV, and the energies used are energy(sigma->0). Each run starts from PET-MAD's slab. After each DFT point, the next geometry is the least of PET-MAD's energy with its slope corrected to DFT's forces, within 0.2 Å.

#### The (1 0 10) face

The slab has 69 atoms in 3 repeats of the crystal, and as cut is 9.7 Å thick between its outermost atoms, with 14.3 Å of vacuum. Its surface cell is 4.054 by 38.238 Å at 90.0°, with an area of 155.01 Å², and its k-mesh is 8×1×1. The cut breaks 11 Ge–Ge bonds, 3 Ga–Ge bonds, 3 Ga–Mg bonds and 2 Ge–Mg bonds in each surface cell. For speed the projectors are applied in real space, here and in the crystal's run. Its two sides differ, so a dipole correction is applied, and the energy is the mean of the two. The 25 atoms nearest the middle are held.

The crystal itself is calculated first, in a cell with the same surface vectors and a 8×1×10 mesh, so that errors of the mesh cancel. VASP printed:

```
  FREE ENERGIE OF THE ION-ELECTRON SYSTEM (eV)
  ---------------------------------------------------
  free  energy   TOTEN  =      -295.21362440 eV

  energy  without entropy=     -295.20677634  energy(sigma->0) =     -295.21020037

 POSITION                                       TOTAL-FORCE (eV/Angst)
 -----------------------------------------------------------------------------------
      4.05375     26.35794      0.21979         0.000000     -0.001338     -0.000430
      4.05375     23.50089      1.75974         0.000000      0.000299      0.000096
      4.05375     27.78254      3.13613         0.000000      0.009626      0.003094
      2.02687     -0.04585      2.79473        -0.000000      0.028905      0.009292
      4.05375      7.27968      1.46202         0.000000      0.036447      0.011716
      2.02687     13.09247      2.10142         0.000000     -0.029815     -0.009584
      2.02688     17.68889      1.12061         0.000000      0.003502      0.001126
      2.02687     24.67642      0.90844        -0.000000     -0.055534     -0.017852
      2.02687     31.19561      0.54572        -0.000000      0.000792      0.000255
      2.02687     27.32309      1.75924         0.000000      0.059714      0.019196
      4.05375     21.16280      1.00814         0.000000      0.003658      0.001176
      4.05375     16.56430      1.98828         0.000000     -0.038896     -0.012503
      2.02688     20.03433      1.87458         0.000000     -0.035125     -0.011291
      4.05375     33.95412      2.66167        -0.000000     -0.001292     -0.000415
      4.05375     31.60817      1.90754        -0.000000      0.033509      0.010772
      4.05375     -0.45362      1.43445        -0.000000     -0.006621     -0.002128
      4.05375      9.62300      2.21531         0.000000     -0.034194     -0.010992
      4.05375     35.43712      0.68001        -0.000000      0.033888      0.010894
      2.02687      6.15124      2.32847         0.000000     -0.027167     -0.008733
      2.02687      3.78536      1.56793         0.000000      0.016798      0.005400
      4.05375      3.37270      0.20608         0.000000     -0.016944     -0.005447
      4.05375     14.21713      1.23376        -0.000000      0.008743      0.002811
      2.02687     10.74693      1.34742        -0.000000      0.011044      0.003550
 -----------------------------------------------------------------------------------
    total drift:                                0.003493      0.026807     -0.014835
```

Its 23 atoms have −295.2102 eV, or −12.83523 eV each, and its largest force is 0.063 eV/Å. Those leftover forces are taken off the slab's, and the work that they do is added back to its energy, so that only the face moves the atoms.

The slab's point 1:

```
       N       E                     dE             d eps       ncg     rms          rms(c)
DAV:   1    -0.861487874010E+03   -0.86149E+03   -0.96376E-05  4545   0.123E-01    0.152E-01
DAV:   2    -0.861487858480E+03    0.15530E-04   -0.10633E-04  4470   0.159E-01    0.121E-01
DAV:   3    -0.861487941438E+03   -0.82958E-04   -0.32440E-04  5625   0.305E-01    0.503E-02
DAV:   4    -0.861487937750E+03    0.36881E-05   -0.30384E-04  5565   0.174E-01    0.124E-02
DAV:   5    -0.861487949102E+03   -0.11352E-04   -0.71583E-05  4485   0.751E-02
   1 F= -.86148795E+03 E0= -.86143487E+03  d E =-.106168E+00

  FREE ENERGIE OF THE ION-ELECTRON SYSTEM (eV)
  ---------------------------------------------------
  free  energy   TOTEN  =      -861.48794910 eV

  energy  without entropy=     -861.38178115  energy(sigma->0) =     -861.43486513

 dipolmoment           0.000000      0.000000      0.099017 electrons x Angstroem

 POSITION                                       TOTAL-FORCE (eV/Angst)
 -----------------------------------------------------------------------------------
      2.02687     25.84488      7.72774        -0.000016      0.064363     -0.170271
      4.05375     24.20916     11.40253        -0.000017      0.253156     -0.516773
      2.02687     23.34903     14.89689        -0.000019      0.037341      0.173237
      4.05375     27.94463      7.34770        -0.000018      0.081556      0.109095
      2.02687     22.80592      9.43011        -0.000075     -0.052380      0.143829
      2.02687     26.70815     10.97667        -0.000145      0.274476      0.176725
      4.05375     21.35211     12.94249        -0.000140      0.027209      0.336295
      4.05375     25.50709     14.56116        -0.000100      0.135260      0.066887
      2.02687     20.23876     15.89171         0.000064      0.000972     -0.132712
      4.05375     32.92826      7.73027         0.000023      0.116240      0.057900
      2.02687     37.99751      6.99642         0.000132      0.055132      0.055133
      2.02687      1.72705      8.40731         0.000042      0.050374      0.010667
      4.05375     30.37963      8.34634         0.000055     -0.099758      0.089914
      2.02687     34.22829      8.43515         0.000008      0.035814     -0.029528
      4.05375     24.03084      8.55920        -0.000011     -0.024485     -0.047549
      2.02687     20.35303      9.06760         0.000009      0.086217      0.005324
      4.05375     16.70607      9.30376         0.000038     -0.029601      0.170591
      2.02687     13.11152      8.69398         0.000112     -0.042258      0.297290
      4.05375      9.76229      9.71687         0.000011      0.043739      0.056663
      2.02687     36.75706      9.17045         0.000054     -0.275005      0.220149
      2.02687      6.06093      9.01820         0.000151     -0.081180      0.218895
      4.05375      2.70326      9.41235         0.000002      0.154183     -0.116949
      4.05375     26.45631      9.57755         0.000041      0.025424      0.062312
      4.05375     19.12958      9.69922         0.000024      0.037430     -0.051876
      2.02687     30.53352      9.78659        -0.000067     -0.093191     -0.104433
      2.02687     15.39995      9.80025         0.000028     -0.065436     -0.158356
      4.05375     12.21008      9.91850         0.000032      0.052200     -0.216797
      2.02687      8.39217     10.03466         0.000025     -0.192082     -0.095493
      4.05375      5.07685     10.16900         0.000045      0.420599     -0.300348
      2.02687     32.87973     10.50221         0.000021     -0.088575      0.498739
      4.05375     37.11739     10.63526        -0.000025     -0.272808     -0.236566
      4.05375      1.22391     11.38882         0.000047     -0.205298      0.085332
      2.02687     29.04683     11.72847         0.000054     -0.217285      0.055420
      4.05375     33.28834     11.86275        -0.000059      0.157101      0.109510
      2.02687     22.52764     12.09119        -0.000040      0.043147     -0.231566
      4.05375     19.01402     12.19088         0.000003      0.110289      0.221397
      2.02687     15.54011     12.30335        -0.000012     -0.031390      0.142943
      4.05375     12.06835     12.41650         0.000007     -0.113728     -0.041413
      2.02687      8.59815     12.53016         0.000003      0.085055      0.101999
      4.05375     35.63523     12.61719         0.000065     -0.300527      0.165877
      4.05375      5.13090     12.64476        -0.000004     -0.108132     -0.113153
      2.02687      1.63657     12.75067        -0.000057     -0.365341      0.220278
      2.02687     25.17431     12.94199         0.000031      0.290153      0.363113
      2.02687     17.88554     13.05732         0.000004     -0.159642     -0.326481
      4.05375     29.45938     13.09028        -0.000016      0.085340     -0.390926
      4.05375     14.41552     13.17103        -0.000002      0.073019      0.033050
      2.02687     10.94369     13.28416         0.000008     -0.085932     -0.161952
      4.05375      7.47422     13.39806         0.000026     -0.069010     -0.036481
      2.02687      4.00246     13.51121         0.000014     -0.033791     -0.017425
      4.05375     31.80534     13.84442         0.000059      0.096746     -0.414073
      2.02687     35.82738     14.06019        -0.000034      0.018109     -0.219305
      2.02687      0.00482     14.68993         0.000048      0.111463     -0.084847
      4.05375     28.08123     15.15958        -0.000005     -0.052617      0.022678
      2.02687     32.02118     15.22464        -0.000051      0.029896     -0.141419
      4.05375     21.56308     15.54615        -0.000049      0.088414      0.095219
      2.02687     17.81741     15.54632        -0.000001      0.008989      0.059874
      4.05375     14.13199     15.67289        -0.000019     -0.101800      0.245093
      2.02687     11.03436     15.78073        -0.000013      0.102563      0.165475
      4.05375      7.26778     15.89334        -0.000016     -0.035129      0.269146
      2.02687     34.41995     16.19533        -0.000088     -0.053023      0.023598
      2.02687      4.16115     16.01426        -0.000013      0.125174      0.198831
      4.05375      0.40956     16.06893        -0.000059      0.081096     -0.007863
      4.05375     23.95425     16.68557        -0.000034     -0.071271     -0.225832
      4.05375     16.54741     15.98942        -0.000012     -0.005659      0.029677
      2.02687     29.42891     15.81376         0.000010     -0.047967      0.016149
      2.02687     13.27578     16.91800        -0.000013      0.122410     -0.357420
      4.05375      9.68882     16.10379        -0.000033     -0.060359     -0.111832
      2.02687      6.40143     17.12924         0.000001     -0.023818     -0.311167
      4.05375      2.78624     16.09296        -0.000031     -0.122175     -0.003498
 -----------------------------------------------------------------------------------
    total drift:                                0.001201      0.037446     -0.000931
```

The slab's point 2, which is its lowest:

```
       N       E                     dE             d eps       ncg     rms          rms(c)
DAV:   1    -0.861619481342E+03   -0.86162E+03   -0.28177E-04  5790   0.237E-01    0.178E+00
DAV:   2    -0.861618839547E+03    0.64180E-03   -0.92728E-04  6315   0.315E-01    0.142E+00
DAV:   3    -0.861619477249E+03   -0.63770E-03   -0.85855E-03  7050   0.107E+00    0.690E-02
DAV:   4    -0.861619554094E+03   -0.76844E-04   -0.34056E-03  6960   0.410E-01    0.628E-02
DAV:   5    -0.861619415085E+03    0.13901E-03   -0.38408E-04  6300   0.158E-01    0.680E-02
DAV:   6    -0.861619451132E+03   -0.36047E-04   -0.21475E-04  5430   0.595E-02    0.762E-02
DAV:   7    -0.861619386760E+03    0.64372E-04   -0.63630E-05  4635   0.102E-01    0.736E-02
DAV:   8    -0.861619400496E+03   -0.13736E-04   -0.44981E-04  6165   0.208E-01    0.439E-02
DAV:   9    -0.861619431245E+03   -0.30749E-04   -0.15937E-04  4845   0.766E-02    0.360E-02
DAV:  10    -0.861619440507E+03   -0.92617E-05   -0.20666E-05  3765   0.220E-02
   1 F= -.86161944E+03 E0= -.86157125E+03  d E =-.963830E-01

  FREE ENERGIE OF THE ION-ELECTRON SYSTEM (eV)
  ---------------------------------------------------
  free  energy   TOTEN  =      -861.61944051 eV

  energy  without entropy=     -861.52305748  energy(sigma->0) =     -861.57124899

 dipolmoment           0.000000      0.000000      0.117430 electrons x Angstroem

 POSITION                                       TOTAL-FORCE (eV/Angst)
 -----------------------------------------------------------------------------------
      2.02687     25.90992      7.63096         0.000015     -0.017431     -0.014221
      4.05375     24.20916     11.40253         0.000015      0.246746     -0.500085
      2.02687     23.42090     14.94698         0.000012     -0.003351     -0.021922
      4.05375     27.99342      7.44008        -0.000071      0.048325      0.028785
      2.02687     22.84084      9.46970        -0.000057     -0.053493     -0.010261
      2.02687     26.70815     10.97667        -0.000133      0.295415      0.146627
      4.05375     21.35211     12.94249        -0.000121      0.104250      0.345172
      4.05375     25.56011     14.56389        -0.000102      0.029457     -0.010862
      2.02687     20.28972     15.81977         0.000018     -0.028511     -0.020740
      4.05375     32.95825      7.67603         0.000072     -0.002643      0.042472
      2.02687     37.96991      7.08560         0.000005      0.035150      0.012173
      2.02687      1.73373      8.43959         0.000056     -0.024965     -0.016033
      4.05375     30.40078      8.36992         0.000064      0.003696     -0.015579
      2.02687     34.20900      8.43978         0.000006      0.021982     -0.012430
      4.05375     24.05606      8.54563        -0.000015     -0.001449      0.001685
      2.02687     20.40885      8.97373         0.000092     -0.015289     -0.020733
      4.05375     16.78035      9.50376         0.000039      0.084588     -0.074796
      2.02687     13.10777      8.74327        -0.000021      0.003616      0.044042
      4.05375      9.74608      9.73785         0.000042      0.007558     -0.020323
      2.02687     36.66699      9.22825         0.000022     -0.015549     -0.017804
      2.02687      6.02845      9.04912         0.000020      0.029940      0.013181
      4.05375      2.72780      9.39630         0.000008      0.010362      0.029898
      4.05375     26.44768      9.58386         0.000055      0.035313      0.028589
      4.05375     19.22685      9.69122         0.000016     -0.016653     -0.009459
      2.02687     30.52623      9.78804        -0.000061     -0.000606      0.017049
      2.02687     15.42351      9.79894         0.000041     -0.056885      0.013399
      4.05375     12.20293      9.92272         0.000042     -0.030719     -0.061920
      2.02687      8.36257     10.02611         0.000021     -0.004567     -0.004884
      4.05375      5.07685     10.16900         0.000038      0.382273     -0.119416
      2.02687     32.87973     10.50221         0.000037     -0.199914      0.530958
      4.05375     37.11739     10.63526        -0.000016     -0.361678     -0.063313
      4.05375      1.22391     11.38882         0.000047     -0.108938     -0.048281
      2.02687     29.04683     11.72847         0.000054     -0.243255      0.103995
      4.05375     33.28834     11.86275        -0.000050      0.156771      0.086522
      2.02687     22.52764     12.09119        -0.000030      0.088557     -0.153069
      4.05375     19.01402     12.19088         0.000013      0.072475      0.210342
      2.02687     15.54011     12.30335        -0.000002     -0.081867      0.218559
      4.05375     12.06835     12.41650         0.000013     -0.092376      0.031231
      2.02687      8.59815     12.53016         0.000013      0.040716      0.093288
      4.05375     35.63523     12.61719         0.000077     -0.285865      0.039094
      4.05375      5.13090     12.64476         0.000012     -0.117787     -0.060181
      2.02687      1.63657     12.75067        -0.000049     -0.290534      0.126296
      2.02687     25.17431     12.94199         0.000034      0.308663      0.378716
      2.02687     17.88554     13.05732         0.000018     -0.175314     -0.275411
      4.05375     29.45938     13.09028         0.000002      0.086729     -0.381898
      4.05375     14.41552     13.17103         0.000009      0.088877      0.000097
      2.02687     10.94369     13.28416         0.000020     -0.040330     -0.129538
      4.05375      7.47422     13.39806         0.000035     -0.073599     -0.054769
      2.02687      4.00246     13.51121         0.000025     -0.005602      0.047361
      4.05375     31.80534     13.84442         0.000089      0.071380     -0.535353
      2.02687     35.83584     14.02913        -0.000033      0.020253      0.035207
      2.02687      0.01852     14.66716         0.000062     -0.016175      0.010251
      4.05375     28.09483     15.16693        -0.000006      0.012716      0.005484
      2.02687     32.02297     15.19987        -0.000049      0.014481      0.017282
      4.05375     21.62667     15.54362        -0.000021     -0.035111     -0.011128
      2.02687     17.86400     15.55307         0.000011      0.041017      0.012464
      4.05375     14.21325     15.66783        -0.000028      0.004153     -0.012703
      2.02687     11.09328     15.79705        -0.000004      0.030895     -0.008587
      4.05375      7.30248     15.89970        -0.000009      0.026496      0.061963
      2.02687     34.41348     16.17096        -0.000138     -0.001633     -0.022450
      2.02687      4.17356     16.03608         0.000013      0.020142      0.033586
      4.05375      0.42549     16.04583        -0.000057      0.023186      0.004624
      4.05375     23.98616     16.66115        -0.000068      0.060018      0.018379
      4.05375     16.62460     16.06898        -0.000011     -0.005929     -0.039522
      2.02687     29.42900     15.84231         0.000016     -0.006033     -0.017958
      2.02687     13.36897     16.85175        -0.000118     -0.055730     -0.004129
      4.05375      9.73086     16.04246        -0.000017     -0.029406      0.067996
      2.02687      6.43168     17.08436         0.000007     -0.010241     -0.092332
      4.05375      2.79526     16.09049        -0.000018      0.003233      0.005326
 -----------------------------------------------------------------------------------
    total drift:                               -0.000759      0.007275     -0.036992
```

For each point the relaxation's driver returned the following. Its force is the largest on a free atom, after the crystal's are taken off.

| Point | Energy (eV) | Work added back (eV) | Largest force (eV/Å) | Surface energy (J/m²) | Expected further fall (J/m²) | Electronic cycles |
| --- | --- | --- | --- | --- | --- | --- |
| 1 | −861.4349 | −0.0212 | 0.382 | 1.2494 | 0.0071 | 5 |
| 2 | −861.5712 | −0.0290 | 0.111 | 1.2419 | 0.0007 | 10 |

At the lowest point, γ = (E_slab + W − N e_crystal)/2A = (−861.5712 + (−0.0290) − 69 × (−12.83523))/(2 × 155.01) = 0.07751 eV/Å², or 1.242 J/m². PET-MAD gave 1.264. The largest force on a held atom is 0.57 eV/Å. The relaxation ends here, since a further step is expected to gain under 0.004 J/m².

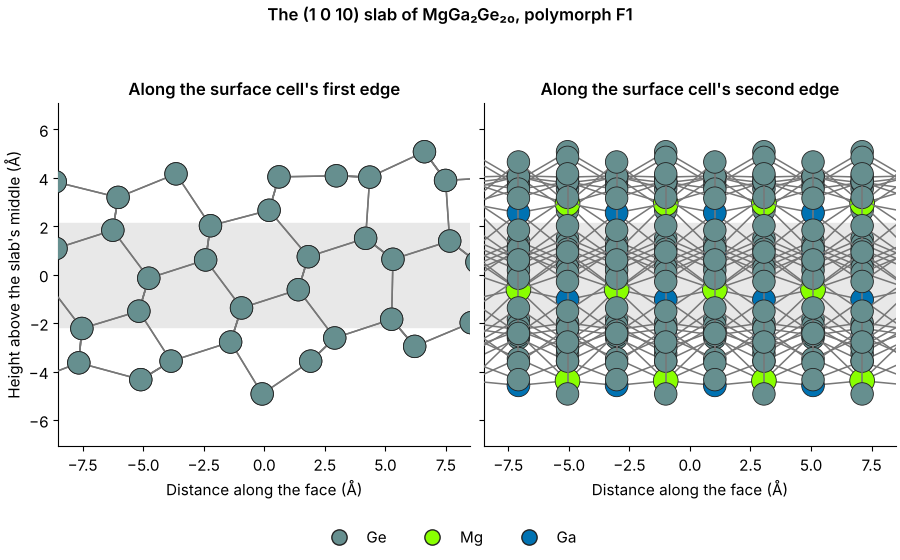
The (1 0 10) slab at its lowest point in DFT, seen edge on from two directions, with vacuum above and below. The grey band spans the atoms that were held where the crystal has them.

To test the thickness, the same cut is relaxed in PET-MAD with more repeats and a deeper skin of free atoms, in the cut's own symmetry. It returned:

| Atoms | Thickness (Å) | Energy (eV) | Crystal's energy per atom (eV) | γ (J/m²) |
| --- | --- | --- | --- | --- |
| 69 | 9.69 | −314.4740 | −4.912026 | 1.2639 |
| 92 | 13.04 | −427.6990 | −4.912026 | 1.2511 |

Once relaxed it has Ge outermost on top and Ge, Ga and Mg below. The atom that moved most is Ge 65, by 1.20 Å. The atoms are numbered in the order of VASP's output. In the table x and y lie in the face and z is the height above the slab's middle, all in Å. The move is from the atom's place in the crystal, and a positive outward move is away from the middle. Neighbours are counted out to the bonds' cutoffs.

| Atom | x | y | z | Move | Outward | Neighbours in the crystal, as cut and relaxed |
| --- | --- | --- | --- | --- | --- | --- |
| Mg 1 | 2.027 | 25.910 | −4.376 | 0.759 | +0.429 | 12, 8, 8 |
| Mg 2 | 0.000 | 24.209 | −0.604 | held |  | 12, 12, 12 |
| Mg 3 | 2.027 | 23.421 | 2.940 | 0.350 | +0.202 | 12, 11, 11 |
| Ga 4 | 0.000 | 27.993 | −4.567 | 0.287 | +0.194 | 7, 4, 4 |
| Ga 5 | 2.027 | 22.841 | −2.537 | 0.434 | +0.131 | 7, 7, 7 |
| Ga 6 | 2.027 | 26.708 | −1.030 | held |  | 7, 7, 7 |
| Ga 7 | 0.000 | 21.352 | 0.936 | held |  | 7, 7, 7 |
| Ga 8 | 0.000 | 25.560 | 2.557 | 0.256 | +0.245 | 7, 7, 7 |
| Ga 9 | 2.027 | 20.290 | 3.813 | 0.465 | −0.465 | 7, 4, 4 |
| Ge 10 | 0.000 | 32.958 | −4.331 | 1.122 | −0.516 | 4, 2, 3 |
| Ge 11 | 2.027 | 37.970 | −4.921 | 0.304 | +0.207 | 4, 2, 2 |
| Ge 12 | 2.027 | 1.734 | −3.567 | 0.688 | −0.393 | 4, 3, 3 |
| Ge 13 | 0.000 | 30.401 | −3.637 | 0.280 | +0.016 | 4, 3, 4 |
| Ge 14 | 2.027 | 34.209 | −3.567 | 0.174 | +0.081 | 4, 4, 4 |
| Ge 15 | 0.000 | 24.056 | −3.461 | 0.497 | +0.203 | 7, 6, 6 |
| Ge 16 | 2.027 | 20.409 | −3.033 | 0.344 | −0.125 | 4, 3, 3 |
| Ge 17 | 0.000 | 16.780 | −2.503 | 0.567 | −0.543 | 4, 3, 3 |
| Ge 18 | 2.027 | 13.108 | −3.263 | 0.333 | +0.331 | 4, 3, 3 |
| Ge 19 | 0.000 | 9.746 | −2.269 | 0.555 | −0.550 | 4, 3, 3 |
| Ge 20 | 2.027 | 36.667 | −2.778 | 0.063 | +0.047 | 4, 4, 4 |
| Ge 21 | 2.027 | 6.028 | −2.958 | 0.309 | +0.253 | 4, 3, 3 |
| Ge 22 | 0.000 | 2.728 | −2.610 | 0.021 | +0.012 | 4, 4, 4 |
| Ge 23 | 0.000 | 26.448 | −2.423 | 0.200 | +0.016 | 7, 7, 7 |
| Ge 24 | 0.000 | 19.227 | −2.315 | 0.268 | +0.024 | 4, 4, 4 |
| Ge 25 | 2.027 | 30.526 | −2.219 | 0.041 | −0.040 | 4, 4, 4 |
| Ge 26 | 2.027 | 15.424 | −2.208 | 0.073 | +0.030 | 4, 4, 4 |
| Ge 27 | 0.000 | 12.203 | −2.084 | 0.186 | +0.019 | 4, 4, 4 |
| Ge 28 | 2.027 | 8.363 | −1.981 | 0.188 | +0.030 | 4, 4, 4 |
| Ge 29 | 0.000 | 5.077 | −1.838 | held |  | 4, 4, 4 |
| Ge 30 | 2.027 | 32.880 | −1.504 | held |  | 4, 4, 4 |
| Ge 31 | 0.000 | 37.117 | −1.371 | held |  | 4, 4, 4 |
| Ge 32 | 0.000 | 1.224 | −0.618 | held |  | 4, 4, 4 |
| Ge 33 | 2.027 | 29.047 | −0.278 | held |  | 4, 4, 4 |
| Ge 34 | 0.000 | 33.288 | −0.144 | held |  | 4, 4, 4 |
| Ge 35 | 2.027 | 22.528 | 0.084 | held |  | 7, 7, 7 |
| Ge 36 | 0.000 | 19.014 | 0.184 | held |  | 4, 4, 4 |
| Ge 37 | 2.027 | 15.540 | 0.297 | held |  | 4, 4, 4 |
| Ge 38 | 0.000 | 12.068 | 0.410 | held |  | 4, 4, 4 |
| Ge 39 | 2.027 | 8.598 | 0.523 | held |  | 4, 4, 4 |
| Ge 40 | 0.000 | 35.635 | 0.610 | held |  | 4, 4, 4 |
| Ge 41 | 0.000 | 5.131 | 0.638 | held |  | 4, 4, 4 |
| Ge 42 | 2.027 | 1.637 | 0.744 | held |  | 4, 4, 4 |
| Ge 43 | 2.027 | 25.174 | 0.935 | held |  | 7, 7, 7 |
| Ge 44 | 2.027 | 17.886 | 1.051 | held |  | 4, 4, 4 |
| Ge 45 | 0.000 | 29.459 | 1.084 | held |  | 4, 4, 4 |
| Ge 46 | 0.000 | 14.416 | 1.164 | held |  | 4, 4, 4 |
| Ge 47 | 2.027 | 10.944 | 1.277 | held |  | 4, 4, 4 |
| Ge 48 | 0.000 | 7.474 | 1.391 | held |  | 4, 4, 4 |
| Ge 49 | 2.027 | 4.002 | 1.505 | held |  | 4, 4, 4 |
| Ge 50 | 0.000 | 31.805 | 1.838 | held |  | 4, 4, 4 |
| Ge 51 | 2.027 | 35.836 | 2.022 | 0.214 | +0.052 | 4, 4, 4 |
| Ge 52 | 2.027 | 0.019 | 2.660 | 0.146 | −0.064 | 4, 4, 4 |
| Ge 53 | 0.000 | 28.095 | 3.160 | 0.156 | +0.096 | 4, 4, 4 |
| Ge 54 | 2.027 | 32.023 | 3.193 | 0.191 | −0.005 | 4, 3, 4 |
| Ge 55 | 0.000 | 21.627 | 3.537 | 0.205 | +0.110 | 7, 6, 6 |
| Ge 56 | 2.027 | 17.864 | 3.546 | 0.078 | +0.020 | 4, 4, 4 |
| Ge 57 | 0.000 | 14.213 | 3.661 | 0.253 | +0.022 | 4, 4, 4 |
| Ge 58 | 2.027 | 11.093 | 3.790 | 0.106 | +0.038 | 4, 4, 4 |
| Ge 59 | 0.000 | 7.302 | 3.893 | 0.223 | +0.027 | 4, 4, 4 |
| Ge 60 | 2.027 | 34.413 | 4.164 | 0.258 | +0.212 | 4, 2, 2 |
| Ge 61 | 2.027 | 4.174 | 4.029 | 0.127 | +0.049 | 4, 4, 4 |
| Ge 62 | 0.000 | 0.425 | 4.039 | 0.145 | −0.047 | 4, 3, 3 |
| Ge 63 | 0.000 | 23.986 | 4.654 | 0.394 | +0.377 | 7, 4, 4 |
| Ge 64 | 0.000 | 16.625 | 4.062 | 0.380 | −0.331 | 4, 3, 3 |
| Ge 65 | 2.027 | 29.429 | 3.836 | 1.199 | −0.590 | 4, 2, 3 |
| Ge 66 | 2.027 | 13.369 | 4.845 | 0.340 | +0.339 | 4, 3, 3 |
| Ge 67 | 0.000 | 9.731 | 4.036 | 0.600 | −0.584 | 4, 3, 3 |
| Ge 68 | 2.027 | 6.432 | 5.078 | 0.346 | +0.344 | 4, 3, 3 |
| Ge 69 | 0.000 | 2.795 | 4.084 | 0.774 | −0.763 | 4, 3, 3 |

These are the cut slab's bonds that have an atom within 2 Å of the outermost ones, with the same pairs of atoms after relaxing.

| Bond | Count | Mean and range as cut (Å) | Relaxed (Å) |
| --- | --- | --- | --- |
| Ga–Ge | 11 | 2.480 (2.46 to 2.49) | 2.541 (2.44 to 2.64) |
| Ge–Ge | 49 | 2.486 (2.46 to 2.78) | 2.491 (2.37 to 2.61) |
| Ge–Mg | 9 | 2.722 (2.72) | 2.817 (2.71 to 2.90) |
| Ga–Mg | 5 | 3.246 (3.25) | 3.219 (2.91 to 3.58) |

No surface stress is taken from this slab, since a held atom is under more than 0.5 eV/Å or has lost a neighbour.

By Tersoff and Hamann's rule, an STM's current follows the density of the states between the Fermi level and the bias, at the tip. The tip is set to follow the density that those states have on average 2.5 Å above the outermost atom, or 8 times their largest near 5 Å if that is more. From VASP's partial densities the program returned:

| States | Window on the slab's zero (eV) | Levels in it | Density followed (e/Å³) | Lowest and highest tip (Å) | Corrugation (Å) |
| --- | --- | --- | --- | --- | --- |
| filled | −2.09 to −1.59 | 29 | 8.99e−05 | −0.12 and 3.43 | 3.55 |
| empty | −1.59 to −1.09 | 27 | 5.59e−05 | 1.02 and 3.24 | 2.22 |

The tip is kept between −2.0 and 5 Å. An image that rests on few levels depends on the k-mesh.

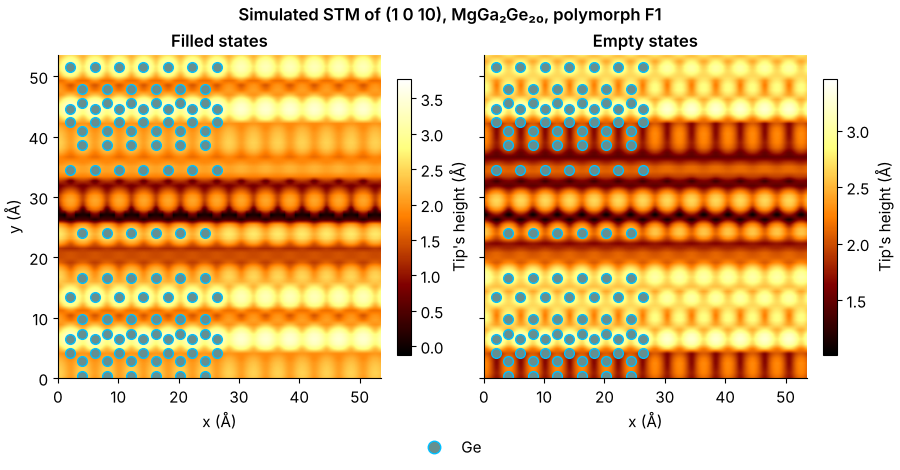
The (1 0 10) slab's upper side in a simulated constant-current STM, from its filled and empty states within 0.5 eV of the Fermi level. Heights are from the outermost atom, and the atoms within 1.2 Å of that are marked in the left half.

#### The (1 0 13) face

The slab has 69 atoms in 3 repeats of the crystal, and as cut is 9.7 Å thick between its outermost atoms, with 14.3 Å of vacuum. Its surface cell is 4.054 by 39.506 Å at 87.1°, with an area of 159.94 Å², and its k-mesh is 8×1×1. The cut breaks 12 Ge–Ge bonds, 3 Ga–Ge bonds, 3 Ga–Mg bonds and 2 Ge–Mg bonds in each surface cell. For speed the projectors are applied in real space, here and in the crystal's run. Its two sides differ, so a dipole correction is applied, and the energy is the mean of the two. The 25 atoms nearest the middle are held.

The crystal itself is calculated first, in a cell with the same surface vectors and a 8×1×10 mesh, so that errors of the mesh cancel. VASP printed:

```
  FREE ENERGIE OF THE ION-ELECTRON SYSTEM (eV)
  ---------------------------------------------------
  free  energy   TOTEN  =      -295.21383232 eV

  energy  without entropy=     -295.20688246  energy(sigma->0) =     -295.21035739

 POSITION                                       TOTAL-FORCE (eV/Angst)
 -----------------------------------------------------------------------------------
      2.02687     27.31559      1.36812         0.000000      0.000190      0.000080
      2.02687     24.33836      2.66051         0.000000     -0.011192     -0.004677
      4.05375     29.84168      1.15548         0.000000      0.016650      0.006958
     -0.00000      0.78858      1.69709         0.000000      0.025673      0.010729
      2.02687      8.20068      0.98973        -0.000000      0.030574      0.012777
     -0.00000     13.93841      2.11925        -0.000000     -0.016369     -0.006841
      4.05375     18.60139      1.53133        -0.000000      0.024069      0.010058
      4.05375     25.58178      1.91185        -0.000000     -0.061604     -0.025744
      4.05375     32.10826      2.10269         0.000000     -0.017310     -0.007234
     -0.00000     28.14687      2.98380        -0.000000      0.060671      0.025355
      2.02688     22.07234      1.71355        -0.000000      0.013229      0.005528
      2.02687     17.40735      2.30062         0.000000     -0.016740     -0.006996
     -0.00000     20.87453      2.48127         0.000000     -0.019921     -0.008325
      4.05375     36.03127      1.20553        -0.000000     -0.023256     -0.009719
      4.05375     33.75763      0.25538         0.000000      0.018578      0.007764
      2.02687      0.49751      0.30716        -0.000000     -0.021046     -0.008795
      2.02688     10.47176      1.93882        -0.000000     -0.026091     -0.010904
      2.02687     36.32315      2.59580        -0.000000      0.014821      0.006194
     -0.00000      7.00290      1.75747         0.000000     -0.006304     -0.002635
     -0.00000      4.70994      0.79925         0.000000      0.005561      0.002324
      0.00000      3.06048      2.64651         0.000000     -0.029233     -0.012216
      2.02687     15.13253      1.34998        -0.000000      0.025933      0.010838
     -0.00000     11.66518      1.16926         0.000000      0.013117      0.005482
 -----------------------------------------------------------------------------------
    total drift:                                0.003467      0.011102     -0.020257
```

Its 23 atoms have −295.2104 eV, or −12.83523 eV each, and its largest force is 0.067 eV/Å. Those leftover forces are taken off the slab's, and the work that they do is added back to its energy, so that only the face moves the atoms.

The slab's point 1:

```
       N       E                     dE             d eps       ncg     rms          rms(c)
DAV:   1    -0.860526738023E+03   -0.86053E+03   -0.19734E+00  6960   0.123E+01    0.176E+00
DAV:   2    -0.860139356266E+03    0.38738E+00   -0.34953E+00  7290   0.134E+01    0.987E-01
DAV:   3    -0.860078053255E+03    0.61303E-01   -0.75100E-01  7410   0.529E+00    0.397E-01
DAV:   4    -0.860074613039E+03    0.34402E-02   -0.63982E-02  6555   0.151E+00    0.234E-01
DAV:   5    -0.860073022595E+03    0.15904E-02   -0.10164E-02  6870   0.103E+00    0.172E-01
DAV:   6    -0.860071994681E+03    0.10279E-02   -0.37939E-03  7005   0.867E-01    0.126E-01
DAV:   7    -0.860071733909E+03    0.26077E-03   -0.28621E-03  6900   0.563E-01    0.901E-02
DAV:   8    -0.860072109954E+03   -0.37605E-03   -0.35192E-03  6990   0.325E-01    0.726E-02
DAV:   9    -0.860072160981E+03   -0.51027E-04   -0.35231E-04  8820   0.132E-01    0.709E-02
DAV:  10    -0.860072212010E+03   -0.51029E-04   -0.13853E-04  6780   0.455E-02    0.634E-02
DAV:  11    -0.860072304189E+03   -0.92179E-04   -0.37636E-05  4605   0.400E-02    0.472E-02
DAV:  12    -0.860072552375E+03   -0.24819E-03   -0.13388E-04  4275   0.137E-01    0.147E-02
DAV:  13    -0.860072596129E+03   -0.43754E-04   -0.31438E-05  4380   0.529E-02    0.117E-02
DAV:  14    -0.860072685034E+03   -0.88905E-04   -0.16109E-05  3735   0.378E-02    0.852E-03
DAV:  15    -0.860072894819E+03   -0.20978E-03   -0.48329E-05  3825   0.533E-02    0.564E-03
DAV:  16    -0.860073068526E+03   -0.17371E-03   -0.48562E-05  4110   0.310E-02    0.902E-03
DAV:  17    -0.860073136412E+03   -0.67886E-04   -0.21398E-05  4140   0.543E-02    0.712E-03
DAV:  18    -0.860073190295E+03   -0.53883E-04   -0.14928E-05  3795   0.170E-02    0.746E-03
DAV:  19    -0.860073205834E+03   -0.15539E-04   -0.85139E-06  3435   0.126E-02
   1 F= -.86007321E+03 E0= -.86000562E+03  d E =-.135170E+00

  FREE ENERGIE OF THE ION-ELECTRON SYSTEM (eV)
  ---------------------------------------------------
  free  energy   TOTEN  =      -860.07320583 eV

  energy  without entropy=     -859.93803585  energy(sigma->0) =     -860.00562084

 dipolmoment           0.000000      0.000000      0.102623 electrons x Angstroem

 POSITION                                       TOTAL-FORCE (eV/Angst)
 -----------------------------------------------------------------------------------
      2.02687     27.91819      7.92685        -0.000074      0.030883     -0.035046
      4.05375     25.96194     11.46014         0.000075      0.003423     -0.420265
      2.02687     24.72192     14.83307        -0.000530     -0.078100      0.150113
      4.05375     30.17925      8.23356        -0.003970      0.196635      0.124137
      2.02687     24.71237      9.39001         0.002391     -0.063854      0.071736
      2.02687     28.48802     11.24750         0.002414      0.448183      0.157449
      4.05375     22.98470     12.75254        -0.001551     -0.172649      0.444001
      4.05375     26.91677     14.68882        -0.000535      0.085947      0.073749
      2.02687     21.53525     15.48955        -0.002113     -0.018023     -0.032329
      4.05375     38.93921      7.94849         0.001292     -0.174378      0.232638
      4.05375      4.70854      7.41307         0.002221      0.010245     -0.060001
      2.02687      8.34055      8.40452         0.000741     -0.166426      0.045114
      4.05375     11.75774      7.64464        -0.000303     -0.110504      0.298736
      4.05375     36.31672      7.91875        -0.001175      0.213790      0.091498
      2.02687     15.31646      8.75288         0.000147      0.070124      0.057820
      4.05375     18.72495      8.01983        -0.000836     -0.107581      0.258917
      4.05375      0.81497      8.53191         0.000374      0.150149     -0.148675
      2.02687     22.27349      9.11337         0.000617      0.139616      0.011206
      4.05375      6.93412      8.60302         0.000370     -0.014944     -0.099207
      4.05375     25.96773      8.55687         0.001587     -0.069122      0.019622
      2.02687     10.75962      8.78720         0.000653      0.106271     -0.291294
      4.05375     32.61499      8.83344        -0.000221     -0.137685      0.093764
      4.05375     13.92854      8.95385         0.001605     -0.116488     -0.138629
      2.02687     17.72464      9.15485         0.001849      0.062314     -0.262889
      4.05375     20.89857      9.32488         0.001836     -0.118595     -0.174872
      2.02687     36.33111      9.43567        -0.000411      0.021978     -0.149668
      4.05375      3.20955      9.41247         0.001328     -0.221891      0.198784
      4.05375     28.21418      9.84743        -0.000815     -0.019400      0.036227
      2.02687     32.40397     10.34740        -0.000823     -0.278706     -0.300820
      2.02687     38.59770     10.39918         0.000059     -0.267846      0.426962
      2.02687      3.35629     10.89127        -0.001153     -0.045190     -0.247708
      4.05375      6.84702     11.08175        -0.000849      0.290831      0.192691
      2.02687     10.31152     11.26128         0.002691     -0.162083      0.008412
      2.02687     34.67761     11.29755         0.000022      0.158435     -0.013655
      4.05375     13.77887     11.44200        -0.001341      0.083677      0.170034
      2.02687     17.24774     11.62335         0.000288     -0.013332     -0.050126
      4.05375     38.88877     11.78911        -0.001388      0.398551      0.014379
      4.05375     20.71869     11.80557         0.001544      0.133809      0.199777
      2.02687      5.64924     11.84949         0.001903     -0.199587     -0.116318
      2.02687     24.22813     12.00388        -0.001224      0.083112     -0.276084
      4.05375      9.11811     12.03085        -0.002282     -0.010356      0.112433
      2.02687     30.75461     12.19471         0.000731     -0.114186     -0.121114
      2.02687     12.58476     12.21127         0.001163      0.082000     -0.050210
      4.05375     16.05369     12.39264         0.002052     -0.086763     -0.192353
      2.02687     19.52087     12.57330         0.000338     -0.047772     -0.046123
      4.05375     34.96950     12.68782         0.001813     -0.257498      0.255505
      2.02687      1.70682     12.73854        -0.000993     -0.074002     -0.159249
      2.02687     26.79321     13.07582         0.000305      0.002506      0.311738
      4.05375     31.05032     13.58658        -0.002945      0.080576     -0.510060
      4.05375     37.24404     13.63836        -0.000494     -0.095004      0.111693
      4.05375      1.92924     14.14071        -0.000560      0.035727     -0.120048
      2.02687      5.71523     14.35765        -0.001787      0.024585      0.027785
      4.05375      9.01235     14.52232        -0.000649      0.098393      0.189133
      4.05375     33.31434     14.58564        -0.000832     -0.020260      0.191894
      2.02687     12.20276     14.67724        -0.000575     -0.035852      0.154481
      4.05375     15.98213     14.88437        -0.000406      0.109259      0.118228
      2.02687     38.09243     14.73498        -0.000145      0.211496     -0.052943
      2.02687     19.13378     15.03244         0.000263     -0.131569      0.200522
      4.05375      4.36544     14.52724         0.001971     -0.056463      0.049898
      4.05375     22.93056     15.35130        -0.000592      0.183491      0.023997
      2.02687      7.91190     15.48942         0.000695      0.052065     -0.124880
      4.05375     29.36045     15.45636        -0.000463     -0.102811      0.226538
      4.05375     11.20318     15.73437         0.000616     -0.026461     -0.188687
      2.02687     14.60837     15.03673        -0.001101     -0.023595     -0.023700
      4.05375     18.14860     16.14597        -0.000319      0.148351     -0.217635
      2.02687     33.20562     16.10932         0.000588     -0.043517     -0.278420
      4.05375      0.55747     16.25283        -0.002110     -0.042894     -0.030735
      4.05375     25.21142     16.66887        -0.001908      0.006744     -0.142558
      2.02687     30.66803     16.04268         0.000932      0.002219     -0.275309
 -----------------------------------------------------------------------------------
    total drift:                               -0.005825     -0.014183     -0.045728
```

The slab's point 2, which is its lowest:

```
       N       E                     dE             d eps       ncg     rms          rms(c)
DAV:   1    -0.860281238027E+03   -0.86028E+03   -0.84929E-05  4665   0.822E-02    0.990E-02
DAV:   2    -0.860281233217E+03    0.48098E-05   -0.73813E-05  4230   0.147E-01    0.792E-02
DAV:   3    -0.860281334069E+03   -0.10085E-03   -0.28666E-04  6405   0.216E-01    0.497E-02
DAV:   4    -0.860281399660E+03   -0.65591E-04   -0.32528E-04  6405   0.201E-01    0.150E-02
DAV:   5    -0.860281452921E+03   -0.53260E-04   -0.13045E-04  6615   0.884E-02    0.141E-02
DAV:   6    -0.860281478517E+03   -0.25597E-04   -0.92147E-06  3585   0.477E-02    0.113E-02
DAV:   7    -0.860281567419E+03   -0.88901E-04   -0.21492E-05  3855   0.760E-02    0.531E-03
DAV:   8    -0.860281635359E+03   -0.67941E-04   -0.24073E-05  4035   0.285E-02    0.434E-03
DAV:   9    -0.860281647227E+03   -0.11867E-04   -0.69520E-06  3225   0.142E-02
   1 F= -.86028165E+03 E0= -.86022398E+03  d E =-.115344E+00

  FREE ENERGIE OF THE ION-ELECTRON SYSTEM (eV)
  ---------------------------------------------------
  free  energy   TOTEN  =      -860.28164723 eV

  energy  without entropy=     -860.16630285  energy(sigma->0) =     -860.22397504

 dipolmoment           0.000000      0.000000      0.089608 electrons x Angstroem

 POSITION                                       TOTAL-FORCE (eV/Angst)
 -----------------------------------------------------------------------------------
      2.02687     27.91894      7.92900         0.000007      0.004618      0.026148
      4.05375     25.96194     11.46014         0.000144     -0.069867     -0.347096
      2.02687     24.75457     14.87612        -0.000054      0.010541     -0.003586
      4.05375     30.20694      8.37772        -0.001895      0.030431     -0.019936
      2.02687     24.68617      9.42576         0.001533     -0.034710      0.016087
      2.02687     28.48802     11.24750         0.002118      0.414169      0.185644
      4.05375     22.98470     12.75254        -0.001885     -0.120905      0.448416
      4.05375     26.94639     14.68354        -0.003708      0.018797     -0.017617
      2.02687     21.59795     15.48179        -0.002197     -0.020403     -0.011574
      4.05375     38.93021      8.06204         0.000712     -0.013926      0.039846
      4.05375      4.61499      7.40995         0.003947      0.003276      0.018214
      2.02687      8.22855      8.40760         0.000314      0.024965      0.012459
      4.05375     11.65365      7.68600        -0.001128     -0.014691      0.077864
      4.05375     36.40196      7.92381        -0.000593      0.023947      0.023128
      2.02687     15.24831      8.76306        -0.000879     -0.029199     -0.028146
      4.05375     18.65136      8.05181        -0.000915      0.019447      0.064050
      4.05375      0.82775      8.49492        -0.000350      0.001973      0.036703
      2.02687     22.25268      9.10110         0.000656     -0.007419      0.000446
      4.05375      6.84212      8.58001         0.000652     -0.066242      0.011872
      4.05375     25.93106      8.54888         0.001484     -0.018060     -0.032511
      2.02687     10.65956      8.76985         0.001016     -0.007205     -0.032730
      4.05375     32.62117      8.84779         0.000375      0.007777     -0.011566
      4.05375     13.85435      8.93358         0.002143     -0.001381     -0.025040
      2.02687     17.66181      9.14138         0.001199     -0.008822     -0.040574
      4.05375     20.86014      9.29543         0.001412     -0.048899     -0.050498
      2.02687     36.33232      9.42253        -0.000322      0.033244     -0.021840
      4.05375      3.16590      9.45019         0.000309     -0.027327     -0.042569
      4.05375     28.16769      9.85130        -0.000972      0.043200      0.016508
      2.02687     32.40397     10.34740        -0.000496     -0.289077     -0.143663
      2.02687     38.59770     10.39918         0.000254     -0.227847      0.386838
      2.02687      3.35629     10.89127        -0.000752     -0.098350     -0.055644
      4.05375      6.84702     11.08175        -0.000609      0.229083      0.170354
      2.02687     10.31152     11.26128         0.002182     -0.126893      0.016450
      2.02687     34.67761     11.29755        -0.000137      0.167758     -0.046595
      4.05375     13.77887     11.44200        -0.000251      0.008783      0.155938
      2.02687     17.24774     11.62335         0.000032      0.003227     -0.024226
      4.05375     38.88877     11.78911        -0.001360      0.416371      0.015218
      4.05375     20.71869     11.80557         0.001639      0.133556      0.088301
      2.02687      5.64924     11.84949         0.001627     -0.208263     -0.110907
      2.02687     24.22813     12.00388        -0.001111      0.090188     -0.160747
      4.05375      9.11811     12.03085        -0.002405      0.008617      0.056915
      2.02687     30.75461     12.19471         0.000618     -0.122301     -0.133848
      2.02687     12.58476     12.21127         0.000271      0.107793     -0.040782
      4.05375     16.05369     12.39264         0.001832     -0.039814     -0.127195
      2.02687     19.52087     12.57330         0.000270     -0.050064     -0.093048
      4.05375     34.96950     12.68782         0.001752     -0.172622      0.129823
      2.02687      1.70682     12.73854        -0.000644     -0.015137     -0.227836
      2.02687     26.79321     13.07582         0.000259      0.018670      0.325838
      4.05375     31.05032     13.58658        -0.003047     -0.069078     -0.513009
      4.05375     37.24404     13.63836        -0.001131     -0.013195      0.121358
      4.05375      1.97229     14.11975         0.000680      0.034892     -0.033888
      2.02687      5.67602     14.35231        -0.001723     -0.040794     -0.000637
      4.05375      9.13948     14.55202        -0.000722     -0.037603      0.065501
      4.05375     33.32003     14.56392         0.000067      0.004553      0.008466
      2.02687     12.27077     14.68716        -0.001723      0.000577      0.086065
      4.05375     16.05279     14.90819        -0.000219      0.049328      0.037832
      2.02687     38.18986     14.66076         0.001522      0.009194      0.052829
      2.02687     19.19208     15.03917         0.000491      0.038756      0.043765
      4.05375      4.36656     14.70746         0.000506      0.015426     -0.011471
      4.05375     23.00154     15.35758        -0.000469     -0.052509     -0.010398
      2.02687      7.94104     15.28942         0.001290      0.071741     -0.151644
      4.05375     29.34962     15.51743        -0.001070     -0.026580     -0.006292
      4.05375     11.30327     15.77060         0.001045      0.057075     -0.072456
      2.02687     14.67934     15.05288        -0.000004     -0.026391     -0.012490
      4.05375     18.24113     16.12246         0.000606     -0.031576     -0.062583
      2.02687     33.18844     16.02263         0.001799      0.001802      0.015158
      4.05375      0.59634     16.22149        -0.002587     -0.034700     -0.052007
      4.05375     25.26596     16.65470        -0.000694      0.051049      0.044883
      2.02687     30.68198     15.93250        -0.000710      0.017024     -0.022266
 -----------------------------------------------------------------------------------
    total drift:                               -0.001915     -0.006505     -0.044216
```

For each point the relaxation's driver returned the following. Its force is the largest on a free atom, after the crystal's are taken off.

| Point | Energy (eV) | Work added back (eV) | Largest force (eV/Å) | Surface energy (J/m²) | Expected further fall (J/m²) | Electronic cycles |
| --- | --- | --- | --- | --- | --- | --- |
| 1 | −860.0056 | −0.0326 | 0.319 | 1.2819 | 0.0087 | 19 |
| 2 | −860.2240 | −0.0369 | 0.170 | 1.2707 | 0.0023 | 9 |

At the lowest point, γ = (E_slab + W − N e_crystal)/2A = (−860.2240 + (−0.0369) − 69 × (−12.83523))/(2 × 159.94) = 0.07931 eV/Å², or 1.271 J/m². PET-MAD gave 1.286. The largest force on a held atom is 0.52 eV/Å. The relaxation ends here, since a further step is expected to gain under 0.004 J/m².

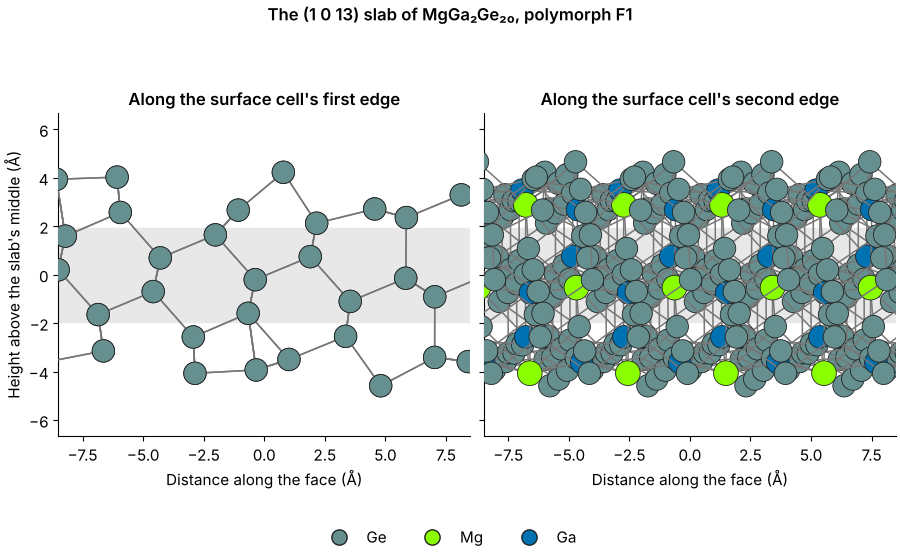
The (1 0 13) slab at its lowest point in DFT, seen edge on from two directions, with vacuum above and below. The grey band spans the atoms that were held where the crystal has them.

To test the thickness, the same cut is relaxed in PET-MAD with more repeats and a deeper skin of free atoms, in the cut's own symmetry. It returned:

| Atoms | Thickness (Å) | Energy (eV) | Crystal's energy per atom (eV) | γ (J/m²) |
| --- | --- | --- | --- | --- |
| 69 | 9.67 | −313.2365 | −4.911881 | 1.2864 |
| 92 | 12.90 | −425.8480 | −4.911881 | 1.3045 |

To test the mesh, the first point is run again on 11×2×1, with the crystal on 11×2×14. The crystal's energy and then the slab's:

```
  FREE ENERGIE OF THE ION-ELECTRON SYSTEM (eV)
  ---------------------------------------------------
  free  energy   TOTEN  =      -295.23438926 eV

  energy  without entropy=     -295.22858600  energy(sigma->0) =     -295.23148763

  FREE ENERGIE OF THE ION-ELECTRON SYSTEM (eV)
  ---------------------------------------------------
  free  energy   TOTEN  =      -860.08258941 eV

  energy  without entropy=     -859.94973177  energy(sigma->0) =     -860.01616059
```

With −0.0327 eV of work added back, they give 1.2845 J/m² against 1.2819, a change of +0.0026.

Once relaxed it has Ge outermost on top and Ge and Mg below. The atom that moved most is Ge 10, by 1.36 Å. The atoms are numbered in the order of VASP's output. In the table x and y lie in the face and z is the height above the slab's middle, all in Å. The move is from the atom's place in the crystal, and a positive outward move is away from the middle. Neighbours are counted out to the bonds' cutoffs.

| Atom | x | y | z | Move | Outward | Neighbours in the crystal, as cut and relaxed |
| --- | --- | --- | --- | --- | --- | --- |
| Mg 1 | 2.027 | 27.919 | −4.064 | 0.670 | +0.292 | 12, 8, 8 |
| Mg 2 | 4.054 | 25.962 | −0.533 | held |  | 12, 12, 12 |
| Mg 3 | 2.027 | 24.755 | 2.883 | 0.229 | +0.177 | 12, 11, 11 |
| Ga 4 | 4.054 | 30.207 | −3.615 | 0.519 | −0.369 | 7, 4, 4 |
| Ga 5 | 2.027 | 24.686 | −2.567 | 0.359 | +0.088 | 7, 7, 7 |
| Ga 6 | 2.027 | 28.488 | −0.745 | held |  | 7, 7, 7 |
| Ga 7 | 4.054 | 22.985 | 0.760 | held |  | 7, 7, 7 |
| Ga 8 | 4.054 | 26.946 | 2.691 | 0.272 | +0.197 | 7, 7, 7 |
| Ga 9 | 2.027 | 21.598 | 3.489 | 0.511 | −0.510 | 7, 4, 4 |
| Ge 10 | 2.027 | −0.524 | −3.931 | 1.362 | −0.902 | 4, 2, 5 |
| Ge 11 | 4.054 | 4.615 | −4.583 | 0.260 | +0.242 | 4, 2, 2 |
| Ge 12 | 2.027 | 8.229 | −3.585 | 0.566 | −0.565 | 4, 3, 3 |
| Ge 13 | 4.054 | 11.654 | −4.307 | 0.336 | +0.336 | 4, 3, 3 |
| Ge 14 | 4.054 | 36.402 | −4.069 | 0.394 | +0.135 | 4, 2, 3 |
| Ge 15 | 2.027 | 15.248 | −3.230 | 0.572 | −0.560 | 4, 3, 3 |
| Ge 16 | 4.054 | 18.651 | −3.941 | 0.336 | +0.332 | 4, 3, 3 |
| Ge 17 | 4.054 | 0.828 | −3.498 | 0.068 | +0.055 | 4, 4, 4 |
| Ge 18 | 2.027 | 22.253 | −2.892 | 0.564 | −0.535 | 4, 3, 3 |
| Ge 19 | 4.054 | 6.842 | −3.413 | 0.164 | +0.030 | 4, 4, 4 |
| Ge 20 | 4.054 | 25.931 | −3.444 | 0.411 | +0.216 | 7, 6, 6 |
| Ge 21 | 2.027 | 10.660 | −3.223 | 0.189 | +0.022 | 4, 4, 4 |
| Ge 22 | 4.054 | 32.621 | −3.145 | 0.524 | +0.108 | 4, 3, 3 |
| Ge 23 | 4.054 | 13.854 | −3.059 | 0.092 | +0.039 | 4, 4, 4 |
| Ge 24 | 2.027 | 17.662 | −2.852 | 0.255 | +0.012 | 4, 4, 4 |
| Ge 25 | 4.054 | 20.860 | −2.697 | 0.041 | +0.039 | 4, 4, 4 |
| Ge 26 | 2.027 | 36.332 | −2.570 | 0.028 | +0.026 | 4, 4, 4 |
| Ge 27 | 4.054 | 3.166 | −2.543 | 0.116 | +0.049 | 4, 4, 4 |
| Ge 28 | 4.054 | 28.168 | −2.142 | 0.025 | −0.015 | 7, 7, 7 |
| Ge 29 | 2.027 | 32.404 | −1.645 | held |  | 4, 4, 4 |
| Ge 30 | 2.027 | 38.598 | −1.594 | held |  | 4, 4, 6 |
| Ge 31 | 2.027 | 3.356 | −1.102 | held |  | 4, 4, 4 |
| Ge 32 | 4.054 | 6.847 | −0.911 | held |  | 4, 4, 4 |
| Ge 33 | 2.027 | 10.312 | −0.732 | held |  | 4, 4, 4 |
| Ge 34 | 2.027 | 34.678 | −0.695 | held |  | 4, 4, 4 |
| Ge 35 | 4.054 | 13.779 | −0.551 | held |  | 4, 4, 4 |
| Ge 36 | 2.027 | 17.248 | −0.370 | held |  | 4, 4, 4 |
| Ge 37 | 4.054 | 38.889 | −0.204 | held |  | 4, 4, 4 |
| Ge 38 | 4.054 | 20.719 | −0.187 | held |  | 4, 4, 4 |
| Ge 39 | 2.027 | 5.649 | −0.143 | held |  | 4, 4, 4 |
| Ge 40 | 2.027 | 24.228 | 0.011 | held |  | 7, 7, 7 |
| Ge 41 | 4.054 | 9.118 | 0.038 | held |  | 4, 4, 4 |
| Ge 42 | 2.027 | 30.755 | 0.202 | held |  | 4, 4, 4 |
| Ge 43 | 2.027 | 12.585 | 0.218 | held |  | 4, 4, 4 |
| Ge 44 | 4.054 | 16.054 | 0.400 | held |  | 4, 4, 4 |
| Ge 45 | 2.027 | 19.521 | 0.580 | held |  | 4, 4, 4 |
| Ge 46 | 4.054 | 34.969 | 0.695 | held |  | 4, 4, 4 |
| Ge 47 | 2.027 | 1.707 | 0.746 | held |  | 4, 4, 4 |
| Ge 48 | 2.027 | 26.793 | 1.083 | held |  | 7, 7, 7 |
| Ge 49 | 4.054 | 31.050 | 1.594 | held |  | 4, 4, 6 |
| Ge 50 | 4.054 | 37.244 | 1.645 | held |  | 4, 4, 4 |
| Ge 51 | 4.054 | 1.972 | 2.127 | 0.032 | −0.011 | 4, 4, 4 |
| Ge 52 | 2.027 | 5.676 | 2.359 | 0.185 | +0.031 | 4, 4, 4 |
| Ge 53 | 4.054 | 9.139 | 2.559 | 0.189 | +0.052 | 4, 4, 4 |
| Ge 54 | 4.054 | 33.320 | 2.571 | 0.027 | +0.027 | 4, 4, 4 |
| Ge 55 | 2.027 | 12.271 | 2.694 | 0.155 | +0.006 | 4, 4, 4 |
| Ge 56 | 4.054 | 16.053 | 2.915 | 0.165 | +0.046 | 4, 4, 4 |
| Ge 57 | 2.027 | 38.190 | 2.668 | 0.751 | −0.368 | 4, 3, 3 |
| Ge 58 | 2.027 | 19.192 | 3.046 | 0.173 | −0.006 | 4, 4, 4 |
| Ge 59 | 4.054 | 4.367 | 2.715 | 0.388 | −0.381 | 4, 3, 3 |
| Ge 60 | 4.054 | 23.002 | 3.365 | 0.171 | +0.115 | 7, 6, 6 |
| Ge 61 | 2.027 | 7.941 | 3.297 | 0.178 | +0.019 | 4, 3, 3 |
| Ge 62 | 4.054 | 29.350 | 3.525 | 0.098 | +0.084 | 4, 4, 4 |
| Ge 63 | 4.054 | 11.303 | 3.778 | 0.328 | +0.320 | 4, 3, 3 |
| Ge 64 | 2.027 | 14.679 | 3.060 | 0.579 | −0.579 | 4, 3, 3 |
| Ge 65 | 4.054 | 18.241 | 4.130 | 0.319 | +0.310 | 4, 3, 3 |
| Ge 66 | 2.027 | 33.188 | 4.030 | 0.438 | +0.096 | 4, 2, 3 |
| Ge 67 | 4.054 | 0.596 | 4.229 | 0.344 | +0.244 | 4, 2, 2 |
| Ge 68 | 4.054 | 25.266 | 4.662 | 0.381 | +0.340 | 7, 4, 4 |
| Ge 69 | 2.027 | 30.682 | 3.940 | 1.330 | −0.893 | 4, 2, 5 |

These are the cut slab's bonds that have an atom within 2 Å of the outermost ones, with the same pairs of atoms after relaxing.

| Bond | Count | Mean and range as cut (Å) | Relaxed (Å) |
| --- | --- | --- | --- |
| Ga–Ge | 13 | 2.482 (2.46 to 2.49) | 2.524 (2.45 to 2.61) |
| Ge–Ge | 58 | 2.484 (2.46 to 2.78) | 2.492 (2.43 to 2.61) |
| Ge–Mg | 11 | 2.722 (2.72) | 2.810 (2.72 to 2.92) |
| Ga–Mg | 10 | 3.246 (3.25) | 3.253 (2.99 to 3.56) |

No surface stress is taken from this slab, since a held atom is under more than 0.5 eV/Å or has lost a neighbour.

By Tersoff and Hamann's rule, an STM's current follows the density of the states between the Fermi level and the bias, at the tip. The tip is set to follow the density that those states have on average 2.5 Å above the outermost atom, or 8 times their largest near 5 Å if that is more. From VASP's partial densities the program returned:

| States | Window on the slab's zero (eV) | Levels in it | Density followed (e/Å³) | Lowest and highest tip (Å) | Corrugation (Å) |
| --- | --- | --- | --- | --- | --- |
| filled | −2.23 to −1.73 | 38 | 7.26e−05 | 0.05 and 3.34 | 3.29 |
| empty | −1.73 to −1.23 | 27 | 4.92e−05 | 1.05 and 3.13 | 2.08 |

The tip is kept between −2.0 and 5 Å. An image that rests on few levels depends on the k-mesh.

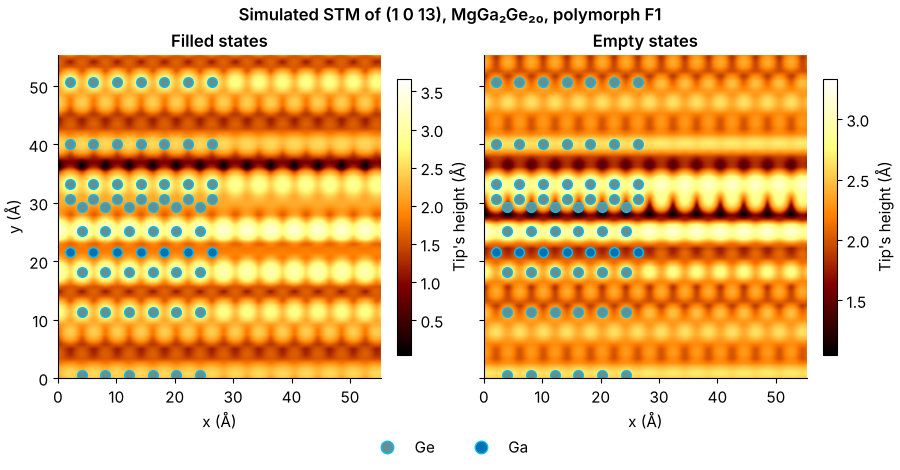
The (1 0 13) slab's upper side in a simulated constant-current STM, from its filled and empty states within 0.5 eV of the Fermi level. Heights are from the outermost atom, and the atoms within 1.2 Å of that are marked in the left half.

### What the slabs give

| Face | DFT (J/m²) | PET-MAD (J/m²) | Ratio | 2γ in DFT (meV/Å²) |
| --- | --- | --- | --- | --- |
| (1 0 10) | 1.242 | 1.264 | 0.98 | 155.0 |
| (1 0 13) | 1.271 | 1.286 | 0.99 | 158.6 |

The errors of (1 0 10) in J/m² are 0.001 for further relaxation, 0.013 for the thickness and 0.003 for the mesh, which combine as √(0.001² + 0.013² + 0.003²) = 0.013. The errors of (1 0 13) in J/m² are 0.002 for further relaxation, 0.018 for the thickness and 0.003 for the mesh, which combine as √(0.002² + 0.018² + 0.003²) = 0.018. The mesh's was found on (1 0 13), and is taken for every face. The error bars cover further relaxation, the thickness and the mesh. They don't cover the functional's own error.

The least work that parts the crystal along (1 0 10) is that of making two faces, 2γ = 2.484 J/m². A real crack takes more.

### Result

Of the 2 faces calculated in r²SCAN+rVV10, the lowest is (1 0 10) at 1.24 ± 0.01 J/m², with Ge outermost on top and Ge, Ga and Mg below. Its cut breaks 11 Ge–Ge bonds, 3 Ga–Ge bonds, 3 Ga–Mg bonds and 2 Ge–Mg bonds in each surface cell. Making two such faces takes 2γ = 2.48 J/m², or 155 meV/Å². Next comes (1 0 13) at 1.27 ± 0.02 J/m². PET-MAD gives 1.26 and 1.29 for these. The error bars cover further relaxation, the thickness and the mesh. They don't cover the functional's own error. In PET-MAD the 13 faces run from 1.24 to 1.34 J/m².

By PET-MAD's energies the equilibrium crystal has the most area on (0 1 14) (28% of its area), (0 1 44) (15%) and (1 0 13) (13%), with a mean of 1.27 J/m².

### Limits

The faces are clean, in vacuum and at 0 K, and have the crystal's own composition. A rearrangement that one shake missed, a reconstruction in a larger cell, another termination or adsorbed molecules could lower them. The relaxation of (1 0 13) ended with forces of up to 0.17 eV/Å. Its next step was expected to gain 0.002 J/m², and later ones could gain more. The two sides of (1 0 10) differ, so its energy is their mean. The two sides of (1 0 13) differ, so its energy is their mean. (001) has no DFT value, since its run didn't finish. PET-MAD's lowest face, (0 1 14), has no DFT value, so the lowest in DFT may not be the lowest.

Further known sources of error: the slab's atoms that were held still.

